# Simulated properties of Mg5V4SeS12, polymorph S721 (part 1 of 2)

The nominal charges in Mg5V4SeS12 are Mg +2, V +4, Se -2 and S -2. A structure search gave the polymorphs and their orderings their names. “The learned potential” is the interatomic potential of that search. PET-MAD and PET-OMat are open learned potentials, and are named wherever they're used. Our DFT code, like VASP, is a plane-wave DFT code. These logs supplement a report on the compound, whose other calculations supply the inputs that aren't derived here.

S721, an ordered state, as relaxed in r²SCAN+rVV10 with no U, in fractional coordinates:
P1; a 6.998, b 7.336, c 9.628, α 71.2, β 79.7, γ 61.8
Mg 0.920 0.151 0.993
Mg 0.442 0.116 0.977
Mg 0.095 0.650 0.270
Mg 0.757 0.659 0.638
Mg 0.592 0.667 0.287
V 0.097 0.148 0.303
V 0.725 0.182 0.607
V 0.594 0.151 0.313
V 0.271 0.179 0.617
Se 0.240 0.624 0.786
S 0.922 0.418 0.460
S 0.103 0.393 0.795
S 0.770 0.372 0.164
S 0.753 0.913 0.145
S 0.601 0.389 0.791
S 0.914 0.929 0.463
S 0.578 0.944 0.769
S 0.418 0.414 0.461
S 0.284 0.350 0.156
S 0.416 0.929 0.464
S 0.254 0.903 0.143
S 0.025 0.048 0.760
Mg has 6 S at 2.43–2.90 Å; V has 6 S at 2.36–2.62 Å; Se–S contacts of 2.28–2.29 Å.
By those neighbours, the Mg polyhedra share corners and edges with one another and form a three-dimensional network; the V polyhedra share edges with one another and form chains. All the bonds between cations and anions together form isolated groups and a three-dimensional network.

A calculation below may use another cell or other axes, or relax the structure again.

## Magnetism of Mg5V4SeS12, polymorph S721

The report has this polymorph's magnetic study, which fixed its Hubbard U as follows.

Our DFT code, linear response in r²SCAN+U, polymorph S721, in a first state, with U in = V 4.0 eV, cell repeated 1×1×1
Crystal: 22 atoms, lattice volume = 412.188 Å³
V (atom 17 and its equivalents): n₀ = 3.4195, χ₀ = -0.3333 eV⁻¹, χ = -0.1376 eV⁻¹, U = 4.267 eV
V (atom 18 and its equivalents): n₀ = 3.4847, χ₀ = -0.3952 eV⁻¹, χ = -0.1460 eV⁻¹, U = 4.316 eV
V (atom 19 and its equivalents): n₀ = 3.4555, χ₀ = -0.3310 eV⁻¹, χ = -0.1353 eV⁻¹, U = 4.367 eV
V (atom 20 and its equivalents): n₀ = 3.4738, χ₀ = -0.4010 eV⁻¹, χ = -0.1478 eV⁻¹, U = 4.269 eV

Our DFT code, linear response in r²SCAN+U, polymorph S721, in the lowest state of that study, with U in = V 4.3 eV, cell repeated 1×1×1
Crystal: 22 atoms, lattice volume = 412.188 Å³
V (atom 17 and its equivalents): n₀ = 3.4083, χ₀ = -0.3269 eV⁻¹, χ = -0.1366 eV⁻¹, U = 4.263 eV
V (atom 18 and its equivalents): n₀ = 3.4711, χ₀ = -0.3845 eV⁻¹, χ = -0.1446 eV⁻¹, U = 4.310 eV
V (atom 19 and its equivalents): n₀ = 3.4448, χ₀ = -0.3237 eV⁻¹, χ = -0.1343 eV⁻¹, U = 4.356 eV
V (atom 20 and its equivalents): n₀ = 3.4594, χ₀ = -0.3914 eV⁻¹, χ = -0.1467 eV⁻¹, U = 4.259 eV

U by element, polymorph S721. The U used comes from the state before the last search, as the mean over that element's sites, and the last column is how far it moves when recalculated in that search's lowest state
element  U used (eV)  from             change (eV)
V        4.3          linear response  0.0

## The Hubbard U of Mg5V4SeS12, polymorph S721

Semilocal functionals spread the electrons of a partly filled d or f shell too far, because each electron partly repels itself. DFT+U adds a penalty on fractional occupations of that shell, and its strength U has to come from somewhere. Here it is calculated in two ways, in VASP 6.6.1 with r²SCAN.

The structure is polymorph S721. These are its lattice vectors in Å, and its atoms with their fractional coordinates:

```
   6.9978   -0.0169   -0.0123
   3.4816    6.4571    0.0026
   1.7358    2.5845    9.1107
1 Mg 0.9204 0.1510 0.9931
2 Mg 0.4415 0.1158 0.9772
3 Mg 0.0953 0.6505 0.2703
4 Mg 0.7569 0.6592 0.6378
5 Mg 0.5916 0.6674 0.2866
6 S 0.9222 0.4179 0.4599
7 S 0.1026 0.3934 0.7951
8 S 0.7698 0.3718 0.1635
9 S 0.7531 0.9126 0.1450
10 S 0.6013 0.3892 0.7911
11 S 0.9140 0.9294 0.4635
12 S 0.5776 0.9443 0.7693
13 S 0.4178 0.4138 0.4612
14 S 0.2840 0.3503 0.1560
15 S 0.4163 0.9287 0.4640
16 S 0.2544 0.9027 0.1430
17 S 0.0246 0.0480 0.7595
18 V 0.0971 0.1477 0.3032
19 V 0.7254 0.1824 0.6069
20 V 0.5943 0.1511 0.3131
21 V 0.2706 0.1793 0.6169
22 Se 0.2399 0.6237 0.7862
```

### The U that matches a hybrid functional

A hybrid functional removes part of the same self-interaction error as a U does, with no parameter for each element. So one way to fix U is to ask at which value r²SCAN+U leaves the same moment on the open shell as HSE06 does. That moment measures how far the shell's electrons are shared with its neighbours. All these runs have the cell of 22 atoms, a 2×2×2 k-mesh and a cutoff of 500 eV, so that they can be compared directly. The U has Dudarev's form, in which it stands for U − J. Every run starts from the orbitals at U = 4 eV, directly or through its neighbours in U, and is restarted if it doesn't settle, sometimes from free atoms. The inputs shown are excerpts, and the cycles shown are the last start's last. HSE06 has PRECFOCK = Fast. In the tables of moments, ion 18 is V, ion 19 is V, ion 20 is V, ion 21 is V.

#### r²SCAN+U at U = 0 eV

```
DAV:  15    -0.222286300597E+03   -0.50516E-04   -0.23320E-04  3016   0.114E-01    0.280E-02
DAV:  16    -0.222286317455E+03   -0.16858E-04   -0.78070E-05  2504   0.918E-02
   1 F= -.22228632E+03 E0= -.22227639E+03  d E =-.198560E-01  mag=     7.9998

 magnetization (x)
# of ion       s       p       d       f       tot
   18        0.010   0.011   1.770   0.000   1.791
   19        0.010   0.012   1.722   0.000   1.744
   20        0.009   0.011   1.645   0.000   1.665
   21        0.010   0.012   1.751   0.000   1.773
```

| Spin | Highest filled level (eV) | Lowest empty level (eV) |
| --- | --- | --- |
| 1 | 5.2344 | 5.2425 |
| 2 | 4.8828 | 6.2551 |

The number of filled bands differs between k-points. A band crosses the Fermi level on this mesh, so there is no gap.

#### r²SCAN+U at U = 2 eV

```
DAV:  25    -0.217542874981E+03    0.26432E-04   -0.41339E-05  2392   0.109E-01    0.256E-02
DAV:  26    -0.217542858072E+03    0.16909E-04   -0.36772E-05  2548   0.526E-02
   1 F= -.21754286E+03 E0= -.21754265E+03  d E =-.415442E-03  mag=     7.9999

 magnetization (x)
# of ion       s       p       d       f       tot
   18        0.009   0.011   1.755   0.000   1.774
   19        0.010   0.012   1.769   0.000   1.790
   20        0.009   0.011   1.689   0.000   1.708
   21        0.010   0.012   1.786   0.000   1.808
```

| Spin | Highest filled level (eV) | Lowest empty level (eV) |
| --- | --- | --- |
| 1 | 5.2422 | 5.5986 |
| 2 | 5.1166 | 6.4571 |

The gap is 5.5986 − (5.2422) = 0.3564 eV.

#### r²SCAN+U at U = 4 eV

```
ENCUT = 500
LASPH = True
LMAXMIX = 6
EDIFF = 2.2e-05
ISMEAR = 0
SIGMA = 0.1
ISPIN = 2
LDAU = True
LDAUTYPE = 2
LDAUL = -1 -1 2 -1
LDAUU = 0 0 4 0
LDAUJ = 0 0 0 0
METAGGA = R2SCAN
ISTART = 0
ICHARG = 2
```

```
DAV:  54    -0.213403410389E+03   -0.24298E-04   -0.92117E-05  2768   0.149E-01    0.208E-02
DAV:  55    -0.213403407079E+03    0.33105E-05   -0.91386E-05  2696   0.185E-01
   1 F= -.21340341E+03 E0= -.21340341E+03  d E =-.195350E-07  mag=     8.0000

 magnetization (x)
# of ion       s       p       d       f       tot
   18        0.009   0.011   1.789   0.000   1.809
   19        0.010   0.012   1.791   0.000   1.813
   20        0.009   0.011   1.752   0.000   1.772
   21        0.010   0.012   1.794   0.000   1.816
```

| Spin | Highest filled level (eV) | Lowest empty level (eV) |
| --- | --- | --- |
| 1 | 5.2590 | 5.9808 |
| 2 | 5.1988 | 6.6099 |

The gap is 5.9808 − (5.2590) = 0.7218 eV.

#### r²SCAN+U at U = 6 eV

```
DAV:   8    -0.209640818748E+03   -0.37216E-03   -0.80903E-04  5376   0.288E-01    0.808E-02
DAV:   9    -0.209640832613E+03   -0.13865E-04   -0.67899E-05  2920   0.167E-01
   1 F= -.20964083E+03 E0= -.20964083E+03  d E =-.823385E-12  mag=     8.0000

 magnetization (x)
# of ion       s       p       d       f       tot
   18        0.009   0.011   1.818   0.000   1.838
   19        0.010   0.012   1.809   0.000   1.831
   20        0.009   0.012   1.793   0.000   1.814
   21        0.010   0.012   1.806   0.000   1.828
```

| Spin | Highest filled level (eV) | Lowest empty level (eV) |
| --- | --- | --- |
| 1 | 5.3181 | 6.3617 |
| 2 | 5.2803 | 6.7384 |

The gap is 6.3617 − (5.3181) = 1.0436 eV.

#### r²SCAN+U at U = 8 eV

```
DAV:   8    -0.206199965194E+03   -0.39543E-03   -0.99365E-04  5480   0.313E-01    0.746E-02
DAV:   9    -0.206199972425E+03   -0.72305E-05   -0.79787E-05  3032   0.159E-01
   1 F= -.20619997E+03 E0= -.20619997E+03  d E =-.229138E-16  mag=     8.0000

 magnetization (x)
# of ion       s       p       d       f       tot
   18        0.009   0.012   1.839   0.000   1.860
   19        0.010   0.012   1.823   0.000   1.845
   20        0.009   0.012   1.820   0.000   1.842
   21        0.010   0.012   1.816   0.000   1.838
```

| Spin | Highest filled level (eV) | Lowest empty level (eV) |
| --- | --- | --- |
| 1 | 5.3854 | 6.7219 |
| 2 | 5.3579 | 6.8439 |

The gap is 6.7219 − (5.3854) = 1.3365 eV.

#### r²SCAN+U at U = 10 eV

```
DAV:  10    -0.203051167476E+03   -0.14399E-03   -0.60700E-04  5216   0.228E-01    0.356E-02
DAV:  11    -0.203051178476E+03   -0.11000E-04   -0.45358E-05  2992   0.717E-02
   1 F= -.20305118E+03 E0= -.20305118E+03  d E =-.118272E-17  mag=     8.0000

 magnetization (x)
# of ion       s       p       d       f       tot
   18        0.009   0.012   1.852   0.000   1.874
   19        0.010   0.012   1.832   0.000   1.855
   20        0.009   0.012   1.837   0.000   1.859
   21        0.010   0.012   1.824   0.000   1.846
```

| Spin | Highest filled level (eV) | Lowest empty level (eV) |
| --- | --- | --- |
| 1 | 5.4508 | 6.8850 |
| 2 | 5.4296 | 6.9013 |

The gap is 6.8850 − (5.4508) = 1.4342 eV.

#### HSE06

```
ENCUT = 500
LASPH = True
LMAXMIX = 6
EDIFF = 8.8e-05
ISMEAR = 0
SIGMA = 0.1
ISPIN = 2
GGA = PE
LHFCALC = True
HFSCREEN = 0.20787
PRECFOCK = Fast
ISTART = 1
ICHARG = 0
```

```
DAV:  40    -0.152590237726E+03   -0.88545E-04   -0.20261E-04  2160   0.146E-01    0.105E-01
DAV:  41    -0.152590314571E+03   -0.76845E-04   -0.13098E-04  2072   0.146E-01
   1 F= -.15259031E+03 E0= -.15259031E+03  d E =-.386856E-09  mag=     8.0000

 magnetization (x)
# of ion       s       p       d       f       tot
   18        0.007   0.010   1.733   0.000   1.751
   19        0.008   0.011   1.747   0.000   1.765
   20        0.007   0.010   1.676   0.000   1.693
   21        0.008   0.010   1.757   0.000   1.776
```

| Spin | Highest filled level (eV) | Lowest empty level (eV) |
| --- | --- | --- |
| 1 | 5.0212 | 5.8447 |
| 2 | 4.8760 | 6.5816 |

The gap is 5.8447 − (5.0212) = 0.8235 eV.

#### Matching

The gap matches HSE06's at U = 4 + 2 × (0.8235 − 0.7218) / (1.0436 − 0.7218) = 4.63 eV. Between those runs, 0.1 eV of gap is worth 0.62 eV of U.

The gap reaches half of HSE06's at U = 2 + 2 × (0.4118 − 0.3564) / (0.7218 − 0.3564) = 2.30 eV. No shell that gets a U is given a lower one, so that the crystal stays clearly an insulator, as it is in HSE06.

V's mean moment is 1.7283 μB in HSE06, and 1.7220 and 1.7498 at U = 0 and 2 eV. So U = 0 + 2 × (1.7283 − 1.7220) / (1.7498 − 1.7220) = 0.45 eV. Atom by atom the same working gives none, 1.06, 1.41, 0.34, and those that match have a standard deviation of 0.44 eV. The moment changes by 0.0139 μB per eV there, so its last printed digit is worth 0.07 eV. In quadrature these give ± 0.45 eV, which is numerical only.

### Linear response

The exact energy is straight between whole numbers of electrons, and a semilocal functional's is curved. DFT+U assumes that the same should hold for one shell. Linear response measures that curvature. The levels of one atom's shell are lowered by a small amount α, and the shell's electrons N are counted. With the density held the answer is χ₀ = dN/dα, which comes from the orbitals mixing anew, and in a metal also from their refilling. Once the density is self-consistent it is χ, which the electrons' repulsion has made smaller. Then U = 1/χ − 1/χ₀. In VASP the shift is LDAUTYPE = 3, whose LDAUU and LDAUJ lower the two spins' levels. It can't be joined with a U, so the state that answers is plain r²SCAN's. A meta-GGA's potential depends on the kinetic-energy density too, so that is held along with the density. The occupation matrices are held with them, which is why the bare count is read from the table of charges. Only the shifted atom's own answer is inverted, and not the matrix over all sites.

#### V (atom 18), in a cell of 22 atoms

The cell is the primitive one, which puts the shifted atom's nearest image 7 Å away, and the k-mesh is 5×5×3. The shifted atom is made a species of its own, so these outputs number the ions anew, with it as ion 1. Of the other V, ion 20 lies 3.54 Å from it, ion 21 lies 3.49 Å from it, ion 22 lies 3.56 Å from it.

The main lines of the ground state's input and its cycles, both from its last start if it needed several, the shell's occupation matrix for each spin, and the charges and moments:

```
ENCUT = 500
LASPH = True
LMAXMIX = 6
EDIFF = 4.4e-07
ISMEAR = 0
SIGMA = 0.1
ISPIN = 2
METAGGA = R2SCAN
LDAU = True
LDAUTYPE = 3
LDAUL = 2 -1 -1 -1 2
LDAUU = 0 0 0 0 0
LDAUJ = 0 0 0 0 0
ISTART = 0
ICHARG = 2
```

```
       N       E                     dE             d eps       ncg     rms          rms(c)
DAV:   1     0.177932335513E+04    0.17793E+04   -0.58313E+04 17080   0.140E+03
DAV:   2     0.105159611083E+03   -0.16742E+04   -0.15821E+04 23272   0.867E+02
DAV:   3    -0.238528326976E+03   -0.34369E+03   -0.32579E+03 25236   0.407E+02
DAV:   4    -0.279648414015E+03   -0.41120E+02   -0.39832E+02 27440   0.153E+02
DAV:   5    -0.283593118827E+03   -0.39447E+01   -0.37671E+01 26736   0.438E+01
DAV:   6    -0.284284565297E+03   -0.69145E+00   -0.65517E+00 27248   0.157E+01    0.384E+01
DAV:   7    -0.221008022064E+03    0.63277E+02   -0.75419E+01 24984   0.834E+01    0.170E+01
DAV:   8    -0.222820979088E+03   -0.18130E+01   -0.19354E+01 26360   0.313E+01    0.205E+01
DAV:   9    -0.222010518939E+03    0.81046E+00   -0.84486E+00 26144   0.193E+01    0.136E+01
DAV:  10    -0.222333020081E+03   -0.32250E+00   -0.24528E+00 26784   0.138E+01    0.118E+01
DAV:  11    -0.222162826057E+03    0.17019E+00   -0.23889E+00 26472   0.120E+01    0.625E+00
DAV:  12    -0.222334204910E+03   -0.17138E+00   -0.17419E+00 25888   0.978E+00    0.450E+00
DAV:  13    -0.222369043621E+03   -0.34839E-01   -0.18639E-01 26016   0.493E+00    0.346E+00
DAV:  14    -0.222375008489E+03   -0.59649E-02   -0.16772E-01 26704   0.492E+00    0.206E+00
DAV:  15    -0.222390980525E+03   -0.15972E-01   -0.10007E-01 26752   0.350E+00    0.101E+00
DAV:  16    -0.222400916299E+03   -0.99358E-02   -0.32691E-02 25104   0.151E+00    0.696E-01
DAV:  17    -0.222407648873E+03   -0.67326E-02   -0.18547E-02 27360   0.112E+00    0.436E-01
DAV:  18    -0.222408586747E+03   -0.93787E-03   -0.36827E-03 26160   0.633E-01    0.280E-01
DAV:  19    -0.222409383442E+03   -0.79670E-03   -0.26445E-03 26864   0.479E-01    0.143E-01
DAV:  20    -0.222409540652E+03   -0.15721E-03   -0.50290E-04 26648   0.220E-01    0.858E-02
DAV:  21    -0.222409619990E+03   -0.79338E-04   -0.41140E-04 25792   0.182E-01    0.426E-02
DAV:  22    -0.222409658259E+03   -0.38269E-04   -0.10333E-04 26496   0.771E-02    0.280E-02
DAV:  23    -0.222409676096E+03   -0.17837E-04   -0.38271E-05 26480   0.467E-02    0.193E-02
DAV:  24    -0.222409681259E+03   -0.51634E-05   -0.19184E-05 21392   0.353E-02    0.137E-02
DAV:  25    -0.222409683925E+03   -0.26659E-05   -0.16003E-05 20968   0.263E-02    0.103E-02
DAV:  26    -0.222409685284E+03   -0.13593E-05   -0.47449E-06 16016   0.200E-02    0.750E-03
DAV:  27    -0.222409686015E+03   -0.73058E-06   -0.63492E-06 17128   0.173E-02    0.557E-03
DAV:  28    -0.222409686427E+03   -0.41165E-06   -0.42702E-06 14608   0.157E-02
   1 F= -.22240969E+03 E0= -.22240330E+03  d E =-.127658E-01  mag=     8.0000
```

```
spin component  1
  0.5888 -0.0042 -0.0140  0.2545  0.0270
 -0.0042  0.2430  0.1339  0.0013  0.0862
 -0.0140  0.1339  0.6007 -0.0022  0.2378
  0.2545  0.0013 -0.0022  0.4512  0.0205
  0.0270  0.0862  0.2378  0.0205  0.2878
spin component  2
  0.0744  0.0032  0.0016 -0.0678  0.0003
  0.0032  0.1029 -0.0037  0.0005 -0.0484
  0.0016 -0.0037  0.0287 -0.0011 -0.0111
 -0.0678  0.0005 -0.0011  0.1129 -0.0056
  0.0003 -0.0484 -0.0111 -0.0056  0.0721
```

```
 total charge
# of ion       s       p       d       f       tot
    1        2.056   5.999   2.540   0.008  10.603
   20        2.060   6.011   2.546   0.009  10.626
   21        2.060   6.013   2.509   0.008  10.591
   22        2.059   6.008   2.555   0.009  10.630

 magnetization (x)
# of ion       s       p       d       f       tot
    1        0.010   0.010   1.769   0.000   1.789
   20        0.010   0.012   1.715   0.000   1.736
   21        0.009   0.010   1.633  -0.000   1.651
   22        0.010   0.012   1.752   0.000   1.774
```

The two traces add to 2.1715 + 0.3910 = 2.5625 d electrons. The table of charges is a slightly different projection, and has 2.540. A run with the density held has this input, and a self-consistent one ICHARG = 1 in place of 11:

```
ENCUT = 500
LASPH = True
LMAXMIX = 6
EDIFF = 4.4e-07
ISMEAR = 0
SIGMA = 0.1
ISPIN = 2
METAGGA = R2SCAN
LDAU = True
LDAUTYPE = 3
LDAUL = 2 -1 -1 -1 2
LDAUU = 0.1 0.0 0.0 0.0 0.0
LDAUJ = 0.1 0.0 0.0 0.0 0.0
ISTART = 1
ICHARG = 11
```

With the density held, and LDAUU = 0 and LDAUJ = 0, which should give back the ground state:

```
DAV:   5    -0.222409686866E+03   -0.21795E-07   -0.22347E-07  8608   0.636E-03
DAV:   6    -0.222409686884E+03   -0.17382E-07   -0.17530E-07  8584   0.628E-03
   1 F= -.22240969E+03 E0= -.22240330E+03  d E =-.127649E-01  mag=     8.0000

 total charge
# of ion       s       p       d       f       tot
    1        2.056   5.999   2.540   0.008  10.603
   20        2.060   6.011   2.546   0.009  10.626
   21        2.060   6.013   2.509   0.008  10.591
   22        2.059   6.008   2.555   0.009  10.630

 magnetization (x)
# of ion       s       p       d       f       tot
    1        0.010   0.010   1.769   0.000   1.789
   20        0.010   0.012   1.715   0.000   1.736
   21        0.009   0.010   1.633  -0.000   1.651
   22        0.010   0.012   1.752   0.000   1.774
```

With the density held, and LDAUU = 0.1 and LDAUJ = 0.1:

```
DAV:   5    -0.222668200338E+03   -0.48445E-07   -0.48092E-07 10432   0.115E-02
DAV:   6    -0.222668200369E+03   -0.30950E-07   -0.31532E-07  9208   0.737E-03
   1 F= -.22266820E+03 E0= -.22266167E+03  d E =-.130694E-01  mag=     8.0000

 total charge
# of ion       s       p       d       f       tot
    1        2.056   5.999   2.585   0.008  10.648
   20        2.060   6.011   2.542   0.009  10.621
   21        2.060   6.013   2.504   0.008  10.586
   22        2.059   6.008   2.547   0.009  10.623

 magnetization (x)
# of ion       s       p       d       f       tot
    1        0.010   0.010   1.796   0.000   1.816
   20        0.010   0.012   1.711   0.000   1.732
   21        0.009   0.010   1.628  -0.000   1.647
   22        0.010   0.012   1.744   0.000   1.766
```

With the density held, and LDAUU = -0.1 and LDAUJ = -0.1:

```
DAV:   5    -0.222155710604E+03   -0.45826E-07   -0.45011E-07 10432   0.109E-02
DAV:   6    -0.222155710633E+03   -0.29071E-07   -0.29434E-07  9296   0.733E-03
   1 F= -.22215571E+03 E0= -.22214933E+03  d E =-.127710E-01  mag=     8.0000

 total charge
# of ion       s       p       d       f       tot
    1        2.056   5.999   2.495   0.008  10.558
   20        2.060   6.011   2.551   0.009  10.630
   21        2.060   6.014   2.514   0.008  10.596
   22        2.059   6.008   2.562   0.009  10.638

 magnetization (x)
# of ion       s       p       d       f       tot
    1        0.010   0.010   1.741   0.000   1.761
   20        0.010   0.012   1.719   0.000   1.741
   21        0.009   0.010   1.637  -0.000   1.656
   22        0.010   0.012   1.760   0.000   1.781
```

Self-consistent, with LDAUU = 0.1 and LDAUJ = 0.1:

```
DAV:   9    -0.222666369352E+03   -0.82377E-07   -0.30106E-07  8848   0.967E-03    0.262E-03
DAV:  10    -0.222666369449E+03   -0.96854E-07   -0.53370E-07  8720   0.792E-03
   1 F= -.22266637E+03 E0= -.22266000E+03  d E =-.127471E-01  mag=     8.0000

spin component  1
  0.5897 -0.0044 -0.0141  0.2544  0.0268
 -0.0044  0.2452  0.1334  0.0012  0.0875
 -0.0141  0.1334  0.6022 -0.0021  0.2372
  0.2544  0.0012 -0.0021  0.4522  0.0204
  0.0268  0.0875  0.2372  0.0204  0.2901
spin component  2
  0.0746  0.0032  0.0016 -0.0680  0.0004
  0.0032  0.1031 -0.0038  0.0005 -0.0487
  0.0016 -0.0038  0.0288 -0.0011 -0.0112
 -0.0680  0.0005 -0.0011  0.1131 -0.0056
  0.0004 -0.0487 -0.0112 -0.0056  0.0722
```

The traces are 2.1794 + 0.3918 = 2.5712.

Self-consistent, with LDAUU = -0.1 and LDAUJ = -0.1:

```
DAV:   9    -0.222153894607E+03   -0.12250E-06   -0.50407E-07  9024   0.114E-02    0.444E-03
DAV:  10    -0.222153894991E+03   -0.38366E-06   -0.30422E-06 12656   0.130E-02
   1 F= -.22215389E+03 E0= -.22214750E+03  d E =-.127913E-01  mag=     8.0000

spin component  1
  0.5883 -0.0038 -0.0140  0.2544  0.0277
 -0.0038  0.2401  0.1335  0.0014  0.0840
 -0.0140  0.1335  0.6008 -0.0024  0.2380
  0.2544  0.0014 -0.0024  0.4498  0.0207
  0.0277  0.0840  0.2380  0.0207  0.2847
spin component  2
  0.0742  0.0032  0.0016 -0.0676  0.0003
  0.0032  0.1026 -0.0038  0.0005 -0.0481
  0.0016 -0.0038  0.0286 -0.0011 -0.0111
 -0.0676  0.0005 -0.0011  0.1125 -0.0056
  0.0003 -0.0481 -0.0111 -0.0056  0.0719
```

The traces are 2.1637 + 0.3898 = 2.5535.

With the density held, and LDAUU = 0.05 and LDAUJ = 0.05:

```
DAV:   5    -0.222538373885E+03   -0.39716E-07   -0.39858E-07  8760   0.926E-03
DAV:   6    -0.222538373912E+03   -0.27083E-07   -0.27093E-07  8616   0.747E-03
   1 F= -.22253837E+03 E0= -.22253193E+03  d E =-.128860E-01  mag=     8.0000

 total charge
# of ion       s       p       d       f       tot
    1        2.056   5.999   2.562   0.008  10.626
   20        2.060   6.011   2.544   0.009  10.623
   21        2.060   6.013   2.507   0.008  10.588
   22        2.059   6.008   2.551   0.009  10.626

 magnetization (x)
# of ion       s       p       d       f       tot
    1        0.010   0.010   1.782   0.000   1.802
   20        0.010   0.012   1.713   0.000   1.734
   21        0.009   0.010   1.630  -0.000   1.649
   22        0.010   0.012   1.748   0.000   1.770
```

With the density held, and LDAUU = -0.05 and LDAUJ = -0.05:

```
DAV:   5    -0.222282131675E+03   -0.44336E-07   -0.44016E-07  8744   0.909E-03
DAV:   6    -0.222282131705E+03   -0.29329E-07   -0.29514E-07  8608   0.821E-03
   1 F= -.22228213E+03 E0= -.22227577E+03  d E =-.127191E-01  mag=     8.0000

 total charge
# of ion       s       p       d       f       tot
    1        2.056   5.999   2.517   0.008  10.581
   20        2.060   6.011   2.549   0.009  10.628
   21        2.060   6.014   2.512   0.008  10.594
   22        2.059   6.008   2.558   0.009  10.634

 magnetization (x)
# of ion       s       p       d       f       tot
    1        0.010   0.010   1.755   0.000   1.775
   20        0.010   0.012   1.717   0.000   1.739
   21        0.009   0.010   1.635  -0.000   1.654
   22        0.010   0.012   1.756   0.000   1.778
```

Self-consistent, with LDAUU = 0.05 and LDAUJ = 0.05:

```
DAV:   9    -0.222537917200E+03   -0.61300E-08   -0.20475E-07  8712   0.796E-03    0.103E-03
DAV:  10    -0.222537917199E+03    0.82036E-09   -0.17211E-07  8560   0.593E-03
   1 F= -.22253792E+03 E0= -.22253154E+03  d E =-.127543E-01  mag=     8.0000

spin component  1
  0.5894 -0.0042 -0.0141  0.2544  0.0270
 -0.0042  0.2439  0.1335  0.0012  0.0866
 -0.0141  0.1335  0.6018 -0.0022  0.2375
  0.2544  0.0012 -0.0022  0.4516  0.0205
  0.0270  0.0866  0.2375  0.0205  0.2888
spin component  2
  0.0745  0.0032  0.0016 -0.0679  0.0004
  0.0032  0.1030 -0.0038  0.0005 -0.0485
  0.0016 -0.0038  0.0288 -0.0011 -0.0112
 -0.0679  0.0005 -0.0011  0.1130 -0.0056
  0.0004 -0.0485 -0.0112 -0.0056  0.0721
```

The traces are 2.1755 + 0.3914 = 2.5669.

Self-consistent, with LDAUU = -0.05 and LDAUJ = -0.05:

```
DAV:   9    -0.222281679881E+03   -0.71968E-07   -0.35223E-07  8824   0.977E-03    0.253E-03
DAV:  10    -0.222281679958E+03   -0.77400E-07   -0.14243E-06 10528   0.978E-03
   1 F= -.22228168E+03 E0= -.22227529E+03  d E =-.127753E-01  mag=     8.0000

spin component  1
  0.5887 -0.0039 -0.0140  0.2544  0.0275
 -0.0039  0.2413  0.1335  0.0013  0.0849
 -0.0140  0.1335  0.6011 -0.0024  0.2379
  0.2544  0.0013 -0.0024  0.4504  0.0207
  0.0275  0.0849  0.2379  0.0207  0.2861
spin component  2
  0.0743  0.0032  0.0016 -0.0677  0.0004
  0.0032  0.1027 -0.0038  0.0005 -0.0483
  0.0016 -0.0038  0.0287 -0.0011 -0.0111
 -0.0677  0.0005 -0.0011  0.1127 -0.0056
  0.0004 -0.0483 -0.0111 -0.0056  0.0720
```

The traces are 2.1676 + 0.3904 = 2.5580.

With the density held, and LDAUU = 0.1 and LDAUJ = -0.1:

```
DAV:   5    -0.222590006455E+03   -0.46732E-07   -0.46313E-07 10352   0.113E-02
DAV:   6    -0.222590006485E+03   -0.30157E-07   -0.30242E-07  9320   0.729E-03
   1 F= -.22259001E+03 E0= -.22258347E+03  d E =-.130694E-01  mag=     8.0000

 total charge
# of ion       s       p       d       f       tot
    1        2.056   5.999   2.567   0.008  10.631
   20        2.060   6.011   2.542   0.009  10.621
   21        2.060   6.013   2.505   0.008  10.586
   22        2.059   6.008   2.547   0.009  10.623

 magnetization (x)
# of ion       s       p       d       f       tot
    1        0.010   0.010   1.814   0.000   1.834
   20        0.010   0.012   1.711   0.000   1.732
   21        0.009   0.010   1.628  -0.000   1.646
   22        0.010   0.012   1.744   0.000   1.766
```

With the density held, and LDAUU = -0.1 and LDAUJ = 0.1:

```
DAV:   5    -0.222233904487E+03   -0.46626E-07   -0.46790E-07 10512   0.112E-02
DAV:   6    -0.222233904518E+03   -0.31276E-07   -0.30724E-07  9184   0.741E-03
   1 F= -.22223390E+03 E0= -.22222752E+03  d E =-.127710E-01  mag=     8.0000

 total charge
# of ion       s       p       d       f       tot
    1        2.056   5.999   2.513   0.008  10.576
   20        2.060   6.011   2.551   0.009  10.630
   21        2.060   6.014   2.514   0.008  10.596
   22        2.059   6.008   2.562   0.009  10.638

 magnetization (x)
# of ion       s       p       d       f       tot
    1        0.010   0.010   1.723   0.000   1.743
   20        0.010   0.012   1.719   0.000   1.741
   21        0.009   0.010   1.638  -0.000   1.657
   22        0.010   0.012   1.760   0.000   1.781
```

Self-consistent, with LDAUU = 0.1 and LDAUJ = -0.1:

```
DAV:  12    -0.222590076335E+03   -0.93061E-06   -0.36421E-06 14608   0.147E-02    0.326E-03
DAV:  13    -0.222590076677E+03   -0.34248E-06   -0.21285E-06 11624   0.126E-02
   1 F= -.22259008E+03 E0= -.22258369E+03  d E =-.127753E-01  mag=     8.0000

spin component  1
  0.5909 -0.0051 -0.0140  0.2537  0.0256
 -0.0051  0.2520  0.1328  0.0010  0.0919
 -0.0140  0.1328  0.6030 -0.0017  0.2353
  0.2537  0.0010 -0.0017  0.4551  0.0199
  0.0256  0.0919  0.2353  0.0199  0.2970
spin component  2
  0.0709  0.0030  0.0016 -0.0646  0.0004
  0.0030  0.0975 -0.0034  0.0005 -0.0465
  0.0016 -0.0034  0.0273 -0.0011 -0.0103
 -0.0646  0.0005 -0.0011  0.1076 -0.0053
  0.0004 -0.0465 -0.0103 -0.0053  0.0682
```

The traces are 2.1980 + 0.3715 = 2.5695.

Self-consistent, with LDAUU = -0.1 and LDAUJ = 0.1:

```
DAV:  15    -0.222234037413E+03   -0.61905E-06   -0.17340E-06 12352   0.993E-03    0.178E-03
DAV:  16    -0.222234037655E+03   -0.24184E-06   -0.47686E-07  9144   0.107E-02
   1 F= -.22223404E+03 E0= -.22222761E+03  d E =-.128622E-01  mag=     8.0000

spin component  1
  0.5877 -0.0028 -0.0139  0.2549  0.0294
 -0.0028  0.2316  0.1318  0.0017  0.0778
 -0.0139  0.1318  0.6028 -0.0029  0.2383
  0.2549  0.0017 -0.0029  0.4456  0.0214
  0.0294  0.0778  0.2383  0.0214  0.2760
spin component  2
  0.0783  0.0034  0.0017 -0.0713  0.0004
  0.0034  0.1086 -0.0043  0.0005 -0.0504
  0.0017 -0.0043  0.0304 -0.0011 -0.0121
 -0.0713  0.0005 -0.0011  0.1184 -0.0059
  0.0004 -0.0504 -0.0121 -0.0059  0.0762
```

The traces are 2.1437 + 0.4119 = 2.5556.

For shifts of ±0.1 eV, χ₀ = (2.585 − 2.495) / 0.2 = 0.45000 and χ = (2.5712 − 2.5535) / 0.2 = 0.08850 electrons per eV. So U = 1/χ − 1/χ₀ = 11.30 − 2.22 = 9.08 eV, which the rounding of the printed numbers leaves uncertain by 0.08.

The energy falls by Nα + χα²/2, so the last cycles' energies give the same quantities by another road: χ₀ = (2 × (-222.4096869) − (-222.6682004) − (-222.1557106)) / 0.1² = 0.45372, and χ = (2 × (-222.4096864) − (-222.6663694) − (-222.1538950)) / 0.1² = 0.08916. From these U = 9.01 eV.

For shifts of ±0.05 eV, χ₀ = (2.562 − 2.517) / 0.1 = 0.45000 and χ = (2.5669 − 2.5580) / 0.1 = 0.08900 electrons per eV. So U = 1/χ − 1/χ₀ = 11.24 − 2.22 = 9.01 eV, which the rounding of the printed numbers leaves uncertain by 0.16.

The energy falls by Nα + χα²/2, so the last cycles' energies give the same quantities by another road: χ₀ = (2 × (-222.4096869) − (-222.5383739) − (-222.2821317)) / 0.05² = 0.45274, and χ = (2 × (-222.4096864) − (-222.5379172) − (-222.2816800)) / 0.05² = 0.08972. From these U = 8.94 eV.

For Hund's J the two spins are counted apart. With the density held they are half the sum and half the difference of the charge and the moment.

| Run | Lowering of ↑ (eV) | Of ↓ (eV) | ↑ electrons | ↓ electrons |
| --- | --- | --- | --- | --- |
| bare | 0.1 | 0.1 | 2.1905 | 0.3945 |
| bare | -0.1 | -0.1 | 2.1180 | 0.3770 |
| bare | 0.1 | -0.1 | 2.1905 | 0.3765 |
| bare | -0.1 | 0.1 | 2.1180 | 0.3950 |
| screened | 0.1 | 0.1 | 2.1794 | 0.3918 |
| screened | -0.1 | -0.1 | 2.1637 | 0.3898 |
| screened | 0.1 | -0.1 | 2.1980 | 0.3715 |
| screened | -0.1 | 0.1 | 2.1437 | 0.4119 |

Half the sum of the two kinds of shift's slopes is the answer to ↑ alone, and half their difference that to ↓ alone. With a row for each spin that answers and a column for each that is shifted, χ₀ = [[0.3625, 0.0000], [-0.0025, 0.0900]] and χ = [[0.1750, -0.0965], [-0.0960, 0.1060]]. Then f = χ⁻¹ − χ₀⁻¹ = [[8.66, 10.39], [10.26, 7.73]] eV, and J = (f↑↓ + f↓↑ − f↑↑ − f↓↓) / 4 = 1.07 eV. With no numerical error f↑↓ and f↓↑ would be equal. That formula weighs the two spins equally. Under opposite shifts they really change by a = 0.2715 and b = -0.2020 per eV, and with those weights J = −((f↑↑ − f↓↑)a + (f↑↓ − f↓↓)b) / (2(a − b)) = 1.03 eV. The latter is the one quoted, and moving the printed numbers at random by their rounding moves it by 0.029 eV.

#### V (atom 18), in a cell of 44 atoms

The cell is the primitive one repeated 2×1×1, which puts the shifted atom's nearest image 7.34 Å away, and the k-mesh is 3×5×3. The shifted atom is made a species of its own, so these outputs number the ions anew, with it as ion 1. Of the other V, ion 38 lies 5.84 Å from it, ion 39 lies 3.51 Å from it, ion 40 lies 3.56 Å from it, ion 41 lies 7 Å from it, ion 42 lies 3.54 Å from it, ion 43 lies 3.49 Å from it, ion 44 lies 5.97 Å from it.

The main lines of the ground state's input and its cycles, both from its last start if it needed several, the shell's occupation matrix for each spin, and the charges and moments:

```
ENCUT = 500
LASPH = True
LMAXMIX = 6
EDIFF = 8.8e-07
ISMEAR = 0
SIGMA = 0.1
ISPIN = 2
METAGGA = R2SCAN
LDAU = True
LDAUTYPE = 3
LDAUL = 2 -1 -1 -1 2
LDAUU = 0 0 0 0 0
LDAUJ = 0 0 0 0 0
ISTART = 0
ICHARG = 2
```

```
       N       E                     dE             d eps       ncg     rms          rms(c)
DAV:   1     0.375450832645E+04    0.37545E+04   -0.11420E+05 20376   0.141E+03
DAV:   2     0.318670156775E+03   -0.34358E+04   -0.32303E+04 28252   0.890E+02
DAV:   3    -0.449943963903E+03   -0.76861E+03   -0.72402E+03 29976   0.450E+02
DAV:   4    -0.555891415301E+03   -0.10595E+03   -0.10271E+03 32520   0.180E+02
DAV:   5    -0.566526405666E+03   -0.10635E+02   -0.10183E+02 32464   0.515E+01
DAV:   6    -0.568382690680E+03   -0.18563E+01   -0.17684E+01 33360   0.189E+01    0.545E+01
DAV:   7    -0.441593274958E+03    0.12679E+03   -0.13001E+02 30048   0.840E+01    0.239E+01
DAV:   8    -0.445393098928E+03   -0.37998E+01   -0.38814E+01 32008   0.313E+01    0.287E+01
DAV:   9    -0.444035802328E+03    0.13573E+01   -0.14448E+01 31704   0.207E+01    0.194E+01
DAV:  10    -0.444628450910E+03   -0.59265E+00   -0.42777E+00 32120   0.141E+01    0.167E+01
DAV:  11    -0.444348461465E+03    0.27999E+00   -0.47811E+00 32248   0.130E+01    0.919E+00
DAV:  12    -0.444668573539E+03   -0.32011E+00   -0.38530E+00 32152   0.995E+00    0.618E+00
DAV:  13    -0.444750869037E+03   -0.82295E-01   -0.41849E-01 31400   0.550E+00    0.469E+00
DAV:  14    -0.444751558830E+03   -0.68979E-03   -0.34226E-01 32064   0.505E+00    0.271E+00
DAV:  15    -0.444782794685E+03   -0.31236E-01   -0.16035E-01 32472   0.311E+00    0.150E+00
DAV:  16    -0.444799205709E+03   -0.16411E-01   -0.48157E-02 31736   0.163E+00    0.115E+00
DAV:  17    -0.444807780410E+03   -0.85747E-02   -0.28058E-02 32680   0.125E+00    0.811E-01
DAV:  18    -0.444815099329E+03   -0.73189E-02   -0.14816E-02 32480   0.867E-01    0.555E-01
DAV:  19    -0.444816330820E+03   -0.12315E-02   -0.39351E-03 31824   0.551E-01    0.371E-01
DAV:  20    -0.444817098779E+03   -0.76796E-03   -0.23882E-03 32552   0.366E-01    0.236E-01
DAV:  21    -0.444817756925E+03   -0.65815E-03   -0.12249E-03 31880   0.263E-01    0.149E-01
DAV:  22    -0.444817949248E+03   -0.19232E-03   -0.65074E-04 31880   0.181E-01    0.927E-02
DAV:  23    -0.444818058455E+03   -0.10921E-03   -0.34731E-04 31832   0.123E-01    0.633E-02
DAV:  24    -0.444818132765E+03   -0.74310E-04   -0.19522E-04 32144   0.803E-02    0.466E-02
DAV:  25    -0.444818174191E+03   -0.41426E-04   -0.80791E-05 31512   0.560E-02    0.338E-02
DAV:  26    -0.444818193420E+03   -0.19229E-04   -0.58624E-05 30264   0.464E-02    0.239E-02
DAV:  27    -0.444818202087E+03   -0.86668E-05   -0.23017E-05 23208   0.291E-02    0.194E-02
DAV:  28    -0.444818207406E+03   -0.53193E-05   -0.21522E-05 23176   0.270E-02    0.145E-02
DAV:  29    -0.444818210143E+03   -0.27371E-05   -0.17066E-05 22832   0.220E-02    0.116E-02
DAV:  30    -0.444818211667E+03   -0.15237E-05   -0.24129E-05 21200   0.257E-02    0.786E-03
DAV:  31    -0.444818214531E+03   -0.28646E-05   -0.96684E-06 20736   0.166E-02    0.517E-03
DAV:  32    -0.444818215676E+03   -0.11445E-05   -0.28842E-06 15568   0.112E-02    0.342E-03
DAV:  33    -0.444818216202E+03   -0.52654E-06   -0.14606E-06 13088   0.938E-03
   1 F= -.44481822E+03 E0= -.44480372E+03  d E =-.289991E-01  mag=    16.0000
```

```
spin component  1
  0.5905 -0.0034 -0.0142  0.2539  0.0284
 -0.0034  0.2389  0.1302  0.0015  0.0817
 -0.0142  0.1302  0.6082 -0.0027  0.2360
  0.2539  0.0015 -0.0027  0.4495  0.0208
  0.0284  0.0817  0.2360  0.0208  0.2836
spin component  2
  0.0745  0.0032  0.0016 -0.0679  0.0004
  0.0032  0.1030 -0.0038  0.0005 -0.0484
  0.0016 -0.0038  0.0287 -0.0011 -0.0111
 -0.0679  0.0005 -0.0011  0.1129 -0.0056
  0.0004 -0.0484 -0.0111 -0.0056  0.0722
```

```
 total charge
# of ion       s       p       d       f       tot
    1        2.056   5.999   2.540   0.008  10.603
   38        2.060   6.011   2.546   0.009  10.625
   39        2.060   6.014   2.509   0.008  10.591
   40        2.059   6.008   2.555   0.009  10.630
   41        2.056   5.999   2.540   0.008  10.603
   42        2.060   6.011   2.546   0.009  10.625
   43        2.060   6.014   2.509   0.008  10.591
   44        2.059   6.008   2.555   0.009  10.630

 magnetization (x)
# of ion       s       p       d       f       tot
    1        0.010   0.010   1.768   0.000   1.788
   38        0.010   0.012   1.714   0.000   1.735
   39        0.009   0.010   1.633  -0.000   1.651
   40        0.010   0.012   1.752   0.000   1.773
   41        0.010   0.010   1.768   0.000   1.788
   42        0.010   0.012   1.714   0.000   1.735
   43        0.009   0.010   1.633  -0.000   1.651
   44        0.010   0.012   1.752   0.000   1.773
```

The two traces add to 2.1707 + 0.3913 = 2.5620 d electrons. The table of charges is a slightly different projection, and has 2.540. A run with the density held has this input, and a self-consistent one ICHARG = 1 in place of 11:

```
ENCUT = 500
LASPH = True
LMAXMIX = 6
EDIFF = 8.8e-07
ISMEAR = 0
SIGMA = 0.1
ISPIN = 2
METAGGA = R2SCAN
LDAU = True
LDAUTYPE = 3
LDAUL = 2 -1 -1 -1 2
LDAUU = 0.1 0.0 0.0 0.0 0.0
LDAUJ = 0.1 0.0 0.0 0.0 0.0
ISTART = 1
ICHARG = 11
```

With the density held, and LDAUU = 0 and LDAUJ = 0, which should give back the ground state:

```
DAV:   5    -0.444818217229E+03   -0.29078E-07   -0.28712E-07 10304   0.630E-03
DAV:   6    -0.444818217252E+03   -0.22974E-07   -0.22693E-07 10304   0.492E-03
   1 F= -.44481822E+03 E0= -.44480372E+03  d E =-.289983E-01  mag=    16.0000

 total charge
# of ion       s       p       d       f       tot
    1        2.056   5.999   2.540   0.008  10.603
   38        2.060   6.011   2.546   0.009  10.625
   39        2.060   6.014   2.509   0.008  10.591
   40        2.059   6.008   2.554   0.009  10.630
   41        2.056   5.999   2.540   0.008  10.603
   42        2.060   6.011   2.546   0.009  10.625
   43        2.060   6.014   2.509   0.008  10.591
   44        2.059   6.008   2.554   0.009  10.630

 magnetization (x)
# of ion       s       p       d       f       tot
    1        0.010   0.010   1.768   0.000   1.788
   38        0.010   0.012   1.714   0.000   1.735
   39        0.009   0.010   1.633  -0.000   1.651
   40        0.010   0.012   1.752   0.000   1.773
   41        0.010   0.010   1.768   0.000   1.788
   42        0.010   0.012   1.714   0.000   1.735
   43        0.009   0.010   1.633  -0.000   1.651
   44        0.010   0.012   1.752   0.000   1.773
```

With the density held, and LDAUU = 0.1 and LDAUJ = 0.1:

```
DAV:   5    -0.445076802355E+03   -0.11162E-06   -0.11195E-06 12152   0.142E-02
DAV:   6    -0.445076802430E+03   -0.75423E-07   -0.75359E-07 10608   0.598E-03
   1 F= -.44507680E+03 E0= -.44506204E+03  d E =-.295296E-01  mag=    16.0000

 total charge
# of ion       s       p       d       f       tot
    1        2.056   5.999   2.587   0.008  10.650
   38        2.060   6.011   2.544   0.009  10.623
   39        2.060   6.013   2.507   0.008  10.588
   40        2.059   6.008   2.551   0.009  10.626
   41        2.056   5.999   2.538   0.008  10.601
   42        2.060   6.011   2.544   0.009  10.623
   43        2.060   6.013   2.507   0.008  10.589
   44        2.059   6.008   2.550   0.009  10.625

 magnetization (x)
# of ion       s       p       d       f       tot
    1        0.010   0.010   1.797   0.000   1.817
   38        0.010   0.012   1.711   0.000   1.733
   39        0.009   0.010   1.630  -0.000   1.649
   40        0.010   0.012   1.748   0.000   1.770
   41        0.010   0.010   1.766   0.000   1.786
   42        0.010   0.012   1.712   0.000   1.733
   43        0.009   0.010   1.630  -0.000   1.649
   44        0.010   0.012   1.747   0.000   1.769
```

With the density held, and LDAUU = -0.1 and LDAUJ = -0.1:

```
DAV:   5    -0.444564350736E+03   -0.11046E-06   -0.11020E-06 12304   0.141E-02
DAV:   6    -0.444564350809E+03   -0.72756E-07   -0.73222E-07 10856   0.604E-03
   1 F= -.44456435E+03 E0= -.44454993E+03  d E =-.288508E-01  mag=    16.0000

 total charge
# of ion       s       p       d       f       tot
    1        2.056   5.999   2.493   0.008  10.556
   38        2.060   6.011   2.549   0.009  10.628
   39        2.060   6.014   2.512   0.008  10.594
   40        2.059   6.008   2.558   0.009  10.633
   41        2.056   5.999   2.541   0.008  10.604
   42        2.060   6.011   2.548   0.009  10.627
   43        2.060   6.014   2.511   0.008  10.593
   44        2.059   6.008   2.559   0.009  10.635

 magnetization (x)
# of ion       s       p       d       f       tot
    1        0.010   0.010   1.739   0.000   1.759
   38        0.010   0.012   1.716   0.000   1.738
   39        0.009   0.010   1.635  -0.000   1.654
   40        0.010   0.012   1.755   0.000   1.777
   41        0.010   0.010   1.769   0.000   1.789
   42        0.010   0.012   1.716   0.000   1.737
   43        0.009   0.010   1.635  -0.000   1.653
   44        0.010   0.012   1.756   0.000   1.778
```

Self-consistent, with LDAUU = 0.1 and LDAUJ = 0.1:

```
DAV:   9    -0.445074872152E+03   -0.72516E-07   -0.44576E-07 10544   0.747E-03    0.268E-03
DAV:  10    -0.445074872272E+03   -0.12033E-06   -0.40482E-07 10304   0.689E-03
   1 F= -.44507487E+03 E0= -.44506037E+03  d E =-.290064E-01  mag=    16.0000

spin component  1
  0.5913 -0.0037 -0.0142  0.2538  0.0278
 -0.0037  0.2414  0.1298  0.0013  0.0833
 -0.0142  0.1298  0.6094 -0.0024  0.2354
  0.2538  0.0013 -0.0024  0.4506  0.0206
  0.0278  0.0833  0.2354  0.0206  0.2862
spin component  2
  0.0747  0.0032  0.0016 -0.0681  0.0004
  0.0032  0.1033 -0.0038  0.0005 -0.0486
  0.0016 -0.0038  0.0287 -0.0011 -0.0112
 -0.0681  0.0005 -0.0011  0.1132 -0.0056
  0.0004 -0.0486 -0.0112 -0.0056  0.0723
```

The traces are 2.1789 + 0.3922 = 2.5711.

Self-consistent, with LDAUU = -0.1 and LDAUJ = -0.1:

```
DAV:   9    -0.444562455491E+03   -0.31172E-06   -0.74236E-07 11104   0.839E-03    0.430E-03
DAV:  10    -0.444562455718E+03   -0.22634E-06   -0.10204E-06 10688   0.857E-03
   1 F= -.44456246E+03 E0= -.44454796E+03  d E =-.290008E-01  mag=    16.0000

spin component  1
  0.5899 -0.0032 -0.0141  0.2539  0.0287
 -0.0032  0.2363  0.1303  0.0016  0.0799
 -0.0141  0.1303  0.6074 -0.0027  0.2364
  0.2539  0.0016 -0.0027  0.4483  0.0209
  0.0287  0.0799  0.2364  0.0209  0.2809
spin component  2
  0.0743  0.0032  0.0016 -0.0677  0.0003
  0.0032  0.1028 -0.0037  0.0005 -0.0481
  0.0016 -0.0037  0.0286 -0.0011 -0.0111
 -0.0677  0.0005 -0.0011  0.1126 -0.0056
  0.0003 -0.0481 -0.0111 -0.0056  0.0720
```

The traces are 2.1628 + 0.3903 = 2.5531.

With the density held, and LDAUU = 0.1 and LDAUJ = -0.1:

```
DAV:   5    -0.444998531149E+03   -0.11512E-06   -0.11456E-06 12032   0.142E-02
DAV:   6    -0.444998531225E+03   -0.76474E-07   -0.76755E-07 10848   0.618E-03
   1 F= -.44499853E+03 E0= -.44498377E+03  d E =-.295296E-01  mag=    16.0000

 total charge
# of ion       s       p       d       f       tot
    1        2.056   5.999   2.569   0.008  10.632
   38        2.060   6.011   2.544   0.009  10.623
   39        2.060   6.013   2.507   0.008  10.589
   40        2.059   6.008   2.551   0.009  10.626
   41        2.056   5.999   2.538   0.008  10.602
   42        2.060   6.011   2.544   0.009  10.623
   43        2.060   6.013   2.507   0.008  10.589
   44        2.059   6.008   2.550   0.009  10.625

 magnetization (x)
# of ion       s       p       d       f       tot
    1        0.010   0.010   1.815   0.000   1.835
   38        0.010   0.012   1.711   0.000   1.733
   39        0.009   0.010   1.630  -0.000   1.649
   40        0.010   0.012   1.748   0.000   1.770
   41        0.010   0.010   1.766   0.000   1.786
   42        0.010   0.012   1.712   0.000   1.733
   43        0.009   0.010   1.630  -0.000   1.649
   44        0.010   0.012   1.747   0.000   1.769
```

With the density held, and LDAUU = -0.1 and LDAUJ = 0.1:

```
DAV:   5    -0.444642621942E+03   -0.10713E-06   -0.10759E-06 12424   0.141E-02
DAV:   6    -0.444642622014E+03   -0.71919E-07   -0.71827E-07 10616   0.583E-03
   1 F= -.44464262E+03 E0= -.44462820E+03  d E =-.288508E-01  mag=    16.0000

 total charge
# of ion       s       p       d       f       tot
    1        2.056   5.999   2.511   0.008  10.574
   38        2.060   6.011   2.549   0.009  10.628
   39        2.060   6.014   2.512   0.008  10.594
   40        2.059   6.008   2.558   0.009  10.633
   41        2.056   5.999   2.541   0.008  10.604
   42        2.060   6.011   2.548   0.009  10.627
   43        2.060   6.014   2.511   0.008  10.593
   44        2.059   6.008   2.559   0.009  10.635

 magnetization (x)
# of ion       s       p       d       f       tot
    1        0.010   0.010   1.721   0.000   1.741
   38        0.010   0.012   1.716   0.000   1.738
   39        0.009   0.010   1.635  -0.000   1.654
   40        0.010   0.012   1.755   0.000   1.777
   41        0.010   0.010   1.769   0.000   1.789
   42        0.010   0.012   1.716   0.000   1.737
   43        0.009   0.010   1.635  -0.000   1.653
   44        0.010   0.012   1.756   0.000   1.778
```

Self-consistent, with LDAUU = 0.1 and LDAUJ = -0.1:

```
DAV:  12    -0.444998558316E+03   -0.13103E-05   -0.53200E-06 15424   0.134E-02    0.411E-03
DAV:  13    -0.444998559153E+03   -0.83734E-06   -0.35057E-06 15568   0.120E-02
   1 F= -.44499856E+03 E0= -.44498398E+03  d E =-.291599E-01  mag=    16.0000

spin component  1
  0.5925 -0.0044 -0.0140  0.2532  0.0266
 -0.0044  0.2483  0.1285  0.0011  0.0876
 -0.0140  0.1285  0.6111 -0.0020  0.2332
  0.2532  0.0011 -0.0020  0.4533  0.0200
  0.0266  0.0876  0.2332  0.0200  0.2929
spin component  2
  0.0709  0.0030  0.0016 -0.0646  0.0004
  0.0030  0.0976 -0.0033  0.0005 -0.0464
  0.0016 -0.0033  0.0271 -0.0011 -0.0103
 -0.0646  0.0005 -0.0011  0.1075 -0.0053
  0.0004 -0.0464 -0.0103 -0.0053  0.0683
```

The traces are 2.1981 + 0.3714 = 2.5695.

Self-consistent, with LDAUU = -0.1 and LDAUJ = 0.1:

```
DAV:  13    -0.444642715674E+03   -0.11354E-05   -0.10923E-05 18472   0.164E-02    0.464E-03
DAV:  14    -0.444642716190E+03   -0.51567E-06   -0.38650E-06 13696   0.132E-02
   1 F= -.44464272E+03 E0= -.44462824E+03  d E =-.289439E-01  mag=    16.0000

spin component  1
  0.5889 -0.0023 -0.0140  0.2544  0.0301
 -0.0023  0.2286  0.1297  0.0019  0.0746
 -0.0140  0.1297  0.6074 -0.0032  0.2372
  0.2544  0.0019 -0.0032  0.4446  0.0215
  0.0301  0.0746  0.2372  0.0215  0.2732
spin component  2
  0.0784  0.0033  0.0017 -0.0715  0.0003
  0.0033  0.1090 -0.0043  0.0005 -0.0504
  0.0017 -0.0043  0.0303 -0.0011 -0.0120
 -0.0715  0.0005 -0.0011  0.1186 -0.0059
  0.0003 -0.0504 -0.0120 -0.0059  0.0764
```

The traces are 2.1427 + 0.4127 = 2.5554.

For shifts of ±0.1 eV, χ₀ = (2.587 − 2.493) / 0.2 = 0.47000 and χ = (2.5711 − 2.5531) / 0.2 = 0.09000 electrons per eV. So U = 1/χ − 1/χ₀ = 11.11 − 2.13 = 8.98 eV, which the rounding of the printed numbers leaves uncertain by 0.08.

The energy falls by Nα + χα²/2, so the last cycles' energies give the same quantities by another road: χ₀ = (2 × (-444.8182173) − (-445.0768024) − (-444.5643508)) / 0.1² = 0.47187, and χ = (2 × (-444.8182162) − (-445.0748723) − (-444.5624557)) / 0.1² = 0.08956. From these U = 9.05 eV.

For Hund's J the two spins are counted apart. With the density held they are half the sum and half the difference of the charge and the moment.

| Run | Lowering of ↑ (eV) | Of ↓ (eV) | ↑ electrons | ↓ electrons |
| --- | --- | --- | --- | --- |
| bare | 0.1 | 0.1 | 2.1920 | 0.3950 |
| bare | -0.1 | -0.1 | 2.1160 | 0.3770 |
| bare | 0.1 | -0.1 | 2.1920 | 0.3770 |
| bare | -0.1 | 0.1 | 2.1160 | 0.3950 |
| screened | 0.1 | 0.1 | 2.1789 | 0.3922 |
| screened | -0.1 | -0.1 | 2.1628 | 0.3903 |
| screened | 0.1 | -0.1 | 2.1981 | 0.3714 |
| screened | -0.1 | 0.1 | 2.1427 | 0.4127 |

Half the sum of the two kinds of shift's slopes is the answer to ↑ alone, and half their difference that to ↓ alone. With a row for each spin that answers and a column for each that is shifted, χ₀ = [[0.3800, 0.0000], [0.0000, 0.0900]] and χ = [[0.1788, -0.0982], [-0.0985, 0.1080]]. Then f = χ⁻¹ − χ₀⁻¹ = [[8.59, 10.21], [10.23, 7.46]] eV, and J = (f↑↓ + f↓↑ − f↑↑ − f↓↓) / 4 = 1.10 eV. With no numerical error f↑↓ and f↓↑ would be equal. That formula weighs the two spins equally. Under opposite shifts they really change by a = 0.2770 and b = -0.2065 per eV, and with those weights J = −((f↑↑ − f↓↑)a + (f↑↓ − f↓↓)b) / (2(a − b)) = 1.06 eV. The latter is the one quoted, and moving the printed numbers at random by their rounding moves it by 0.029 eV.

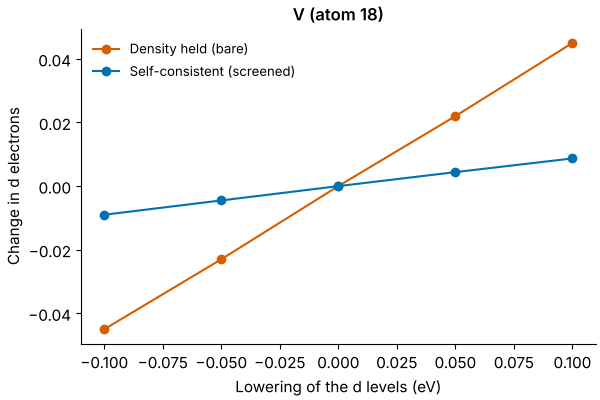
The electrons that one atom's shell gains as its levels are lowered, in the cell of 22 atoms. U is the inverse slope of the screened line less that of the bare one.

#### Results of the linear response

V (atom 18) has U = 8.98 eV in the cell of 44 atoms, from the counts. Its errors are 0.08 eV from the printed digits, 0.06 eV from the difference between counts and energies, 0.08 eV from halving the shift (by the energies), 0.09 eV from the change from the smaller cell, or 0.16 eV in quadrature. Its J is 1.06 ± 0.06 eV, with 0.03 from the printed digits, 0.04 from the weighting of the spins, 0.03 from the cell.

### The U that is adopted

All of this crystal's polymorphs share one U for each element, so that their results can be compared. It was fixed on polymorph S721, and is rounded to 0.1 eV. The moment on V gives no firm U, so it takes the U that matches HSE06's gap.

| Element | U (eV) | Fixed by |
| --- | --- | --- |
| V | 4.6 | HSE06's gap |


```
```

### Limits

The open shells' moments start parallel. That need not be the lowest spin order, so gaps in another order or on another k-mesh will differ. There is no spin–orbit coupling, and the atoms are held where r²SCAN+rVV10 put them. The runs leave out rVV10. A U belongs to the projectors on which it acts, here those of VASP's V_sv_GW, and doesn't carry over to another code or another PAW file. Plain r²SCAN makes this state a metal. On so few k-points a small gap may be only a spacing of levels. The linear response includes the refilling of levels. Only the atoms named were shifted. Any other kind of site may answer differently, which the errors leave out. A matched U is a fit to HSE06, and the linear response's is a curvature of r²SCAN's energy, so the two need not agree, and neither's error covers their difference. The moment on V changes by only 0.0139 μB per eV, so it fixes the Hubbard U poorly. 1 of the 4 V atoms never reach HSE06's moment, and the error of that match leaves them out. The gap reaches half of HSE06's only at U = 2.3 eV, above the U that matches V's moment.

## Charges and bonding of Mg5V4SeS12 in polymorph S721

It is one ordered structure, in space group P1.

Bader's analysis divides space at the surfaces across which the electron density has no gradient, so that each nucleus has a basin. The basins were found in the density of all electrons, rebuilt from the projector-augmented waves, with the weights of Yu and Trinkle in critic2. The smooth valence density was then added up in them, since a grid can't resolve the cusps at the nuclei.

The cell has 22 atoms, and these vectors in Å, which fix the axes x, y and z and all fractional coordinates: a₁ = (6.9978, -0.0169, -0.0123); a₂ = (3.4816, 6.4571, 0.0026); a₃ = (1.7358, 2.5845, 9.1107). The density is that of r²SCAN+rVV10 in VASP at 600 eV, on a 6×6×4 mesh of k-points, and is tabulated on a grid of 120×128×162 points. A Hubbard U − J of 4.6 eV on the d shell of V is added, as calculated in VASP for this composition, chosen within the range tried to match HSE06's gap, and the structure is kept as it was relaxed, without a U and with the relaxation's own spins. That relaxation ended with no gap. The spins are in the lowest collinear order that was found for a cell of 22 atoms, with opposed sublattices.

```
       N       E                     dE             d eps       ncg     rms          rms(c)
DAV:   1     0.208587815122E+04    0.20859E+04   -0.62941E+04 32336   0.165E+03
DAV:   2     0.173920667268E+03   -0.19120E+04   -0.18247E+04 50320   0.100E+03
DAV:   3    -0.214557971511E+03   -0.38848E+03   -0.36965E+03 50456   0.480E+02
DAV:   4    -0.262647747805E+03   -0.48090E+02   -0.46708E+02 52640   0.178E+02
DAV:   5    -0.268086728282E+03   -0.54390E+01   -0.52475E+01 52376   0.563E+01
DAV:   6    -0.269132759412E+03   -0.10460E+01   -0.10086E+01 54104   0.216E+01    0.394E+01
DAV:   7    -0.201294631296E+03    0.67838E+02   -0.97244E+01 49784   0.884E+01    0.176E+01
DAV:   8    -0.204326929086E+03   -0.30323E+01   -0.22584E+01 51848   0.369E+01    0.196E+01
DAV:   9    -0.204799840882E+03   -0.47291E+00   -0.55845E+00 51096   0.208E+01    0.150E+01
DAV:  10    -0.207028824646E+03   -0.22290E+01   -0.72987E+00 53520   0.309E+01    0.943E+00
DAV:  11    -0.207376706658E+03   -0.34788E+00   -0.37625E+00 52392   0.206E+01    0.646E+00
DAV:  12    -0.208010226859E+03   -0.63352E+00   -0.12081E+00 52720   0.149E+01    0.529E+00
DAV:  13    -0.208482540085E+03   -0.47231E+00   -0.70556E-01 51784   0.110E+01    0.388E+00
DAV:  14    -0.208647964552E+03   -0.16542E+00   -0.35099E-01 54288   0.867E+00    0.155E+00
DAV:  15    -0.208716841119E+03   -0.68877E-01   -0.99238E-02 52240   0.466E+00    0.986E-01
DAV:  16    -0.208757230468E+03   -0.40389E-01   -0.36691E-02 52112   0.242E+00    0.599E-01
DAV:  17    -0.208768796451E+03   -0.11566E-01   -0.11870E-02 53688   0.135E+00    0.413E-01
DAV:  18    -0.208778256606E+03   -0.94602E-02   -0.84005E-03 52896   0.171E+00    0.209E-01
DAV:  19    -0.208780074557E+03   -0.18180E-02   -0.37138E-03 53568   0.631E-01    0.160E-01
DAV:  20    -0.208781287878E+03   -0.12133E-02   -0.11068E-03 54152   0.461E-01    0.135E-01
DAV:  21    -0.208782555200E+03   -0.12673E-02   -0.10396E-03 49744   0.497E-01    0.120E-01
DAV:  22    -0.208783846117E+03   -0.12909E-02   -0.11973E-03 52440   0.562E-01    0.111E-01
DAV:  23    -0.208785025829E+03   -0.11797E-02   -0.12331E-03 52208   0.555E-01    0.105E-01
DAV:  24    -0.208786302709E+03   -0.12769E-02   -0.14392E-03 52280   0.650E-01    0.988E-02
DAV:  25    -0.208788292454E+03   -0.19897E-02   -0.46001E-03 52400   0.119E+00    0.914E-02
DAV:  26    -0.208790451341E+03   -0.21589E-02   -0.10773E-02 52816   0.171E+00    0.930E-02
DAV:  27    -0.208791500086E+03   -0.10487E-02   -0.26478E-03 53144   0.481E-01    0.764E-02
DAV:  28    -0.208792163030E+03   -0.66294E-03   -0.14837E-03 50504   0.623E-01    0.701E-02
DAV:  29    -0.208792828195E+03   -0.66516E-03   -0.17732E-03 53256   0.570E-01    0.552E-02
DAV:  30    -0.208793606471E+03   -0.77828E-03   -0.31222E-03 52240   0.102E+00    0.541E-02
DAV:  31    -0.208794186685E+03   -0.58021E-03   -0.21798E-03 53648   0.529E-01    0.466E-02
DAV:  32    -0.208794618238E+03   -0.43155E-03   -0.12501E-03 50552   0.608E-01    0.435E-02
DAV:  33    -0.208795068218E+03   -0.44998E-03   -0.20923E-03 52792   0.678E-01    0.431E-02
DAV:  34    -0.208795422802E+03   -0.35458E-03   -0.24661E-03 52728   0.850E-01    0.395E-02
DAV:  35    -0.208795718568E+03   -0.29577E-03   -0.10953E-03 49968   0.378E-01    0.350E-02
DAV:  36    -0.208795899037E+03   -0.18047E-03   -0.12579E-03 51584   0.612E-01    0.356E-02
DAV:  37    -0.208796030736E+03   -0.13170E-03   -0.50393E-04 45272   0.230E-01    0.388E-02
DAV:  38    -0.208796074821E+03   -0.44085E-04   -0.13810E-04 43856   0.174E-01    0.402E-02
DAV:  39    -0.208796214111E+03   -0.13929E-03   -0.60236E-04 47384   0.456E-01    0.231E-02
DAV:  40    -0.208796278318E+03   -0.64207E-04   -0.30198E-04 43888   0.171E-01    0.216E-02
DAV:  41    -0.208796320415E+03   -0.42097E-04   -0.23785E-04 42336   0.268E-01    0.132E-02
DAV:  42    -0.208796354441E+03   -0.34026E-04   -0.31018E-04 45904   0.217E-01    0.109E-02
DAV:  43    -0.208796370186E+03   -0.15745E-04   -0.31399E-05 31448   0.919E-02    0.765E-03
DAV:  44    -0.208796375104E+03   -0.49181E-05   -0.13196E-05 26696   0.565E-02
   1 F= -.20879638E+03 E0= -.20879638E+03  d E =-.318961E-11  mag=    -4.0000
```

This is critic2's table, with the atoms in order of atomic number. Volumes are in bohr³, each of 0.14818 Å³. The last column has the valence electrons in each basin, and the columns cp, ncp and mult, which label the sites, aren't used. Nor are Pop and Lap, the sums of the whole density and its Laplacian, which the cusps spoil.

```
* Integrated atomic properties
# Integrable properties 1 to 4
# Id   cp   ncp   Name  Z   mult     Volume            Pop             Lap          electrons
  1    1    1      Mg   12  --   3.88558045E+01  1.02814951E+01 -1.31477986E-01  3.57359879E-01
  2    2    2      Mg   12  --   3.93430867E+01  1.03743905E+01  6.06826614E-01  3.46373352E-01
  3    3    3      Mg   12  --   3.98518741E+01  1.02588277E+01 -5.24489366E-02  3.48060080E-01
  4    4    4      Mg   12  --   4.09935086E+01  1.02500046E+01  1.76407759E-01  3.44038029E-01
  5    5    5      Mg   12  --   3.89212265E+01  1.02347620E+01  1.42753376E-02  3.45358338E-01
  6    6    6      S    16  --   1.70909375E+02  1.72140005E+01  3.26971932E-01  7.44364907E+00
  7    7    7      S    16  --   1.71730825E+02  1.68460984E+01 -1.57741715E+00  6.97121109E+00
  8    8    8      S    16  --   1.96125533E+02  1.70650609E+01  2.04602190E+00  7.29254582E+00
  9    9    9      S    16  --   1.98785030E+02  1.73270937E+01 -8.35838834E-01  7.51773658E+00
  10   10   10     S    16  --   1.69898338E+02  1.75534147E+01 -2.29940095E+00  6.95971664E+00
  11   11   11     S    16  --   1.70212417E+02  1.74307749E+01  1.83389104E+00  7.28031019E+00
  12   12   12     S    16  --   2.00403756E+02  1.71867617E+01  3.02540024E+00  7.30312418E+00
  13   13   13     S    16  --   1.66665070E+02  1.75325842E+01 -2.20120605E+00  7.30402859E+00
  14   14   14     S    16  --   1.84209355E+02  1.75948477E+01 -3.04789249E+00  7.26523576E+00
  15   15   15     S    16  --   1.70047858E+02  1.79779223E+01  3.68920744E-01  7.31264474E+00
  16   16   16     S    16  --   2.00620774E+02  1.74351154E+01  1.66128450E+00  7.51218456E+00
  17   17   17     S    16  --   1.59549228E+02  1.79428809E+01  1.72835009E+00  7.01619074E+00
  18   18   18     V    23  --   6.50484568E+01  2.13484839E+01 -2.05909167E-01  1.13159394E+01
  19   19   19     V    23  --   6.37442809E+01  2.08849141E+01  1.64222048E-01  1.13409682E+01
  20   20   20     V    23  --   6.33481739E+01  2.08234844E+01  9.51047932E-02  1.13361054E+01
  21   21   21     V    23  --   6.37737262E+01  2.12096032E+01  6.99425124E-03  1.13315480E+01
  22   22   22     Se   34  --   1.68547181E+02  3.31559067E+01 -1.70307969E+00  5.75567116E+00
------------------------------------------------------------------------------------------------
  Sum                            2.78158488E+03  3.77928428E+02 -4.43844961E-12  1.40000000E+02
```

critic2 took 8.6 s, reading the grids included, with 16 threads (AMD EPYC).

The basins hold 140.000 of the cell's 140 valence electrons, and fill 412.19 of its 412.19 Å³. An atom's charge is the valence count that the calculation gives it, less the electrons N in its basin. Its radius is that of a sphere of the basin's volume.

The moments are sums of VASP's spin density in soft-edged spheres round the atoms, as large as can be without overlapping (radii V 1.07 Å). They miss the spin between the spheres, so they can lie below VASP's projected moments.

| Site | Atoms | Fractional position | Valence | N | Charge (e) | Volume (Å³) | Radius (Å) | Moment in a sphere (μB) |
| --- | --- | --- | --- | --- | --- | --- | --- | --- |
| Mg1 | 1 | 0.920 0.151 0.993 | 2 | 0.357 | +1.643 | 5.76 | 1.11 | 0.00 |
| Mg2 | 1 | 0.442 0.116 0.977 | 2 | 0.346 | +1.654 | 5.83 | 1.12 | 0.00 |
| Mg3 | 1 | 0.095 0.650 0.270 | 2 | 0.348 | +1.652 | 5.91 | 1.12 | 0.00 |
| Mg4 | 1 | 0.757 0.659 0.638 | 2 | 0.344 | +1.656 | 6.07 | 1.13 | -0.01 |
| Mg5 | 1 | 0.592 0.667 0.287 | 2 | 0.345 | +1.655 | 5.77 | 1.11 | 0.00 |
| V1 | 1 | 0.097 0.148 0.303 | 13 | 11.316 | +1.684 | 9.64 | 1.32 | +1.81 |
| V2 | 1 | 0.725 0.182 0.607 | 13 | 11.341 | +1.659 | 9.45 | 1.31 | -1.80 |
| V3 | 1 | 0.594 0.151 0.313 | 13 | 11.336 | +1.664 | 9.39 | 1.31 | -1.79 |
| V4 | 1 | 0.271 0.179 0.617 | 13 | 11.332 | +1.668 | 9.45 | 1.31 | -1.81 |
| Se | 1 | 0.240 0.624 0.786 | 6 | 5.756 | +0.244 | 24.98 | 1.81 | 0.00 |
| S1 | 1 | 0.922 0.418 0.460 | 6 | 7.444 | -1.444 | 25.33 | 1.82 | +0.01 |
| S2 | 1 | 0.103 0.393 0.795 | 6 | 6.971 | -0.971 | 25.45 | 1.82 | +0.01 |
| S3 | 1 | 0.770 0.372 0.164 | 6 | 7.293 | -1.293 | 29.06 | 1.91 | 0.00 |
| S4 | 1 | 0.753 0.913 0.145 | 6 | 7.518 | -1.518 | 29.46 | 1.92 | +0.01 |
| S5 | 1 | 0.601 0.389 0.791 | 6 | 6.960 | -0.960 | 25.18 | 1.82 | +0.02 |
| S6 | 1 | 0.914 0.929 0.463 | 6 | 7.280 | -1.280 | 25.22 | 1.82 | +0.02 |
| S7 | 1 | 0.578 0.944 0.769 | 6 | 7.303 | -1.303 | 29.70 | 1.92 | +0.02 |
| S8 | 1 | 0.418 0.414 0.461 | 6 | 7.304 | -1.304 | 24.70 | 1.81 | +0.03 |
| S9 | 1 | 0.284 0.350 0.156 | 6 | 7.265 | -1.265 | 27.30 | 1.87 | 0.00 |
| S10 | 1 | 0.416 0.929 0.464 | 6 | 7.313 | -1.313 | 25.20 | 1.82 | +0.01 |
| S11 | 1 | 0.254 0.903 0.143 | 6 | 7.512 | -1.512 | 29.73 | 1.92 | 0.00 |
| S12 | 1 | 0.025 0.048 0.760 | 6 | 7.016 | -1.016 | 23.64 | 1.78 | +0.06 |

For an error bar the charges were found again in r²SCAN+U with lighter settings: 500 eV, a 2×2×1 mesh, a grid of 100×108×144 points and no rVV10.

```
* Integrated atomic properties
# Integrable properties 1 to 4
# Id   cp   ncp   Name  Z   mult     Volume            Pop             Lap          electrons
  1    1    1      Mg   12  --   3.90856549E+01  1.04228881E+01 -6.91880320E-01  3.57362066E-01
  2    2    2      Mg   12  --   3.95384226E+01  1.02133670E+01 -8.82961013E-02  3.46174717E-01
  3    3    3      Mg   12  --   3.98489686E+01  1.02825046E+01 -2.43029809E-01  3.46414962E-01
  4    4    4      Mg   12  --   4.10555434E+01  1.04085585E+01 -4.65054946E-01  3.42420092E-01
  5    5    5      Mg   12  --   3.89356045E+01  1.03323828E+01 -3.85885460E-01  3.43657617E-01
  6    6    6      S    16  --   1.71083923E+02  1.73731527E+01 -1.64766042E+00  7.44963735E+00
  7    7    7      S    16  --   1.71503810E+02  1.66421063E+01 -1.10286066E+00  6.97036926E+00
  8    8    8      S    16  --   1.96215054E+02  1.72743059E+01  5.65932006E-01  7.29560850E+00
  9    9    9      S    16  --   1.98661114E+02  1.74466399E+01  2.31334539E+00  7.51851186E+00
  10   10   10     S    16  --   1.69591715E+02  1.83838575E+01  4.32051704E+00  6.95560787E+00
  11   11   11     S    16  --   1.70306196E+02  1.69758582E+01  1.75040078E+00  7.28590109E+00
  12   12   12     S    16  --   2.00533936E+02  1.74034025E+01 -3.88673829E+00  7.30589391E+00
  13   13   13     S    16  --   1.66720085E+02  1.70200137E+01  7.97724341E-01  7.30567810E+00
  14   14   14     S    16  --   1.84367088E+02  1.69455501E+01 -4.70972548E-01  7.26838882E+00
  15   15   15     S    16  --   1.70200599E+02  1.73182229E+01 -1.49323446E+00  7.31851586E+00
  16   16   16     S    16  --   2.00514933E+02  1.71575355E+01 -3.50603032E-01  7.51415832E+00
  17   17   17     S    16  --   1.59720227E+02  1.66677154E+01  1.74130375E+00  7.02206864E+00
  18   18   18     V    23  --   6.47525569E+01  2.06582334E+01 -4.53159866E-02  1.13067147E+01
  19   19   19     V    23  --   6.36116893E+01  2.04261509E+01 -1.28290559E-01  1.13375006E+01
  20   20   20     V    23  --   6.31206941E+01  2.07567392E+01 -1.85686186E-01  1.13292375E+01
  21   21   21     V    23  --   6.36213538E+01  2.13940409E+01  1.16286930E-01  1.13281655E+01
  22   22   22     Se   34  --   1.68595710E+02  3.27054471E+01 -4.20001433E-01  5.75201183E+00
------------------------------------------------------------------------------------------------
  Sum                            2.78158488E+03  3.74208673E+02 -6.41875442E-12  1.39999999E+02
```

critic2 took 4.2 s, reading the grids included, with 16 threads (AMD EPYC).

Then they were found with those settings in the hybrid HSE06, with no U.

```
       N       E                     dE             d eps       ncg     rms          rms(c)
DAV:   1    -0.152621611428E+03   -0.15262E+03   -0.34062E+00  2236   0.209E+01    0.225E+00
DAV:   2    -0.152670891714E+03   -0.49280E-01   -0.96547E-01  2524   0.138E+01    0.189E+00
DAV:   3    -0.152677847346E+03   -0.69556E-02   -0.19939E-01  2640   0.514E+00    0.155E+00
DAV:   4    -0.152679410326E+03   -0.15630E-02   -0.35400E-02  2352   0.199E+00    0.115E+00
DAV:   5    -0.152675057087E+03    0.43532E-02   -0.11688E-02  2168   0.185E+00    0.788E-01
DAV:   6    -0.152674108972E+03    0.94812E-03   -0.45028E-03  1844   0.935E-01    0.593E-01
DAV:   7    -0.152673711418E+03    0.39755E-03   -0.22879E-03  1568   0.410E-01    0.455E-01
DAV:   8    -0.152673540614E+03    0.17080E-03   -0.66223E-04  1172   0.357E-01    0.355E-01
DAV:   9    -0.152673565585E+03   -0.24970E-04   -0.73170E-04  1160   0.371E-01    0.280E-01
DAV:  10    -0.152673674300E+03   -0.10872E-03   -0.68082E-04  1104   0.359E-01    0.228E-01
DAV:  11    -0.152673833457E+03   -0.15916E-03   -0.83917E-04  1036   0.353E-01    0.192E-01
DAV:  12    -0.152674009835E+03   -0.17638E-03   -0.72193E-04  1060   0.339E-01    0.166E-01
DAV:  13    -0.152674181539E+03   -0.17170E-03   -0.64430E-04  1076   0.326E-01    0.148E-01
DAV:  14    -0.152674324525E+03   -0.14299E-03   -0.37264E-04   960   0.304E-01
   1 F= -.15267432E+03 E0= -.15267432E+03  d E =-.265835E-10  mag=    -4.0000
```

```
* Integrated atomic properties
# Integrable properties 1 to 4
# Id   cp   ncp   Name  Z   mult     Volume            Pop             Lap          electrons
  1    1    1      Mg   12  --   3.94878910E+01  1.04381840E+01 -6.06775632E-01  3.71678166E-01
  2    2    2      Mg   12  --   3.99275974E+01  1.02281450E+01 -1.28274215E-01  3.60001661E-01
  3    3    3      Mg   12  --   4.02562925E+01  1.02964943E+01 -2.42804418E-01  3.59473873E-01
  4    4    4      Mg   12  --   4.14938647E+01  1.04229141E+01 -3.81506089E-01  3.55739332E-01
  5    5    5      Mg   12  --   3.93233952E+01  1.03468172E+01 -4.46164976E-01  3.57070127E-01
  6    6    6      S    16  --   1.70031343E+02  1.73316478E+01 -1.81589979E+00  7.40825517E+00
  7    7    7      S    16  --   1.71026195E+02  1.66232923E+01 -7.91698795E-01  6.95208641E+00
  8    8    8      S    16  --   1.95196029E+02  1.72283138E+01  6.02188055E-01  7.25002724E+00
  9    9    9      S    16  --   1.97842744E+02  1.74119239E+01  2.13296605E+00  7.48535649E+00
  10   10   10     S    16  --   1.69100993E+02  1.83649625E+01  4.14139729E+00  6.93717932E+00
  11   11   11     S    16  --   1.68973988E+02  1.69205250E+01  1.87513233E+00  7.23064185E+00
  12   12   12     S    16  --   1.99370316E+02  1.73519542E+01 -3.32858825E+00  7.25523303E+00
  13   13   13     S    16  --   1.65209100E+02  1.69527247E+01  8.00874808E-01  7.23911323E+00
  14   14   14     S    16  --   1.83189707E+02  1.68976339E+01 -2.20596698E-01  7.22092383E+00
  15   15   15     S    16  --   1.68929854E+02  1.72657876E+01 -1.55185339E+00  7.26596965E+00
  16   16   16     S    16  --   1.99698183E+02  1.71229545E+01 -2.11870127E-01  7.48093838E+00
  17   17   17     S    16  --   1.59132449E+02  1.66371243E+01  1.60323985E+00  6.99153131E+00
  18   18   18     V    23  --   6.71679432E+01  2.07650990E+01 -3.14685142E-01  1.14128811E+01
  19   19   19     V    23  --   6.61329003E+01  2.05459745E+01 -3.47486325E-01  1.14568104E+01
  20   20   20     V    23  --   6.54019370E+01  2.08587228E+01 -2.20485607E-01  1.14311909E+01
  21   21   21     V    23  --   6.61283144E+01  2.15148790E+01 -4.18422778E-02  1.14484373E+01
  22   22   22     Se   34  --   1.68563843E+02  3.26826296E+01 -5.05266658E-01  5.72946032E+00
------------------------------------------------------------------------------------------------
  Sum                            2.78158488E+03  3.74208704E+02 -2.23809860E-12  1.39999999E+02
```

The error bar is the root of the sum of the squares of the two changes in each element's mean. It covers the settings and the choice between these two functionals, and not the choice of how to divide space.

| Element | First run (e) | Lighter settings (e) | HSE06 (e) | ± |
| --- | --- | --- | --- | --- |
| Mg | +1.652 | +1.653 | +1.639 | 0.014 |
| V | +1.669 | +1.675 | +1.563 | 0.112 |
| Se | +0.244 | +0.248 | +0.271 | 0.023 |
| S | -1.265 | -1.268 | -1.226 | 0.041 |

Hirshfeld's rule divides space otherwise. It shares the density at each point among the atoms in proportion to their free, neutral densities, and usually gives smaller charges. Here it was applied to the smooth valence density of the first run.

```
* Integrated atomic properties
# Integrable properties 1 to 4
# Id   cp   ncp   Name  Z   mult     Volume            Pop             Lap          electrons
  1    1    1      Mg   12  --   1.22692534E+02  1.16890702E+01  1.76274394E+00  1.79336375E+00
  2    2    2      Mg   12  --   1.20989852E+02  1.17738417E+01  1.81697663E+00  1.77099751E+00
  3    3    3      Mg   12  --   1.21627746E+02  1.16452446E+01  1.75527195E+00  1.76179637E+00
  4    4    4      Mg   12  --   1.24023402E+02  1.16333216E+01  1.85009865E+00  1.75186582E+00
  5    5    5      Mg   12  --   1.17295767E+02  1.16315871E+01  1.75761125E+00  1.77013687E+00
  6    6    6      S    16  --   1.14853707E+02  1.59553684E+01 -1.49437523E+00  6.18706641E+00
  7    7    7      S    16  --   1.26379340E+02  1.59764295E+01 -1.02827677E+00  6.09244703E+00
  8    8    8      S    16  --   1.39085354E+02  1.59739347E+01 -1.20698572E+00  6.20154464E+00
  9    9    9      S    16  --   1.30329951E+02  1.60336638E+01 -1.46253478E+00  6.21164701E+00
  10   10   10     S    16  --   1.25508287E+02  1.66950872E+01 -1.02166812E+00  6.09232003E+00
  11   11   11     S    16  --   1.21226879E+02  1.63267945E+01 -1.24434295E+00  6.18697819E+00
  12   12   12     S    16  --   1.40813604E+02  1.61058843E+01 -1.17447205E+00  6.22420470E+00
  13   13   13     S    16  --   1.18641680E+02  1.63965734E+01 -1.20860508E+00  6.17849466E+00
  14   14   14     S    16  --   1.32813734E+02  1.65343559E+01 -1.16512176E+00  6.20699238E+00
  15   15   15     S    16  --   1.20075127E+02  1.68449507E+01 -1.27648247E+00  6.18865309E+00
  16   16   16     S    16  --   1.31954480E+02  1.61467094E+01 -1.45916239E+00  6.21256048E+00
  17   17   17     S    16  --   1.22896667E+02  1.70942605E+01 -9.17483624E-01  6.17172416E+00
  18   18   18     V    23  --   1.22747251E+02  2.28213852E+01  1.47896774E+00  1.27497931E+01
  19   19   19     V    23  --   1.19728369E+02  2.23622801E+01  1.46273600E+00  1.27819279E+01
  20   20   20     V    23  --   1.17596924E+02  2.23035480E+01  1.41892505E+00  1.27761109E+01
  21   21   21     V    23  --   1.20872923E+02  2.26918760E+01  1.47737615E+00  1.27774401E+01
  22   22   22     Se   34  --   1.69431300E+02  3.32922608E+01 -1.21196413E-01  5.91193474E+00
------------------------------------------------------------------------------------------------
  Sum                            2.78158488E+03  3.77928428E+02  2.06477099E-10  1.40000000E+02
```

critic2 took 15.1 s, reading the grids included, with 16 threads (AMD EPYC).

| Element | Valence | Mean N | Hirshfeld charge (e) | Bader charge (e) |
| --- | --- | --- | --- | --- |
| Mg | 2 | 1.770 | +0.230 | +1.652 |
| V | 13 | 12.771 | +0.229 | +1.669 |
| Se | 6 | 5.912 | +0.088 | +0.244 |
| S | 6 | 6.180 | -0.180 | -1.265 |

The nominal charges are oxidation states that were assumed with the composition, and not calculated, so they need not be this structure's. Against them the mean Bader charges are Mg +1.65 for +2 (83%), V +1.67 for +4 (42%), Se +0.24 for -2 (the opposite sign) and S -1.26 for -2 (63%).

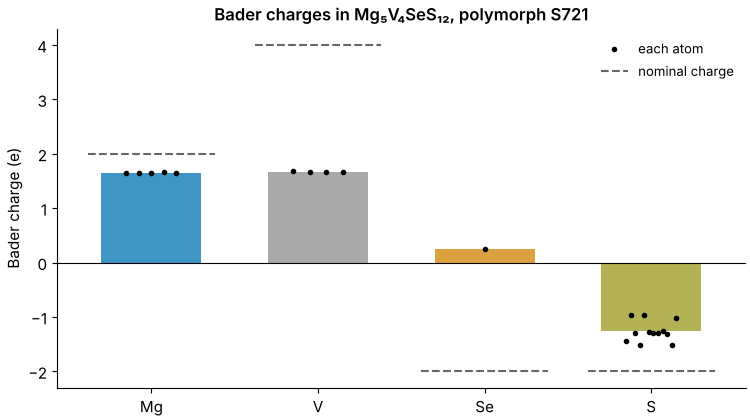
The Bader charge of each atom (dots) and each element's mean (bars), with the assumed nominal charges (dashed).

Neighbours are pairs with no third atom in the sphere that they span, and within 1.2 times either atom's nearest distance, with each distance scaled by the two covalent radii. A contact with under a fifth of the density of the densest one between the same elements is left out, as is one whose line dips twice. Along each pair's straight line the density of all electrons was interpolated, and its least value found. That lies close to the bond critical point of an unbent bond. It is low where closed shells touch, and higher where electrons are shared. Its place divides the distance into two radii.

| Pair | Distance (Å) | In the cell | Least density (e/Å³) | First radius (Å) | Second radius (Å) |
| --- | --- | --- | --- | --- | --- |
| Se–S2 | 2.280 | 1 | 0.711 | 1.12 | 1.16 |
| Se–S5 | 2.288 | 1 | 0.703 | 1.12 | 1.17 |
| Se–S12 | 2.686 | 1 | 0.313 | 1.32 | 1.37 |
| V2–S8 | 2.360 | 1 | 0.459 | 1.06 | 1.30 |
| V4–S12 | 2.377 | 1 | 0.475 | 1.07 | 1.31 |
| V2–S12 | 2.393 | 1 | 0.457 | 1.08 | 1.32 |
| V4–S8 | 2.393 | 1 | 0.429 | 1.08 | 1.32 |
| V4–S7 | 2.394 | 1 | 0.452 | 1.05 | 1.34 |
| V1–S9 | 2.397 | 1 | 0.463 | 1.08 | 1.32 |
| V2–S6 | 2.404 | 1 | 0.429 | 1.06 | 1.35 |
| V1–S3 | 2.423 | 1 | 0.438 | 1.07 | 1.36 |
| V3–S9 | 2.426 | 1 | 0.433 | 1.09 | 1.33 |
| V2–S7 | 2.437 | 1 | 0.400 | 1.07 | 1.36 |
| V3–S6 | 2.438 | 1 | 0.417 | 1.10 | 1.34 |
| V3–S3 | 2.440 | 1 | 0.420 | 1.07 | 1.37 |
| V4–S10 | 2.455 | 1 | 0.371 | 1.08 | 1.37 |
| V4–S2 | 2.463 | 1 | 0.376 | 1.08 | 1.38 |
| V3–S10 | 2.465 | 1 | 0.396 | 1.08 | 1.38 |
| V1–S11 | 2.477 | 1 | 0.367 | 1.09 | 1.39 |
| V2–S5 | 2.478 | 1 | 0.373 | 1.09 | 1.39 |
| V3–S8 | 2.483 | 1 | 0.351 | 1.09 | 1.39 |
| V1–S10 | 2.491 | 1 | 0.355 | 1.10 | 1.39 |
| V1–S6 | 2.496 | 1 | 0.351 | 1.10 | 1.40 |
| V3–S4 | 2.503 | 1 | 0.346 | 1.10 | 1.40 |
| V1–S1 | 2.585 | 1 | 0.266 | 1.11 | 1.47 |
| V2–S1 | 2.620 | 1 | 0.255 | 1.13 | 1.49 |
| V4–S1 | 2.620 | 1 | 0.261 | 1.13 | 1.49 |
| Mg1–S3 | 2.431 | 1 | 0.237 | 0.92 | 1.51 |
| Mg3–S4 | 2.464 | 1 | 0.222 | 0.94 | 1.53 |
| Mg3–S9 | 2.470 | 1 | 0.223 | 0.94 | 1.53 |
| Mg1–S12 | 2.480 | 1 | 0.224 | 0.94 | 1.54 |
| Mg3–S11 | 2.483 | 1 | 0.213 | 0.94 | 1.54 |
| Mg5–S4 | 2.483 | 1 | 0.211 | 0.94 | 1.54 |
| Mg4–S7 | 2.492 | 1 | 0.216 | 0.95 | 1.55 |
| Mg2–S4 | 2.493 | 1 | 0.206 | 0.95 | 1.55 |
| Mg5–S11 | 2.497 | 1 | 0.205 | 0.95 | 1.55 |
| Mg5–S3 | 2.497 | 1 | 0.207 | 0.95 | 1.55 |
| Mg1–S4 | 2.499 | 1 | 0.201 | 0.95 | 1.55 |
| Mg2–S11 | 2.508 | 1 | 0.199 | 0.95 | 1.55 |
| Mg2–S7 | 2.512 | 1 | 0.203 | 0.95 | 1.56 |
| Mg1–S11 | 2.519 | 1 | 0.192 | 0.96 | 1.56 |
| Mg2–S9 | 2.564 | 1 | 0.181 | 0.97 | 1.59 |
| Mg4–S1 | 2.592 | 1 | 0.168 | 0.98 | 1.61 |
| Mg4–S5 | 2.620 | 1 | 0.163 | 1.00 | 1.62 |
| Mg3–S1 | 2.621 | 1 | 0.156 | 1.00 | 1.63 |
| Mg4–S2 | 2.625 | 1 | 0.161 | 1.00 | 1.63 |
| Mg5–S1 | 2.625 | 1 | 0.153 | 1.00 | 1.63 |
| Mg5–S8 | 2.676 | 1 | 0.132 | 1.02 | 1.66 |
| Mg3–S8 | 2.683 | 1 | 0.129 | 1.02 | 1.66 |
| Mg4–S6 | 2.686 | 1 | 0.133 | 1.02 | 1.67 |
| Mg4–S10 | 2.688 | 1 | 0.133 | 1.02 | 1.67 |
| Mg5–S10 | 2.690 | 1 | 0.130 | 1.02 | 1.67 |
| Mg2–S2 | 2.732 | 1 | 0.122 | 1.04 | 1.69 |
| Mg1–S5 | 2.737 | 1 | 0.122 | 1.04 | 1.70 |
| Mg1–S2 | 2.741 | 1 | 0.120 | 1.04 | 1.70 |
| Mg2–S5 | 2.752 | 1 | 0.118 | 1.05 | 1.71 |
| Mg3–S6 | 2.901 | 1 | 0.084 | 1.10 | 1.80 |
| V2–V4 | 3.177 | 1 | 0.153 | 1.65 | 1.52 |
| V2–V3 | 3.230 | 1 | 0.147 | 1.49 | 1.74 |
| V3–V4 | 3.364 | 1 | 0.137 | 1.75 | 1.61 |
| Mg1–V1 | 3.418 | 1 | 0.108 | 1.20 | 2.22 |

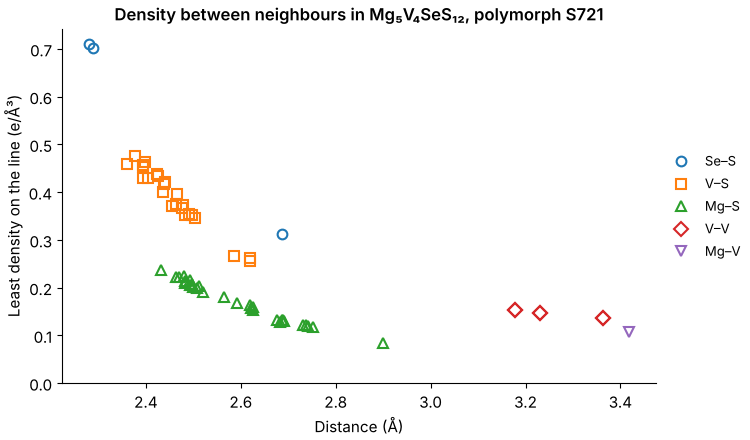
The least electron density on the straight line between each pair of neighbours, against their distance.

This is the density in e/Å³ along the densest contact of each pair of elements, against the share of the way from the first atom to the second.

| Share | Se–S, 2.28 Å | V–S, 2.38 Å | Mg–S, 2.43 Å | V–V, 3.18 Å | Mg–V, 3.42 Å |
| --- | --- | --- | --- | --- | --- |
| 0.15 | 32.1 | 11.6 | 10.3 | 8.03 | 2.69 |
| 0.20 | 8.84 | 7.05 | 3.44 | 3.05 | 0.594 |
| 0.25 | 2.9 | 3.44 | 1.16 | 1.09 | 0.187 |
| 0.30 | 1.44 | 1.59 | 0.454 | 0.448 | 0.116 |
| 0.35 | 1 | 0.81 | 0.261 | 0.248 | 0.108 |
| 0.40 | 0.822 | 0.53 | 0.24 | 0.184 | 0.111 |
| 0.45 | 0.733 | 0.475 | 0.287 | 0.162 | 0.117 |
| 0.50 | 0.712 | 0.524 | 0.374 | 0.154 | 0.124 |
| 0.55 | 0.753 | 0.638 | 0.502 | 0.155 | 0.134 |
| 0.60 | 0.847 | 0.804 | 0.677 | 0.167 | 0.153 |
| 0.65 | 0.982 | 1.02 | 0.898 | 0.212 | 0.2 |
| 0.70 | 1.15 | 1.25 | 1.15 | 0.373 | 0.337 |
| 0.75 | 1.38 | 1.49 | 1.39 | 0.943 | 0.795 |
| 0.80 | 2.42 | 2.22 | 2.02 | 2.75 | 2.32 |
| 0.85 | 9.35 | 7.67 | 6.83 | 7.43 | 6.78 |

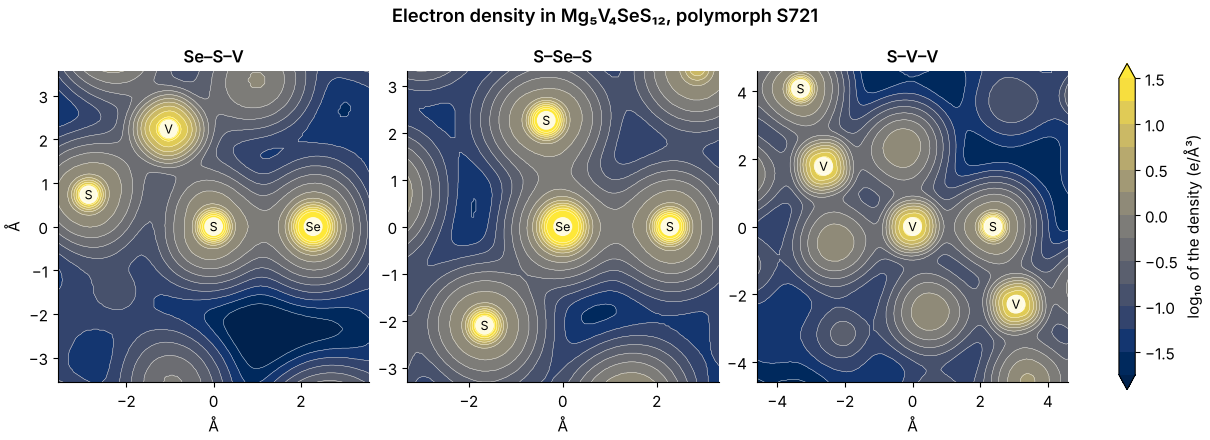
The density of all electrons in planes through Se–S–V, S–Se–S and S–V–V, with contours a quarter of a decade apart. Atoms within 0.35 Å of a plane are labelled.

The electron localisation function, ELF, is near 1 where electrons pair, 0.5 in a uniform gas, and near 0 between closed shells. It was found from the smooth valence orbitals, as the mean of the two spins', on a grid of 42×48×60 points, so it is only qualitative near a nucleus, and means nothing inside the cores. These are its values along the same lines.

| Share | Se–S | V–S | Mg–S | V–V | Mg–V |
| --- | --- | --- | --- | --- | --- |
| 0.25 | 0.67 | 0.68 | 0.23 | 0.47 | 0.06 |
| 0.30 | 0.72 | 0.46 | 0.45 | 0.19 | 0.10 |
| 0.35 | 0.74 | 0.22 | 0.65 | 0.12 | 0.12 |
| 0.40 | 0.74 | 0.15 | 0.77 | 0.12 | 0.13 |
| 0.45 | 0.74 | 0.30 | 0.84 | 0.14 | 0.13 |
| 0.50 | 0.74 | 0.60 | 0.87 | 0.17 | 0.13 |
| 0.55 | 0.76 | 0.82 | 0.89 | 0.13 | 0.13 |
| 0.60 | 0.79 | 0.89 | 0.90 | 0.09 | 0.12 |
| 0.65 | 0.80 | 0.90 | 0.90 | 0.07 | 0.12 |
| 0.70 | 0.77 | 0.89 | 0.88 | 0.10 | 0.18 |
| 0.75 | 0.67 | 0.83 | 0.82 | 0.36 | 0.39 |

| Pair | Mean ELF where the density is least |
| --- | --- |
| Se–S | 0.60 |
| V–S | 0.22 |
| Mg–S | 0.60 |
| V–V | 0.15 |
| Mg–V | 0.12 |

Only the outer shell of Mg counts in this ELF, which raises it beside that element even where a bond is ionic. A high value there doesn't show covalent bonding.

Its maxima above 0.6 that lie over 0.45 Å from every nucleus mark bonding pairs, lone pairs, or the closed outer shell of an anion or a cation. One this close to a heavy atom can lie inside its core. In a void with almost no density the function is unreliable. Those over 0.5 Å beyond the nearest atom's covalent radius aren't listed. This is the highest beside each site.

| Nearest site | ELF | Fractional position | Distance (Å) | Next nearest | Its distance (Å) |
| --- | --- | --- | --- | --- | --- |
| Se | 0.97 | 0.214 0.625 0.883 | 0.92 | S2 | 2.58 |
| S2 | 0.93 | 0.071 0.333 0.883 | 0.86 | Mg1 | 2.01 |
| S5 | 0.93 | 0.643 0.333 0.883 | 0.89 | Mg1 | 2.01 |
| S12 | 0.92 | 0.000 0.062 0.850 | 0.89 | Mg1 | 1.61 |
| S3 | 0.92 | 0.714 0.500 0.183 | 0.90 | Mg5 | 1.65 |
| S9 | 0.92 | 0.214 0.479 0.167 | 0.87 | Mg3 | 1.67 |
| S7 | 0.92 | 0.548 0.958 0.867 | 0.95 | Mg2 | 1.65 |
| S6 | 0.90 | 0.952 0.792 0.500 | 0.87 | Mg4 | 2.09 |
| S11 | 0.90 | 0.214 0.792 0.167 | 0.93 | Mg3 | 1.62 |
| S4 | 0.90 | 0.881 0.812 0.167 | 0.85 | Mg3 | 1.66 |
| S10 | 0.89 | 0.500 0.792 0.517 | 0.91 | Mg4 | 1.98 |
| S8 | 0.89 | 0.405 0.542 0.417 | 0.86 | Mg5 | 1.98 |
| S1 | 0.88 | 0.833 0.354 0.500 | 0.91 | V2 | 1.73 |
| V4 | 0.84 | 0.190 0.250 0.617 | 0.55 | S2 | 2.15 |
| V2 | 0.83 | 0.714 0.250 0.617 | 0.50 | S5 | 2.09 |
| V3 | 0.82 | 0.667 0.083 0.317 | 0.51 | S6 | 2.06 |
| V1 | 0.82 | 0.048 0.146 0.350 | 0.52 | S6 | 2.12 |

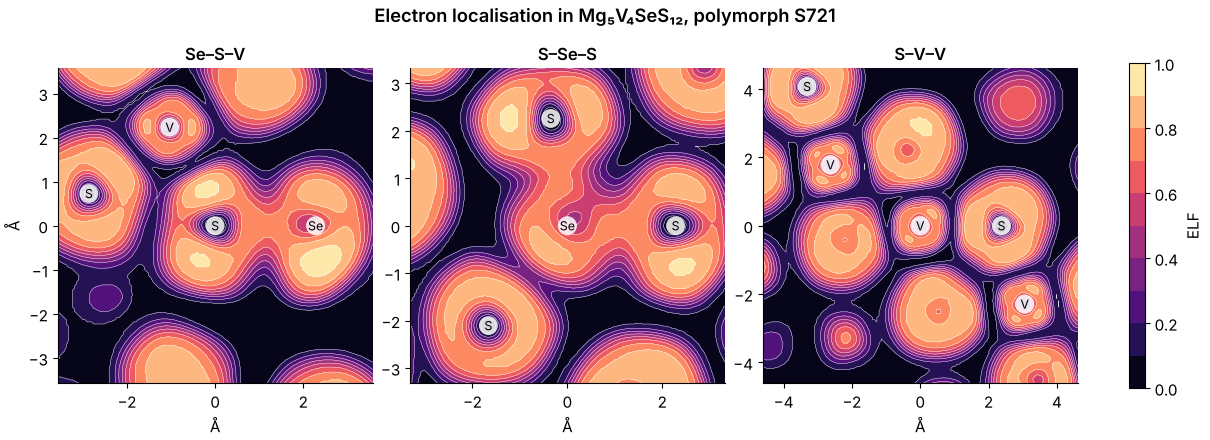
The electron localisation function of the valence electrons in planes through Se–S–V, S–Se–S and S–V–V. Atoms within 0.35 Å of a plane are labelled, and values inside their cores mean nothing. Any specks or ragged edges where the density is low are numerical noise.

VASP averages an electron's electrostatic energy in the smooth density over a small sphere round each nucleus. Between atoms of one element, a lower energy tends to bind the core electrons more tightly. It isn't a core level, which also feels exchange and correlation, and the true shape of the atom's own shells inside its sphere. So calculated core levels can split by more or less. These are VASP's values in eV, with the atoms in order of atomic number.

```
 average (electrostatic) potential at core
       1 -39.2444       2 -39.4699       3 -39.5178       4 -39.8612       5 -39.5549
       6-138.8868       7-139.5648       8-138.4776       9-138.3136      10-139.5524
      11-138.9709      12-138.4660      13-139.0888      14-138.4395      15-138.9240
      16-138.3838      17-138.7433      18-101.8683      19-101.7728      20-101.7067
      21-101.7795      22 -57.9100
```

| Site | Energy at the core (eV) | Below the element's mean (eV) | Madelung potential of the Bader charges (V) | Of the nominal charges (V) |
| --- | --- | --- | --- | --- |
| Mg1 | -39.244 | -0.29 | -15.25 | -23.55 |
| Mg2 | -39.470 | -0.06 | -15.40 | -24.15 |
| Mg3 | -39.518 | -0.01 | -14.87 | -15.29 |
| Mg4 | -39.861 | +0.33 | -14.76 | -21.22 |
| Mg5 | -39.555 | +0.03 | -14.85 | -14.63 |
| V1 | -101.868 | +0.09 | -15.13 | -25.22 |
| V2 | -101.773 | -0.01 | -15.14 | -30.20 |
| V3 | -101.707 | -0.08 | -14.30 | -23.55 |
| V4 | -101.779 | 0.00 | -15.34 | -30.88 |
| Se | -57.910 | 0.00 | -6.01 | -2.86 |
| S1 | -138.887 | +0.07 | +15.60 | +29.15 |
| S2 | -139.565 | +0.75 | +8.89 | +8.45 |
| S3 | -138.478 | -0.34 | +13.06 | +24.16 |
| S4 | -138.314 | -0.50 | +15.68 | +22.13 |
| S5 | -139.552 | +0.73 | +8.69 | +8.34 |
| S6 | -138.971 | +0.15 | +13.69 | +29.46 |
| S7 | -138.466 | -0.35 | +12.59 | +18.11 |
| S8 | -139.089 | +0.27 | +14.58 | +30.55 |
| S9 | -138.440 | -0.38 | +12.69 | +22.72 |
| S10 | -138.924 | +0.11 | +14.06 | +29.38 |
| S11 | -138.384 | -0.43 | +15.40 | +21.65 |
| S12 | -138.743 | -0.07 | +9.02 | +14.02 |

The Madelung potentials are Ewald sums over point charges at the other nuclei. A higher one binds electrons more tightly, but it leaves out the atom's own charge and the shapes of its neighbours, so it need not follow small shifts. Their energy, E = ½ Σ qV, is -9.67 eV per atom with the Bader charges and -26.08 with the nominal ones.

## Elastic constants of Mg5V4SeS12, polymorph S721

The elastic tensor says how hard the crystal is to deform in each way, and so whether it is mechanically stable, how stiff a polycrystal or a film of it would be, and how fast sound travels in it. It is found here by straining the cell a little, relaxing the atoms and reading the stress.

### The set-up

The calculations are in VASP, with the projector augmented-wave method, plane waves up to 600 eV and r²SCAN+rVV10 with a Hubbard U of 4.6 eV on V's d shell (fitted to HSE06's gap). The cell has 22 atoms, and its k-mesh is 3×3×2, centred on Γ. There is no spin–orbit coupling. Every distorted cell keeps that mesh and the same Fourier grids, of which the finer is 144×150×200, so that the errors of the grids cancel between cells. VASP calculates one fixed geometry at a time, which is called a point, and a quasi-Newton optimiser outside it moves the atoms between points, with a first guess at the curvatures that it corrects as it goes. The U comes from a separate calculation on this compound, and is held fixed as the cell is strained. No error bar here covers its uncertainty. The spins are in the lowest collinear order that fits this cell. A larger cell may hold a lower one. The cell's moment is 4.00 μB, and the moments within the atoms' spheres are 1.84, -1.83, -1.84, -1.83 μB on V.

The U and these settings move the minimum a little, so the cell was relaxed again, from where an earlier relaxation had ended, and then the atoms alone. The points' volumes were 412.19, 420.48, 425.42, 418.15, 427.76, 424.56, 425.09, 425.42, 425.30, 425.25, 425.25, 425.25, 425.25, 425.25, 425.25, 425.25, 425.25 and 425.25 Å³. The second is a deliberate change, which tests the stress against the energy. A soft crystal's stress depends strongly on where its atoms sit, so the limit on forces is 3 meV/Å, or 6 after eight points. VASP's input for the last of these points was:

```
ENCUT = 600
PREC = Normal
LASPH = True
GGA_COMPAT = False
LMAXMIX = 6
LREAL = False
ISIF = 2
ALGO = Normal
EDIFF = 1.1e-06
NELM = 100
NELMIN = 14
NBANDS = 92
ISMEAR = 0
SIGMA = 0.03
NGXF = 144
NGYF = 150
NGZF = 200
NGX = 48
NGY = 48
NGZ = 60
AMIX = 0.2
AMIX_MAG = 0.6
BMIX_MAG = 0.3
AMIN = 0.03
ISPIN = 2
MAGMOM = 0.0 0.0 0.0 0.0 0.0 0.0 0.0 0.0 0.0 0.0 0.0 0.0 0.0 0.0 0.0 0.0 0.0 1.784 -1.729 -1.647 -1.765 0.0
LDAU = True
LDAUTYPE = 2
LDAUL = -1 -1 2 -1
LDAUU = 0.0 0.0 4.6 0.0
LDAUJ = 0 0 0 0
METAGGA = R2SCAN
LUSE_VDW = True
IVDW_NL = 2
BPARAM = 11.95
CPARAM = 0.0093
```

At the first point the electrons settled in these cycles, whose columns are the step, the energy in eV, its change, the change of the band energy, the number of evaluations, and the residuals of the orbitals and of the density:

```
DAV:   1     0.206573770996E+04    0.20657E+04   -0.63128E+04  4288   0.165E+03
DAV:   2     0.161181685832E+03   -0.19046E+04   -0.18183E+04  6648   0.998E+02
DAV:   3    -0.215242534772E+03   -0.37642E+03   -0.35864E+03  6644   0.473E+02
DAV:   4    -0.262631201708E+03   -0.47389E+02   -0.46045E+02  6896   0.176E+02
DAV:   5    -0.268082298271E+03   -0.54511E+01   -0.52672E+01  6920   0.579E+01
DAV:   6    -0.269122602439E+03   -0.10403E+01   -0.10023E+01  7112   0.216E+01    0.395E+01
DAV:   7    -0.201322298604E+03    0.67800E+02   -0.98118E+01  6544   0.884E+01    0.178E+01
DAV:   8    -0.204335421899E+03   -0.30131E+01   -0.22178E+01  6808   0.374E+01    0.203E+01
DAV:   9    -0.204698472595E+03   -0.36305E+00   -0.61266E+00  6752   0.207E+01    0.152E+01
DAV:  10    -0.206504621735E+03   -0.18061E+01   -0.46773E+00  7056   0.239E+01    0.106E+01
DAV:  11    -0.207444861779E+03   -0.94024E+00   -0.31902E+00  6968   0.174E+01    0.724E+00
DAV:  12    -0.208159622690E+03   -0.71476E+00   -0.17210E+00  6968   0.198E+01    0.510E+00
DAV:  13    -0.208567105314E+03   -0.40748E+00   -0.69940E-01  6984   0.955E+00    0.379E+00
DAV:  14    -0.208670383766E+03   -0.10328E+00   -0.31555E-01  6976   0.849E+00    0.156E+00
DAV:  15    -0.208735486866E+03   -0.65103E-01   -0.11375E-01  6728   0.520E+00    0.946E-01
DAV:  16    -0.208763862611E+03   -0.28376E-01   -0.46510E-02  6672   0.267E+00    0.523E-01
DAV:  17    -0.208771545018E+03   -0.76824E-02   -0.88248E-03  6928   0.116E+00    0.391E-01
DAV:  18    -0.208779768116E+03   -0.82231E-02   -0.72469E-03  7072   0.158E+00    0.189E-01
DAV:  19    -0.208781348290E+03   -0.15802E-02   -0.33289E-03  6976   0.574E-01    0.141E-01
DAV:  20    -0.208782315215E+03   -0.96693E-03   -0.86555E-04  7200   0.448E-01    0.114E-01
DAV:  21    -0.208783135679E+03   -0.82046E-03   -0.74167E-04  7040   0.396E-01    0.999E-02
DAV:  22    -0.208783979312E+03   -0.84363E-03   -0.70004E-04  7112   0.463E-01    0.903E-02
DAV:  23    -0.208784885452E+03   -0.90614E-03   -0.11078E-03  6920   0.551E-01    0.841E-02
DAV:  24    -0.208785321251E+03   -0.43580E-03   -0.47075E-04  7088   0.278E-01    0.800E-02
DAV:  25    -0.208785829802E+03   -0.50855E-03   -0.38891E-04  6992   0.350E-01    0.741E-02
DAV:  26    -0.208787283396E+03   -0.14536E-02   -0.63718E-03  6904   0.151E+00    0.737E-02
DAV:  27    -0.208788023721E+03   -0.74032E-03   -0.24007E-03  7008   0.379E-01    0.604E-02
DAV:  28    -0.208788433965E+03   -0.41024E-03   -0.65123E-04  7032   0.418E-01    0.558E-02
DAV:  29    -0.208789076427E+03   -0.64246E-03   -0.23609E-03  6816   0.834E-01    0.521E-02
DAV:  30    -0.208789506438E+03   -0.43001E-03   -0.15394E-03  7056   0.467E-01    0.464E-02
DAV:  31    -0.208789642707E+03   -0.13627E-03   -0.12171E-04  7008   0.150E-01    0.409E-02
DAV:  32    -0.208789928476E+03   -0.28577E-03   -0.62066E-04  6832   0.447E-01    0.413E-02
DAV:  33    -0.208790229231E+03   -0.30075E-03   -0.11157E-03  6936   0.508E-01    0.412E-02
DAV:  34    -0.208790370631E+03   -0.14140E-03   -0.21030E-04  7144   0.177E-01    0.354E-02
DAV:  35    -0.208790515428E+03   -0.14480E-03   -0.23849E-04  6688   0.274E-01    0.334E-02
DAV:  36    -0.208790740977E+03   -0.22555E-03   -0.14999E-03  6824   0.703E-01    0.362E-02
DAV:  37    -0.208790947747E+03   -0.20677E-03   -0.88027E-04  7176   0.326E-01    0.281E-02
DAV:  38    -0.208790982309E+03   -0.34562E-04   -0.67886E-05  5968   0.139E-01    0.232E-02
DAV:  39    -0.208791074309E+03   -0.92000E-04   -0.18721E-03  6744   0.878E-01    0.317E-02
DAV:  40    -0.208791268364E+03   -0.19406E-03   -0.95414E-04  7040   0.261E-01    0.184E-02
DAV:  41    -0.208791318797E+03   -0.50433E-04   -0.14876E-04  6472   0.188E-01    0.154E-02
DAV:  42    -0.208791338488E+03   -0.19691E-04   -0.47346E-04  6824   0.373E-01    0.183E-02
DAV:  43    -0.208791373914E+03   -0.35426E-04   -0.34459E-04  6992   0.243E-01    0.148E-02
DAV:  44    -0.208791393403E+03   -0.19488E-04   -0.37067E-05  5592   0.965E-02    0.113E-02
DAV:  45    -0.208791400672E+03   -0.72694E-05   -0.31693E-05  5688   0.777E-02    0.884E-03
DAV:  46    -0.208791397291E+03    0.33811E-05   -0.78096E-05  6272   0.160E-01    0.893E-03
DAV:  47    -0.208791406458E+03   -0.91666E-05   -0.17789E-05  5256   0.715E-02    0.521E-03
DAV:  48    -0.208791407559E+03   -0.11016E-05   -0.18391E-06  3128   0.433E-02    0.392E-03
DAV:  49    -0.208791407303E+03    0.25620E-06   -0.13211E-05  4712   0.856E-02    0.426E-03
DAV:  50    -0.208791408907E+03   -0.16035E-05   -0.78945E-06  4480   0.220E-02    0.370E-03
DAV:  51    -0.208791409567E+03   -0.66083E-06   -0.17172E-06  2880   0.405E-02
```

For each point the next listing has VASP's last cycle, its energy in eV and its stress, and then the largest force. The stress is in kbar, in the order xx, yy, zz, xy, yz, zx, and is positive in compression. Below, stresses are multiplied by −0.1, to be in GPa and positive in tension, and are put in the order xx, yy, zz, yz, xz, xy.

```
point 1
DAV:  51    -0.208791409567E+03   -0.66083E-06   -0.17172E-06  2880   0.405E-02
   1 F= -.20879141E+03 E0= -.20879141E+03  d E =-.274347E-18  mag=    -4.0000
  in kB      34.77363    22.14751    24.04752    -0.05908     4.39000     0.78434
  largest force 1152.9 meV/Å
point 2
DAV:  27    -0.208912333107E+03   -0.10739E-05   -0.64207E-06  3712   0.161E-02
   1 F= -.20891233E+03 E0= -.20891233E+03  d E =-.353071E-67  mag=    -4.0000
  in kB      19.72112     9.23322     8.75414     0.30402     2.74778     1.73209
  largest force 1060.0 meV/Å
point 3
DAV:  37    -0.209081045043E+03    0.63107E-06   -0.18924E-06  2768   0.344E-02
   1 F= -.20908105E+03 E0= -.20908105E+03  d E =-.146446E-60  mag=    -4.0000
  in kB      -2.52717    -3.43584    -0.14996    -1.32843     0.75462    -0.47340
  largest force 554.9 meV/Å
point 4
DAV:  43    -0.209033083938E+03    0.52983E-06   -0.14580E-06  2656   0.405E-02
   1 F= -.20903308E+03 E0= -.20903308E+03  d E =-.162771E-12  mag=    -4.0000
  in kB       2.43736     6.20489     2.94264    -0.21537    -3.56727     2.25686
  largest force 557.1 meV/Å
point 5
DAV:  44    -0.209112344440E+03   -0.70145E-06   -0.48931E-07  2236   0.170E-02
   1 F= -.20911234E+03 E0= -.20911234E+03  d E =-.324184E-66  mag=    -4.0000
  in kB      -7.82072    -6.92779    -6.99249    -0.28334     0.48636     0.91990
  largest force 215.1 meV/Å
point 6
DAV:  27    -0.209125287616E+03   -0.86522E-06   -0.45079E-06  3088   0.260E-02
   1 F= -.20912529E+03 E0= -.20912529E+03  d E =-.667647E-16  mag=    -4.0000
  in kB      -1.74893    -2.55678    -2.95967     0.38738    -0.14045    -0.24791
  largest force 169.4 meV/Å
point 7
DAV:  22    -0.209130041740E+03   -0.78894E-06   -0.33251E-06  3784   0.214E-02
   1 F= -.20913004E+03 E0= -.20913004E+03  d E =-.134863E-63  mag=    -4.0000
  in kB      -2.83964    -2.64264    -2.71032    -0.04035    -0.08506     0.22576
  largest force 53.8 meV/Å
point 8
DAV:  15    -0.209130420981E+03   -0.84035E-07   -0.46731E-06  2984   0.217E-02
   1 F= -.20913042E+03 E0= -.20913042E+03  d E =-.296381E-62  mag=    -4.0000
  in kB      -3.45531    -3.41955    -3.31722    -0.11764    -0.04703    -0.10773
  largest force 36.2 meV/Å
point 9
DAV:  10    -0.209130537077E+03   -0.31779E-06   -0.87357E-07  2912   0.166E-02
   1 F= -.20913054E+03 E0= -.20913054E+03  d E =-.807954E-63  mag=    -4.0000
  in kB      -3.12180    -3.26267    -3.20667     0.07897     0.01033     0.05468
  largest force 15.6 meV/Å
point 10
DAV:   9    -0.209130519285E+03   -0.77734E-06   -0.25297E-06  2864   0.193E-02
   1 F= -.20913052E+03 E0= -.20913052E+03  d E =-.111961E-62  mag=    -4.0000
  in kB      -3.12537    -3.04468    -3.11009    -0.03118     0.01030    -0.00873
  largest force 6.1 meV/Å
point 11
DAV:   5    -0.209130520192E+03   -0.12230E-06   -0.62641E-07  2216   0.137E-02
   1 F= -.20913052E+03 E0= -.20913052E+03  d E =-.109925E-62  mag=    -4.0000
  in kB      -3.12330    -3.04761    -3.10866    -0.02558     0.01173    -0.00032
  largest force 5.7 meV/Å
point 12
DAV:   7    -0.209130511965E+03   -0.43913E-06   -0.18720E-06  3320   0.227E-02
   1 F= -.20913051E+03 E0= -.20913051E+03  d E =-.447654E-63  mag=    -4.0000
  in kB      -3.12612    -3.07589    -3.12702    -0.08407     0.00449     0.08071
  largest force 10.2 meV/Å
point 13
DAV:   7    -0.209130516500E+03   -0.32974E-06   -0.13503E-06  3096   0.183E-02
   1 F= -.20913052E+03 E0= -.20913052E+03  d E =-.566745E-63  mag=    -4.0000
  in kB      -3.13031    -3.01940    -3.11341    -0.07184     0.02928     0.05799
  largest force 11.9 meV/Å
point 14
DAV:   7    -0.209130516571E+03   -0.33276E-06   -0.14154E-06  3136   0.211E-02
   1 F= -.20913052E+03 E0= -.20913052E+03  d E =-.146371E-62  mag=    -4.0000
  in kB      -3.12226    -3.06591    -3.10565    -0.02756     0.01219     0.00377
  largest force 11.7 meV/Å
point 15
DAV:  14    -0.209130530455E+03   -0.17854E-06   -0.31177E-07  1896   0.121E-02
   1 F= -.20913053E+03 E0= -.20913053E+03  d E =-.838001E-63  mag=    -4.0000
  in kB      -3.12724    -3.06252    -3.11856    -0.03955     0.01649     0.02038
  largest force 5.9 meV/Å
point 16
DAV:  14    -0.209130532206E+03   -0.60678E-07   -0.39918E-07  1992   0.775E-03
   1 F= -.20913053E+03 E0= -.20913053E+03  d E =-.580249E-63  mag=    -4.0000
  in kB      -3.12588    -3.06265    -3.11263    -0.04268     0.01265     0.02648
  largest force 5.7 meV/Å
point 17
DAV:  14    -0.209130533573E+03   -0.59323E-07   -0.54033E-07  1940   0.937E-03
   1 F= -.20913053E+03 E0= -.20913053E+03  d E =-.729466E-63  mag=    -4.0000
  in kB      -3.12514    -3.05990    -3.10910    -0.04127     0.01988     0.04141
  largest force 2.6 meV/Å
point 18
DAV:  14    -0.209130533822E+03   -0.10476E-07   -0.43456E-08  1864   0.373E-03
   1 F= -.20913053E+03 E0= -.20913053E+03  d E =-.727482E-63  mag=    -4.0000
  in kB      -3.12496    -3.06206    -3.10795    -0.04685     0.01963     0.04720
  largest force 2.3 meV/Å
```

The last point's cell, and its atoms' positions in Å and forces in eV/Å, follow. The atoms are in the order 5 Mg, 12 S, 4 V and 1 Se.

```
  volume of cell :      425.25
      direct lattice vectors                 reciprocal lattice vectors
     7.131881389  0.013673198  0.005924143     0.140365845 -0.076490680 -0.004504742
     3.544966902  6.502168481  0.052607842    -0.000258447  0.154299798 -0.044995076
     1.759161805  2.686268085  9.201806210    -0.000088890 -0.000832906  0.108934459

 POSITION                                       TOTAL-FORCE (eV/Angst)
 -----------------------------------------------------------------------------------
      8.84168      3.64249      9.18834        -0.000107     -0.000029      0.000044
      5.27741      3.36334      9.01269         0.000119     -0.000074     -0.000073
      3.49548      4.95823      2.54593         0.000063      0.000144     -0.000045
      8.86475      6.06208      5.92917         0.000152     -0.000044     -0.000181
      7.06606      5.09278      2.67811         0.000114     -0.000226     -0.000266
      8.87262      3.99471      4.25745        -0.000173     -0.000076     -0.000124
      3.51902      4.70235      7.34348         0.000075     -0.000171     -0.000247
      7.09744      2.87009      1.49458        -0.000400     -0.000120     -0.000013
      8.85692      6.26776      1.35820        -0.000060     -0.000166     -0.000040
      7.06095      4.70250      7.32947        -0.000091      0.000187     -0.000126
     10.60587      7.30196      4.30337        -0.000217     -0.000404     -0.000214
      8.82967      8.24772      7.13029         0.000982     -0.000054     -0.000360
      5.27567      3.92135      4.25433        -0.000249      0.000109      0.000315
      3.49627      2.72368      1.42647        -0.000168     -0.000150     -0.000319
      7.08632      7.27921      4.30082        -0.000325      0.000345      0.000508
      5.27015      6.26061      1.37606         0.000223     -0.000031     -0.000232
      1.71603      2.34961      7.09246         0.000722      0.000151     -0.000556
      1.73538      1.78873      2.81139         0.000006      0.000239      0.002295
      6.99620      2.83757      5.66026        -0.000906     -0.000056      0.000471
      5.29500      1.81476      2.78393         0.001365      0.000465     -0.000361
      3.58260      2.83327      5.68215        -0.001168      0.000193     -0.000371
      5.28988      6.12473      7.21344         0.000042     -0.000232     -0.000104
 -----------------------------------------------------------------------------------
    total drift:                               -0.000728      0.001103      0.000674
```

This is the unstrained structure of polymorph S721. Reduced by its symmetry, with the conventional cell in Å and degrees and one atom of each site, it is:

```
P1; a 7.132, b 7.406, c 9.746, α 70.4, β 79.5, γ 61.3
Mg 0.921 0.146 0.997
Mg 0.443 0.112 0.979
Mg 0.100 0.650 0.273
Mg 0.754 0.666 0.640
Mg 0.590 0.663 0.287
V 0.094 0.149 0.305
V 0.739 0.181 0.614
V 0.592 0.153 0.301
V 0.261 0.181 0.616
Se 0.242 0.619 0.780
S 0.921 0.423 0.460
S 0.101 0.394 0.796
S 0.770 0.374 0.160
S 0.758 0.904 0.142
S 0.598 0.394 0.794
S 0.911 0.930 0.462
S 0.576 0.950 0.769
S 0.421 0.412 0.460
S 0.276 0.355 0.153
S 0.419 0.928 0.462
S 0.255 0.903 0.144
S 0.029 0.043 0.771
Mg has 6 S at 2.44–2.92 Å; V has 6 S at 2.39–2.62 Å; Se–S contacts of 2.27–2.28 Å.
```

Tensors and directions refer to the frame that has x along a. In it the conventional cell's vectors, in Å, are:

```
a = 7.1319 0.0137 0.0059
b = 3.5450 6.5022 0.0526
c = 1.7592 2.6863 9.2018
```

### The strained cells

Hooke's law in Voigt's notation is σ = C ε, where the indices 1 to 6 stand for xx, yy, zz, yz, xz and xy, and a shear is the engineering strain, twice the tensor's entry. The symmetry of this cell leaves 21 independent constants. Each strain gives six stresses, and 6 strains fix them all. Each is taken with both signs, and half the difference of the two stresses is used, which cancels the stress at rest and the term of second order. In each run the first point has the atoms carried along by the strain, and the later ones relax them at a fixed cell. The last geometry is calculated again, from its own orbitals, since the stress settles later than the energy. The forces' change between such repeats is their noise, and can take them a little over the limit.

Strain 1 is ε₁ = 1%.

```
point 1
DAV:  58    -0.209109288619E+03    0.38634E-06   -0.36883E-07  2488   0.139E-02
   1 F= -.20910929E+03 E0= -.20910929E+03  d E =-.578157E-13  mag=    -4.0000
  in kB     -18.99939    -8.23312    -7.58018    -0.02140     1.04740     0.06007
  largest force 99.2 meV/Å
point 2
DAV:  27    -0.209106175029E+03   -0.71985E-06   -0.71853E-07  2672   0.186E-02
   1 F= -.20910618E+03 E0= -.20910618E+03  d E =-.101386E-12  mag=    -4.0000
  in kB     -15.90237    -5.69512    -5.50395     0.02415    -0.51414    -0.00961
  largest force 165.0 meV/Å
point 3
DAV:  34    -0.209111909068E+03   -0.56214E-06   -0.12836E-06  2952   0.143E-02
   1 F= -.20911191E+03 E0= -.20911191E+03  d E =-.111988E-13  mag=    -4.0000
  in kB     -17.32343    -7.02698    -6.54986    -0.03413     0.09406     0.09067
  largest force 35.4 meV/Å
point 4
DAV:  16    -0.209112589596E+03   -0.38023E-06   -0.55301E-06  4008   0.132E-02
   1 F= -.20911259E+03 E0= -.20911259E+03  d E =-.116989E-12  mag=    -4.0000
  in kB     -16.45575    -6.45644    -6.00612     0.04813    -0.53068    -0.07914
  largest force 21.6 meV/Å
point 5
DAV:  14    -0.209112164462E+03   -0.30312E-06   -0.96013E-07  2880   0.170E-02
   1 F= -.20911216E+03 E0= -.20911216E+03  d E =-.482316E-12  mag=    -4.0000
  in kB     -16.44916    -6.56058    -5.96008    -0.13612    -0.64930     0.22695
  largest force 67.6 meV/Å
point 6
DAV:  14    -0.209112684394E+03   -0.57898E-06   -0.16770E-06  2800   0.160E-02
   1 F= -.20911268E+03 E0= -.20911268E+03  d E =-.610563E-13  mag=    -4.0000
  in kB     -16.54990    -6.63900    -6.05863     0.02019    -0.51357    -0.04099
  largest force 11.0 meV/Å
point 7
DAV:  14    -0.209112628895E+03   -0.98477E-06   -0.15240E-06  2456   0.312E-02
   1 F= -.20911263E+03 E0= -.20911263E+03  d E =-.405067E-13  mag=    -4.0000
  in kB     -16.59137    -6.67189    -6.08491    -0.08554    -0.51847     0.16560
  largest force 15.8 meV/Å
point 8
DAV:  14    -0.209112678674E+03   -0.39900E-06   -0.27905E-07  2156   0.142E-02
   1 F= -.20911268E+03 E0= -.20911268E+03  d E =-.726053E-13  mag=    -4.0000
  in kB     -16.60593    -6.58378    -6.07637     0.00664    -0.49785     0.01282
  largest force 12.9 meV/Å
point 9
DAV:  14    -0.209112670132E+03   -0.37478E-06   -0.34896E-07  2124   0.139E-02
   1 F= -.20911267E+03 E0= -.20911267E+03  d E =-.143048E-12  mag=    -4.0000
  in kB     -16.50072    -6.61289    -6.06932     0.02272    -0.55888    -0.01278
  largest force 15.4 meV/Å
point 10
DAV:  14    -0.209112709356E+03   -0.19944E-06   -0.62509E-07  2088   0.192E-02
   1 F= -.20911271E+03 E0= -.20911271E+03  d E =-.548669E-13  mag=    -4.0000
  in kB     -16.56628    -6.59309    -6.06377    -0.00265    -0.49765     0.02802
  largest force 3.6 meV/Å
point 11
DAV:  14    -0.209112710193E+03   -0.11973E-06   -0.81069E-08  1888   0.887E-03
   1 F= -.20911271E+03 E0= -.20911271E+03  d E =-.545006E-13  mag=    -4.0000
  in kB     -16.56316    -6.59210    -6.06791    -0.00700    -0.50065     0.03328
  largest force 3.3 meV/Å
```

The last point's cell, positions and forces are:

```
  volume of cell :      429.50
      direct lattice vectors                 reciprocal lattice vectors
     7.203200200  0.013673200  0.005924100     0.138976084 -0.076490681 -0.004504741
     3.580416600  6.502168500  0.052607800    -0.000255889  0.154299797 -0.044995076
     1.776753400  2.686268100  9.201806200    -0.000088010 -0.000832905  0.108934459

 POSITION                                       TOTAL-FORCE (eV/Angst)
 -----------------------------------------------------------------------------------
      8.92989      3.62697      9.19163         0.000131      0.000115      0.000469
      5.32897      3.36291      9.01888         0.000011     -0.000152      0.000176
      3.52883      4.96337      2.55111         0.000128      0.000409      0.000079
      8.95333      6.06433      5.93499         0.000365      0.000033     -0.000409
      7.13756      5.08928      2.67575         0.000069     -0.000268     -0.000321
      8.96083      3.99710      4.25542        -0.000038     -0.000053      0.000666
      3.56070      4.70492      7.33998         0.000342      0.000423      0.000710
      7.16954      2.85921      1.49916        -0.000305      0.000385      0.000959
      8.94397      6.26648      1.35829        -0.000465     -0.000682     -0.000282
      7.12616      4.70722      7.32719         0.000030      0.000365      0.000649
     10.70732      7.30474      4.30097        -0.000533     -0.000051     -0.001372
      8.91908      8.25854      7.12415         0.000705      0.000395      0.000171
      5.32975      3.91759      4.25441        -0.001101     -0.000103      0.000179
      3.52947      2.71996      1.43619        -0.000178      0.000675     -0.000430
      7.16078      7.28212      4.29893         0.000043      0.000293      0.000071
      5.32343      6.25787      1.37962         0.000267      0.000164      0.000195
      1.73510      2.35702      7.08176         0.000594      0.000405      0.000339
      1.75303      1.78834      2.81426        -0.002620     -0.002005      0.000070
      7.06644      2.84110      5.66083         0.000213      0.000458     -0.000240
      5.34731      1.81545      2.78445         0.001246     -0.000778     -0.000519
      3.61861      2.83636      5.67903         0.001107      0.000307     -0.000111
      5.34260      6.11866      7.20539        -0.000012     -0.000336     -0.001050
 -----------------------------------------------------------------------------------
    total drift:                                0.000050      0.001008     -0.000296
```

Strain 1 reversed is ε₁ = −1%.

```
point 1
DAV:  53    -0.209107944627E+03   -0.99002E-06   -0.52621E-06  4016   0.360E-02
   1 F= -.20910794E+03 E0= -.20910794E+03  d E =-.589718E-14  mag=    -4.0000
  in kB      13.82756     2.21837     1.79205    -0.07189    -1.22289     0.02802
  largest force 105.8 meV/Å
point 2
DAV:  15    -0.209109848820E+03    0.13754E-06   -0.57566E-07  2816   0.154E-02
   1 F= -.20910985E+03 E0= -.20910985E+03  d E =-.523631E-14  mag=    -4.0000
  in kB      10.63890     0.15551    -0.25991    -0.15359     0.60686     0.24799
  largest force 75.7 meV/Å
point 3
DAV:  46    -0.209009634060E+03   -0.70582E-06   -0.31525E-06  3632   0.134E-02
   1 F= -.20900963E+03 E0= -.20900963E+03  d E =-.666068E-64  mag=    -4.0000
  in kB       5.20513     0.07978    -3.52216     0.57372     6.15381    -0.59745
  largest force 806.7 meV/Å
point 4
DAV:  42    -0.209110925075E+03   -0.53260E-06   -0.81964E-07  2488   0.384E-02
   1 F= -.20911093E+03 E0= -.20911093E+03  d E =-.180290E-12  mag=    -4.0000
  in kB      11.08027     0.47880    -0.07845    -0.04335     0.60816     0.08580
  largest force 48.5 meV/Å
point 5
DAV:  25    -0.209110153437E+03    0.10109E-05   -0.91530E-07  2528   0.263E-02
   1 F= -.20911015E+03 E0= -.20911015E+03  d E =-.233758E-13  mag=    -4.0000
  in kB      11.45494     0.84569     0.36567    -0.07668     0.17986     0.15509
  largest force 108.5 meV/Å
point 6
DAV:  15    -0.209111382080E+03    0.99804E-06   -0.11508E-06  2880   0.183E-02
   1 F= -.20911138E+03 E0= -.20911138E+03  d E =-.120976E-13  mag=    -4.0000
  in kB      11.22425     0.61863     0.06321    -0.02981     0.44146     0.09159
  largest force 17.4 meV/Å
point 7
DAV:  14    -0.209111345977E+03   -0.85513E-07   -0.24021E-07  2152   0.920E-03
   1 F= -.20911135E+03 E0= -.20911135E+03  d E =-.227384E-13  mag=    -4.0000
  in kB      11.06885     0.62673     0.06001    -0.05438     0.49595     0.13701
  largest force 21.0 meV/Å
point 8
DAV:  14    -0.209111447996E+03   -0.67234E-06   -0.25650E-06  2740   0.207E-02
   1 F= -.20911145E+03 E0= -.20911145E+03  d E =-.169075E-13  mag=    -4.0000
  in kB      11.12264     0.61600     0.06452    -0.04197     0.46394     0.09157
  largest force 3.1 meV/Å
point 9
DAV:  16    -0.209111456379E+03   -0.26130E-06   -0.20837E-06  2588   0.151E-02
   1 F= -.20911146E+03 E0= -.20911146E+03  d E =-.235718E-13  mag=    -4.0000
  in kB      11.12274     0.62339     0.06739    -0.06463     0.49404     0.11258
  largest force 5.2 meV/Å
point 10
DAV:  14    -0.209111458335E+03   -0.23366E-06   -0.20900E-06  2888   0.936E-03
   1 F= -.20911146E+03 E0= -.20911146E+03  d E =-.243933E-13  mag=    -4.0000
  in kB      11.11463     0.61941     0.06722    -0.06430     0.49984     0.10629
  largest force 4.5 meV/Å
```

The last point's cell, positions and forces are:

```
  volume of cell :      421.00
      direct lattice vectors                 reciprocal lattice vectors
     7.060562600  0.013673200  0.005924100     0.141783682 -0.076490679 -0.004504742
     3.509517200  6.502168500  0.052607800    -0.000261058  0.154299797 -0.044995076
     1.741570200  2.686268100  9.201806200    -0.000089787 -0.000832905  0.108934459

 POSITION                                       TOTAL-FORCE (eV/Angst)
 -----------------------------------------------------------------------------------
      8.75346      3.65728      9.18624         0.000276     -0.000021     -0.000187
      5.22602      3.36323      9.00577        -0.000050      0.000547      0.000518
      3.46197      4.95324      2.54130         0.000236     -0.000883     -0.000717
      8.77654      6.05932      5.92354        -0.000645     -0.000373     -0.000320
      6.99468      5.09594      2.68048        -0.000232      0.000978      0.000184
      8.78367      3.99290      4.25912         0.000343     -0.000729      0.000089
      3.47814      4.69847      7.34585         0.000100      0.001055      0.000053
      7.02538      2.88123      1.48937        -0.000186      0.000438      0.000319
      8.76972      6.26978      1.35863         0.000691      0.000288      0.000091
      6.99470      4.69811      7.33146        -0.000096     -0.000100     -0.000291
     10.50428      7.29929      4.30565         0.000443     -0.000141      0.000644
      8.74103      8.23571      7.13650        -0.000751      0.000742     -0.000630
      5.22171      3.92513      4.25479         0.000360     -0.000229      0.000597
      3.46314      2.72757      1.41654         0.000250     -0.000790      0.000520
      7.01142      7.27670      4.30289         0.000973     -0.000195     -0.000069
      5.21715      6.26383      1.37302        -0.000389     -0.000561     -0.000348
      1.69755      2.34342      7.10370        -0.000858     -0.000586     -0.000795
      1.71785      1.78996      2.80861         0.002420      0.000368      0.000110
      6.92572      2.83350      5.66070         0.000487      0.000726     -0.000576
      5.24318      1.81492      2.78376        -0.004059     -0.000390     -0.001989
      3.54621      2.82932      5.68416         0.000529      0.000156      0.001356
      5.23655      6.13069      7.22033         0.000156     -0.000299      0.001439
 -----------------------------------------------------------------------------------
    total drift:                               -0.000867      0.001515     -0.000218
```

Strain 2 is ε₂ = 1%.

```
point 1
DAV:  53    -0.209110060572E+03   -0.62310E-06   -0.41777E-07  2200   0.233E-02
   1 F= -.20911006E+03 E0= -.20911006E+03  d E =-.105633E-62  mag=    -4.0000
  in kB      -8.13552   -18.29784    -7.93546     0.00085    -0.76876     0.03360
  largest force 129.0 meV/Å
point 2
DAV:  40    -0.209076215202E+03    0.26605E-06   -0.40199E-07  3080   0.125E-02
   1 F= -.20907622E+03 E0= -.20907622E+03  d E =-.664038E-13  mag=    -4.0000
  in kB      -6.17800    -9.72365    -5.57832     0.19019     2.15045    -0.46654
  largest force 458.6 meV/Å
point 3
DAV:  38    -0.209115040059E+03   -0.71048E-06   -0.33274E-06  3568   0.246E-02
   1 F= -.20911504E+03 E0= -.20911504E+03  d E =-.302341E-16  mag=    -4.0000
  in kB      -6.21285   -13.34740    -6.15006    -0.07742     0.24758     0.02916
  largest force 92.7 meV/Å
point 4
DAV:  14    -0.209116639374E+03   -0.23047E-06   -0.56166E-07  2768   0.145E-02
   1 F= -.20911664E+03 E0= -.20911664E+03  d E =-.235376E-14  mag=    -4.0000
  in kB      -6.48665   -12.94664    -6.29037    -0.13446     0.50743     0.13793
  largest force 29.6 meV/Å
point 5
DAV:  18    -0.209116363934E+03   -0.85836E-06   -0.24471E-06  3632   0.126E-02
   1 F= -.20911636E+03 E0= -.20911636E+03  d E =-.479089E-15  mag=    -4.0000
  in kB      -6.62617   -13.16183    -6.33433     0.04925     0.37842    -0.22425
  largest force 54.6 meV/Å
point 6
DAV:  14    -0.209116827742E+03    0.35067E-06   -0.63151E-07  2616   0.169E-02
   1 F= -.20911683E+03 E0= -.20911683E+03  d E =-.216338E-14  mag=    -4.0000
  in kB      -6.53375   -13.09466    -6.37346    -0.12857     0.44222     0.15565
  largest force 11.0 meV/Å
point 7
DAV:  14    -0.209116844696E+03   -0.40728E-06   -0.47077E-07  2092   0.224E-02
   1 F= -.20911684E+03 E0= -.20911684E+03  d E =-.127888E-15  mag=    -4.0000
  in kB      -6.55826   -13.10858    -6.32006    -0.02283     0.44755    -0.01821
  largest force 12.6 meV/Å
point 8
DAV:  14    -0.209116874835E+03   -0.29731E-06   -0.22991E-06  2960   0.120E-02
   1 F= -.20911687E+03 E0= -.20911687E+03  d E =-.576175E-15  mag=    -4.0000
  in kB      -6.55207   -13.12874    -6.33793    -0.05608     0.43769     0.02669
  largest force 4.1 meV/Å
point 9
DAV:  14    -0.209116864766E+03   -0.34390E-07   -0.23628E-07  2028   0.103E-02
   1 F= -.20911686E+03 E0= -.20911686E+03  d E =-.595394E-15  mag=    -4.0000
  in kB      -6.53072   -13.13476    -6.34018    -0.04373     0.42590    -0.00486
  largest force 10.9 meV/Å
point 10
DAV:  14    -0.209116877039E+03   -0.33480E-07   -0.17582E-07  1904   0.101E-02
   1 F= -.20911688E+03 E0= -.20911688E+03  d E =-.527855E-15  mag=    -4.0000
  in kB      -6.54701   -13.12597    -6.33612    -0.07467     0.43933     0.05074
  largest force 5.1 meV/Å
point 11
DAV:  14    -0.209116877207E+03    0.27067E-08   -0.22151E-08  1864   0.303E-03
   1 F= -.20911688E+03 E0= -.20911688E+03  d E =-.528348E-15  mag=    -4.0000
  in kB      -6.54649   -13.13027    -6.33123    -0.07379     0.43893     0.04946
  largest force 4.9 meV/Å
```

The last point's cell, positions and forces are:

```
  volume of cell :      429.50
      direct lattice vectors                 reciprocal lattice vectors
     7.131881400  0.013809900  0.005924100     0.140365845 -0.075733346 -0.004504741
     3.544966900  6.567190200  0.052607800    -0.000258447  0.152772076 -0.044995076
     1.759161800  2.713130800  9.201806200    -0.000088890 -0.000824659  0.108934459

 POSITION                                       TOTAL-FORCE (eV/Angst)
 -----------------------------------------------------------------------------------
      8.84154      3.67554      9.19284         0.000099      0.000059     -0.000183
      5.27597      3.39036      9.01511        -0.000072      0.000002     -0.000303
      3.49331      4.98140      2.52034         0.000025     -0.000140      0.000043
      8.86707      6.13650      5.93176        -0.000212     -0.000048      0.000114
      7.06638      5.12978      2.67221         0.000012      0.000141      0.000131
      8.87441      4.03879      4.25236        -0.000658     -0.000071     -0.000388
      3.52506      4.74956      7.33628         0.000092     -0.000122     -0.000561
      7.09830      2.88689      1.49517        -0.000080      0.000123     -0.000097
      8.85676      6.33654      1.37010         0.000248      0.000438      0.000236
      7.05605      4.75328      7.32294         0.000132     -0.000183      0.000329
     10.60617      7.39655      4.31561        -0.000087      0.000041     -0.000699
      8.82948      8.34166      7.12940        -0.000748     -0.000058     -0.000094
      5.27420      3.95260      4.24629        -0.001177      0.000049      0.000370
      3.49615      2.73465      1.42400        -0.000691     -0.000633     -0.000428
      7.08728      7.36523      4.30777        -0.000262     -0.000202     -0.000720
      5.26895      6.32858      1.39060        -0.000142      0.000305     -0.000175
      1.71600      2.38263      7.09478         0.000645     -0.000017      0.000239
      1.73489      1.80471      2.81858        -0.000484     -0.000150      0.000770
      6.99724      2.87340      5.66053         0.001344      0.000041     -0.002338
      5.29604      1.83116      2.78935        -0.000658     -0.001015      0.000172
      3.58082      2.86542      5.68110         0.003089      0.001594      0.003480
      5.28932      6.17570      7.20528        -0.000415     -0.000154      0.000100
 -----------------------------------------------------------------------------------
    total drift:                                0.000045      0.000553      0.000780
```

Strain 2 reversed is ε₂ = −1%.

```
point 1
DAV:  57    -0.209108926758E+03    0.18446E-06   -0.60085E-06  4240   0.408E-02
   1 F= -.20910893E+03 E0= -.20910893E+03  d E =-.481685E-61  mag=    -4.0000
  in kB       2.25711    12.90542     2.14469    -0.10124     1.15124     0.06126
  largest force 125.9 meV/Å
point 2
DAV:  41    -0.209070231379E+03    0.20920E-06   -0.69765E-07  2512   0.308E-02
   1 F= -.20907023E+03 E0= -.20907023E+03  d E =-.117450E-64  mag=    -4.0000
  in kB       0.08325     5.55780    -0.85177    -0.37339    -1.03979     0.52501
  largest force 421.9 meV/Å
point 3
DAV:  49    -0.209113876509E+03   -0.10365E-05   -0.82797E-06  4388   0.218E-02
   1 F= -.20911388E+03 E0= -.20911388E+03  d E =-.677473E-60  mag=    -4.0000
  in kB       0.38580     8.17017     0.26005    -0.02095    -0.05040     0.08852
  largest force 82.9 meV/Å
point 4
DAV:  18    -0.209114859086E+03   -0.93237E-06   -0.60623E-06  4080   0.147E-02
   1 F= -.20911486E+03 E0= -.20911486E+03  d E =-.917759E-11  mag=    -4.0000
  in kB       0.64899     7.82909     0.45585     0.12488    -0.41728    -0.13457
  largest force 36.3 meV/Å
point 5
DAV:  14    -0.209114019171E+03    0.99251E-06   -0.59726E-06  4400   0.286E-02
   1 F= -.20911402E+03 E0= -.20911402E+03  d E =-.127462E-59  mag=    -4.0000
  in kB       0.82279     8.08055     0.40834    -0.31761    -0.14459     0.67302
  largest force 70.3 meV/Å
point 6
DAV:  15    -0.209115201364E+03   -0.91691E-06   -0.53567E-06  3672   0.173E-02
   1 F= -.20911520E+03 E0= -.20911520E+03  d E =-.839458E-66  mag=    -4.0000
  in kB       0.65349     7.96395     0.45617     0.11504    -0.28279    -0.13892
  largest force 12.4 meV/Å
point 7
DAV:  14    -0.209115303641E+03   -0.10276E-06   -0.60745E-07  2216   0.110E-02
   1 F= -.20911530E+03 E0= -.20911530E+03  d E =-.323059E-62  mag=    -4.0000
  in kB       0.66368     8.09346     0.42097    -0.00937    -0.19792     0.09132
  largest force 13.3 meV/Å
point 8
DAV:  14    -0.209115238325E+03   -0.23209E-06   -0.13769E-06  2564   0.122E-02
   1 F= -.20911524E+03 E0= -.20911524E+03  d E =-.706663E-62  mag=    -4.0000
  in kB       0.64686     8.15494     0.44634    -0.05020    -0.14847     0.15823
  largest force 25.8 meV/Å
point 9
DAV:  14    -0.209115313395E+03   -0.15224E-06   -0.58794E-07  2232   0.137E-02
   1 F= -.20911531E+03 E0= -.20911531E+03  d E =-.160448E-63  mag=    -4.0000
  in kB       0.69135     8.11087     0.45866     0.03535    -0.18043     0.01082
  largest force 10.5 meV/Å
point 10
DAV:  14    -0.209115312461E+03   -0.48865E-07   -0.36127E-07  2076   0.989E-03
   1 F= -.20911531E+03 E0= -.20911531E+03  d E =-.373614E-63  mag=    -4.0000
  in kB       0.64866     8.09754     0.43878    -0.00629    -0.18927     0.11824
  largest force 10.9 meV/Å
point 11
DAV:  14    -0.209115320197E+03   -0.14721E-07   -0.13254E-07  1876   0.666E-03
   1 F= -.20911532E+03 E0= -.20911532E+03  d E =-.292540E-62  mag=    -4.0000
  in kB       0.66991     8.10971     0.43301     0.01487    -0.16960     0.08044
  largest force 5.9 meV/Å
point 12
DAV:  14    -0.209115320278E+03   -0.19063E-08   -0.25385E-08  1864   0.299E-03
   1 F= -.20911532E+03 E0= -.20911532E+03  d E =-.291738E-62  mag=    -4.0000
  in kB       0.66899     8.10982     0.43262     0.01519    -0.16904     0.08034
  largest force 4.2 meV/Å
```

The last point's cell, positions and forces are:

```
  volume of cell :      421.00
      direct lattice vectors                 reciprocal lattice vectors
     7.131881400  0.013536500  0.005924100     0.140365845 -0.077263313 -0.004504742
     3.544966900  6.437146800  0.052607800    -0.000258448  0.155858382 -0.044995076
     1.759161800  2.659405400  9.201806200    -0.000088890 -0.000841319  0.108934459

 POSITION                                       TOTAL-FORCE (eV/Angst)
 -----------------------------------------------------------------------------------
      8.84179      3.60699      9.18468        -0.000120     -0.000307     -0.000926
      5.27866      3.33524      9.01116         0.000038      0.000168     -0.000421
      3.49719      4.93068      2.56773         0.000004     -0.000307      0.000222
      8.86300      5.99036      5.92683        -0.000228     -0.000193      0.000492
      7.06596      5.05222      2.68233        -0.000026      0.000302      0.000497
      8.87039      3.95091      4.26124        -0.000013      0.000034     -0.000888
      3.51189      4.65550      7.35022         0.000127     -0.000285     -0.000944
      7.09657      2.85085      1.49320        -0.000284     -0.000179     -0.000377
      8.85700      6.19773      1.34746         0.000176     -0.000040     -0.000190
      7.06706      4.65447      7.33669         0.000287     -0.000845     -0.001257
     10.60536      7.21087      4.29355        -0.000374     -0.000753     -0.001299
      8.83096      8.15665      7.13158         0.001052     -0.000159      0.000159
      5.27711      3.89096      4.26176         0.001339     -0.000449     -0.002114
      3.49614      2.70984      1.42801         0.000085     -0.000561      0.000311
      7.08513      7.19554      4.29588         0.000281      0.000014     -0.000829
      5.27126      6.19059      1.36264        -0.000404      0.000497      0.000231
      1.71702      2.31810      7.08991         0.000776     -0.000596     -0.000607
      1.73527      1.77163      2.80486         0.003010      0.000301      0.002900
      6.99531      2.80454      5.66167        -0.000666      0.001184      0.000517
      5.29436      1.79820      2.77925        -0.002137      0.000379      0.000220
      3.58421      2.80273      5.68175        -0.002937      0.001095      0.001233
      5.28975      6.07356      7.22001         0.000014      0.000700      0.003069
 -----------------------------------------------------------------------------------
    total drift:                               -0.000454     -0.000096     -0.000474
```

Strain 3 is ε₃ = 1%.

```
point 1
DAV:  50    -0.209111772826E+03   -0.30093E-06   -0.87297E-06  4440   0.177E-02
   1 F= -.20911177E+03 E0= -.20911177E+03  d E =-.636228E-51  mag=    -3.9999
  in kB      -7.53711    -8.38935   -16.64416    -0.08906    -0.06272     0.07826
  largest force 90.1 meV/Å
point 2
DAV:  41    -0.209063026382E+03   -0.69553E-06   -0.51616E-07  2536   0.184E-02
   1 F= -.20906303E+03 E0= -.20906303E+03  d E =-.433759E-12  mag=    -4.0000
  in kB      -5.31631    -3.82796   -12.90024     0.37644     0.20137    -0.69688
  largest force 644.6 meV/Å
point 3
DAV:  45    -0.209109352041E+03   -0.56425E-06   -0.28922E-06  3920   0.471E-02
   1 F= -.20910935E+03 E0= -.20910935E+03  d E =-.774555E-64  mag=    -4.0000
  in kB      -4.18528    -4.40471   -10.95527    -0.14538    -1.57282     0.24555
  largest force 130.4 meV/Å
point 4
DAV:  15    -0.209115570737E+03    0.58935E-06   -0.34197E-06  3224   0.232E-02
   1 F= -.20911557E+03 E0= -.20911557E+03  d E =-.192726E-55  mag=    -4.0000
  in kB      -6.49164    -6.80246   -14.95458    -0.04714    -0.30192     0.09277
  largest force 32.3 meV/Å
point 5
DAV:  19    -0.209115822964E+03    0.74904E-06   -0.50111E-07  2416   0.196E-02
   1 F= -.20911582E+03 E0= -.20911582E+03  d E =-.374508E-12  mag=    -4.0000
  in kB      -5.92365    -6.33404   -13.91151     0.01392    -0.81432    -0.05985
  largest force 32.3 meV/Å
point 6
DAV:  14    -0.209115780175E+03   -0.10374E-05   -0.28037E-06  3112   0.160E-02
   1 F= -.20911578E+03 E0= -.20911578E+03  d E =-.476124E-11  mag=    -4.0000
  in kB      -5.88122    -6.14326   -13.90720    -0.11476    -0.64890     0.18469
  largest force 35.3 meV/Å
point 7
DAV:  14    -0.209115951428E+03   -0.49542E-06   -0.31287E-06  3176   0.133E-02
   1 F= -.20911595E+03 E0= -.20911595E+03  d E =-.312667E-55  mag=    -4.0000
  in kB      -6.17080    -6.36495   -14.32053    -0.01028    -0.45629    -0.00919
  largest force 15.9 meV/Å
point 8
DAV:  14    -0.209115956908E+03   -0.36658E-06   -0.15475E-06  2488   0.166E-02
   1 F= -.20911596E+03 E0= -.20911596E+03  d E =-.306817E-12  mag=    -4.0000
  in kB      -6.07738    -6.39231   -14.18385     0.01210    -0.61388    -0.06145
  largest force 20.5 meV/Å
point 9
DAV:  14    -0.209115979876E+03   -0.22848E-06   -0.29070E-07  2276   0.133E-02
   1 F= -.20911598E+03 E0= -.20911598E+03  d E =-.163324E-11  mag=    -4.0000
  in kB      -6.01121    -6.30029   -14.05040    -0.12452    -0.65461     0.17922
  largest force 18.7 meV/Å
point 10
DAV:  14    -0.209115988689E+03   -0.82113E-07   -0.39210E-07  2240   0.113E-02
   1 F= -.20911599E+03 E0= -.20911599E+03  d E =-.221422E-55  mag=    -4.0000
  in kB      -6.01627    -6.26497   -14.10674     0.01283    -0.57467    -0.07980
  largest force 13.6 meV/Å
point 11
DAV:  14    -0.209116045218E+03   -0.39932E-07   -0.30732E-07  2056   0.900E-03
   1 F= -.20911605E+03 E0= -.20911605E+03  d E =-.227901E-11  mag=    -4.0000
  in kB      -6.09091    -6.34004   -14.19729    -0.03782    -0.55874     0.02987
  largest force 7.1 meV/Å
point 12
DAV:  14    -0.209116051414E+03   -0.50568E-07   -0.19465E-07  1924   0.868E-03
   1 F= -.20911605E+03 E0= -.20911605E+03  d E =-.229415E-11  mag=    -4.0000
  in kB      -6.03947    -6.32404   -14.11600    -0.04299    -0.62357     0.01678
  largest force 6.0 meV/Å
point 13
DAV:  14    -0.209116051626E+03   -0.38872E-08   -0.40170E-08  1864   0.338E-03
   1 F= -.20911605E+03 E0= -.20911605E+03  d E =-.229982E-11  mag=    -4.0000
  in kB      -6.04293    -6.32249   -14.11648    -0.04082    -0.61993     0.01373
  largest force 4.4 meV/Å
```

The last point's cell, positions and forces are:

```
  volume of cell :      429.50
      direct lattice vectors                 reciprocal lattice vectors
     7.131881400  0.013673200  0.005983300     0.140365845 -0.076490680 -0.004460140
     3.544966900  6.502168500  0.053133900    -0.000258448  0.154299797 -0.044549580
     1.759161800  2.686268100  9.293824300    -0.000088889 -0.000832906  0.107855899

 POSITION                                       TOTAL-FORCE (eV/Angst)
 -----------------------------------------------------------------------------------
      8.84110      3.63910      9.28001        -0.000021      0.000123      0.000029
      5.27677      3.35509      9.10571        -0.000009      0.000121      0.000032
      3.49485      4.95508      2.57127        -0.000181     -0.000586     -0.000154
      8.86559      6.06492      5.98226        -0.000431      0.000095     -0.000004
      7.06597      5.08966      2.70561         0.000050      0.000249      0.000308
      8.87216      3.99518      4.30210        -0.000274      0.001056     -0.001165
      3.51951      4.70001      7.41205         0.000126      0.000736      0.000960
      7.09774      2.86230      1.51934        -0.000061      0.000541     -0.001080
      8.85624      6.26907      1.37744         0.000412      0.000252      0.000054
      7.06134      4.70170      7.39846        -0.000392      0.000971      0.001252
     10.60424      7.30735      4.34326         0.001241      0.000299      0.001986
      8.83084      8.25402      7.18875         0.000315     -0.000340      0.000580
      5.27595      3.91848      4.29517         0.000814      0.001112      0.001531
      3.49535      2.71918      1.45011         0.000250     -0.000615      0.000261
      7.08691      7.28339      4.33958        -0.000200      0.000516      0.001037
      5.27006      6.26166      1.39625        -0.000304     -0.000099      0.000035
      1.71731      2.36096      7.15769        -0.000780      0.000086     -0.000027
      1.73499      1.78650      2.84266         0.003054      0.001421      0.000318
      6.99809      2.84208      5.71597         0.000909     -0.002791      0.001093
      5.29478      1.81355      2.81584        -0.003777      0.000215     -0.001726
      3.58172      2.83749      5.73653        -0.000854     -0.002820     -0.003263
      5.28986      6.12280      7.28805         0.000113     -0.000541     -0.002059
 -----------------------------------------------------------------------------------
    total drift:                                0.000454     -0.000171      0.000377
```

Strain 3 reversed is ε₃ = −1%.

```
point 1
DAV:  50    -0.209111676990E+03    0.22304E-06   -0.24045E-06  3688   0.449E-02
   1 F= -.20911168E+03 E0= -.20911168E+03  d E =-.739035E-21  mag=    -4.0000
  in kB       1.76927     2.12320    10.94918    -0.04364    -0.08153     0.07694
  largest force 97.3 meV/Å
point 2
DAV:  23    -0.209108389769E+03   -0.28691E-06   -0.71143E-07  2616   0.235E-02
   1 F= -.20910839E+03 E0= -.20910839E+03  d E =-.413218E-12  mag=    -4.0000
  in kB      -0.33081    -0.66303     7.52956    -0.14805     0.57225     0.30316
  largest force 166.9 meV/Å
point 3
DAV:  28    -0.209114363403E+03   -0.48315E-06   -0.94056E-06  4080   0.358E-02
   1 F= -.20911436E+03 E0= -.20911436E+03  d E =-.684858E-15  mag=    -4.0000
  in kB       0.46448     0.97150     8.86168    -0.01804     0.38388     0.07096
  largest force 51.3 meV/Å
point 4
DAV:  16    -0.209114439939E+03    0.77507E-08   -0.54838E-07  2632   0.125E-02
   1 F= -.20911444E+03 E0= -.20911444E+03  d E =-.136199E-16  mag=    -4.0000
  in kB      -0.07236    -0.03817     8.09992    -0.01685     0.47507     0.06578
  largest force 42.9 meV/Å
point 5
DAV:  14    -0.209114787221E+03   -0.19018E-06   -0.40808E-07  2512   0.120E-02
   1 F= -.20911479E+03 E0= -.20911479E+03  d E =-.789556E-15  mag=    -4.0000
  in kB       0.04394     0.47202     8.19515    -0.01385     0.99496     0.08869
  largest force 23.7 meV/Å
point 6
DAV:  14    -0.209114917298E+03   -0.23694E-06   -0.42082E-07  2344   0.164E-02
   1 F= -.20911492E+03 E0= -.20911492E+03  d E =-.256126E-15  mag=    -4.0000
  in kB       0.18374     0.60456     8.43933    -0.03778     0.63213     0.11404
  largest force 25.8 meV/Å
point 7
DAV:  14    -0.209114724842E+03   -0.59205E-06   -0.51923E-07  2432   0.251E-02
   1 F= -.20911472E+03 E0= -.20911472E+03  d E =-.243458E-15  mag=    -4.0000
  in kB       0.08635     0.45757     8.43809     0.00489     0.46747     0.03081
  largest force 42.4 meV/Å
point 8
DAV:  14    -0.209115013459E+03   -0.11369E-06   -0.32487E-07  2264   0.118E-02
   1 F= -.20911501E+03 E0= -.20911501E+03  d E =-.203645E-15  mag=    -4.0000
  in kB       0.13930     0.47103     8.35833    -0.02719     0.65897     0.10512
  largest force 8.1 meV/Å
point 9
DAV:  14    -0.209115010952E+03   -0.89121E-07   -0.26827E-07  2052   0.128E-02
   1 F= -.20911501E+03 E0= -.20911501E+03  d E =-.243161E-15  mag=    -4.0000
  in kB       0.09135     0.45952     8.33481     0.00910     0.69557     0.04556
  largest force 11.3 meV/Å
point 10
DAV:  14    -0.209115013364E+03   -0.60221E-07   -0.24814E-07  2072   0.693E-03
   1 F= -.20911501E+03 E0= -.20911501E+03  d E =-.259515E-15  mag=    -4.0000
  in kB       0.09954     0.45611     8.34681    -0.05064     0.66999     0.14919
  largest force 7.9 meV/Å
point 11
DAV:  14    -0.209115005883E+03   -0.42204E-07   -0.21612E-07  2044   0.956E-03
   1 F= -.20911501E+03 E0= -.20911501E+03  d E =-.272634E-15  mag=    -4.0000
  in kB       0.12428     0.45178     8.36223     0.00746     0.65759     0.04738
  largest force 14.3 meV/Å
point 12
DAV:  14    -0.209115025922E+03   -0.18865E-07   -0.13473E-07  1888   0.647E-03
   1 F= -.20911503E+03 E0= -.20911503E+03  d E =-.218295E-15  mag=    -4.0000
  in kB       0.10042     0.45089     8.34802    -0.01488     0.68595     0.09017
  largest force 3.4 meV/Å
point 13
DAV:  14    -0.209115026004E+03   -0.47021E-08   -0.42792E-08  1888   0.325E-03
   1 F= -.20911503E+03 E0= -.20911503E+03  d E =-.217735E-15  mag=    -4.0000
  in kB       0.09889     0.44814     8.34706    -0.01640     0.68576     0.09253
  largest force 3.2 meV/Å
```

The last point's cell, positions and forces are:

```
  volume of cell :      421.00
      direct lattice vectors                 reciprocal lattice vectors
     7.131881400  0.013673200  0.005864900     0.140365845 -0.076490680 -0.004550244
     3.544966900  6.502168500  0.052081700    -0.000258447  0.154299797 -0.045449572
     1.759161800  2.686268100  9.109788100    -0.000088890 -0.000832905  0.110034807

 POSITION                                       TOTAL-FORCE (eV/Angst)
 -----------------------------------------------------------------------------------
      8.84234      3.64549      9.09662        -0.000056      0.000084      0.000355
      5.27806      3.37206      8.91993         0.000028     -0.000080      0.000170
      3.49609      4.96224      2.52134        -0.000030      0.000324      0.000095
      8.86422      6.05962      5.87573         0.000261      0.000020     -0.000545
      7.06614      5.09541      2.65024         0.000059     -0.000301     -0.000152
      8.87243      3.99404      4.21327        -0.000006     -0.000228      0.000363
      3.51850      4.70416      7.27416         0.000238      0.000472      0.000250
      7.09687      2.87764      1.47012        -0.000407     -0.000170     -0.000030
      8.85740      6.26653      1.33893        -0.000361     -0.000036     -0.000055
      7.06092      4.70381      7.26035         0.000228      0.000187      0.000180
     10.60683      7.29608      4.26284        -0.000345      0.000340     -0.000201
      8.82980      8.24160      7.07136        -0.000198     -0.000001     -0.000018
      5.27546      3.92407      4.21322        -0.000551     -0.000387      0.000599
      3.49653      2.72884      1.40403         0.000249      0.000059     -0.000368
      7.08541      7.27495      4.26213        -0.000421      0.000211      0.000122
      5.27042      6.25966      1.35594         0.000197     -0.000266     -0.000397
      1.71567      2.33738      7.02678         0.000472      0.000260      0.000369
      1.73527      1.79064      2.78077        -0.001466      0.000125      0.001080
      6.99451      2.83341      5.60515        -0.000047     -0.000598     -0.003193
      5.29512      1.81609      2.75206         0.001913     -0.000410     -0.000199
      3.58363      2.82916      5.62696         0.000541      0.000777      0.001562
      5.28977      6.12669      7.13874        -0.000300     -0.000382      0.000012
 -----------------------------------------------------------------------------------
    total drift:                               -0.000820      0.000436      0.000239
```

Strain 4 is ε₄ = 1.5%.

```
point 1
DAV:  48    -0.209113714429E+03    0.52961E-06   -0.63302E-06  4408   0.654E-02
   1 F= -.20911371E+03 E0= -.20911371E+03  d E =-.465029E-58  mag=    -4.0000
  in kB      -1.30505    -4.25951    -2.60661    -0.03490    -8.29007     0.02039
  largest force 116.7 meV/Å
point 2
DAV:  35    -0.209099898280E+03    0.10134E-05   -0.11973E-06  2952   0.431E-02
   1 F= -.20909990E+03 E0= -.20909990E+03  d E =-.471089E-53  mag=    -4.0000
  in kB      -4.01037     0.05303    -3.78714     0.09912    -0.45531    -0.19307
  largest force 385.1 meV/Å
point 3
DAV:  38    -0.209121930356E+03   -0.84329E-06   -0.37374E-06  3240   0.262E-02
   1 F= -.20912193E+03 E0= -.20912193E+03  d E =-.656578E-16  mag=    -4.0000
  in kB      -3.50951    -3.22365    -3.69058    -0.08762    -4.08886    -0.01941
  largest force 106.6 meV/Å
point 4
DAV:  28    -0.209123789846E+03   -0.22367E-06   -0.32395E-06  3080   0.318E-02
   1 F= -.20912379E+03 E0= -.20912379E+03  d E =-.524481E-12  mag=    -4.0000
  in kB      -4.05470    -2.37468    -4.13003    -0.05348    -2.54370     0.03755
  largest force 75.4 meV/Å
point 5
DAV:  23    -0.209121900802E+03   -0.82231E-06   -0.28612E-06  3152   0.213E-02
   1 F= -.20912190E+03 E0= -.20912190E+03  d E =-.590463E-11  mag=    -4.0000
  in kB      -3.73394    -2.33827    -4.12377    -0.06215    -2.46931     0.06347
  largest force 115.3 meV/Å
point 6
DAV:  16    -0.209124492660E+03   -0.76511E-06   -0.26070E-06  2968   0.167E-02
   1 F= -.20912449E+03 E0= -.20912449E+03  d E =-.383055E-13  mag=    -4.0000
  in kB      -3.86924    -2.30324    -3.82346    -0.04407    -2.70049    -0.06018
  largest force 16.2 meV/Å
point 7
DAV:  19    -0.209124511151E+03    0.54066E-06   -0.30198E-07  2164   0.174E-02
   1 F= -.20912451E+03 E0= -.20912451E+03  d E =-.143870E-12  mag=    -4.0000
  in kB      -3.76106    -2.51812    -3.93801    -0.17021    -2.95683     0.12759
  largest force 27.4 meV/Å
point 8
DAV:  16    -0.209124562721E+03   -0.92123E-06   -0.20901E-06  2784   0.284E-02
   1 F= -.20912456E+03 E0= -.20912456E+03  d E =-.274976E-13  mag=    -4.0000
  in kB      -3.83928    -2.51891    -3.94736    -0.06263    -2.88212    -0.07387
  largest force 15.9 meV/Å
point 9
DAV:  14    -0.209124586183E+03    0.46789E-06   -0.14561E-06  2388   0.208E-02
   1 F= -.20912459E+03 E0= -.20912459E+03  d E =-.104388E-12  mag=    -4.0000
  in kB      -3.86778    -2.45573    -3.95042    -0.11714    -2.76906     0.07918
  largest force 16.1 meV/Å
point 10
DAV:  14    -0.209124627990E+03   -0.36292E-07   -0.21705E-07  2008   0.951E-03
   1 F= -.20912463E+03 E0= -.20912463E+03  d E =-.424946E-13  mag=    -4.0000
  in kB      -3.82764    -2.46403    -3.91510    -0.09963    -2.83629     0.03908
  largest force 7.8 meV/Å
point 11
DAV:  14    -0.209124632217E+03   -0.40234E-07   -0.22810E-07  1852   0.106E-02
   1 F= -.20912463E+03 E0= -.20912463E+03  d E =-.706316E-13  mag=    -4.0000
  in kB      -3.81680    -2.51012    -3.95853    -0.08828    -2.85381     0.03418
  largest force 5.4 meV/Å
point 12
DAV:  14    -0.209124632457E+03   -0.36762E-08   -0.28545E-08  1852   0.293E-03
   1 F= -.20912463E+03 E0= -.20912463E+03  d E =-.705234E-13  mag=    -4.0000
  in kB      -3.81676    -2.50976    -3.95818    -0.09136    -2.85276     0.03827
  largest force 4.0 meV/Å
```

The last point's cell, positions and forces are:

```
  volume of cell :      425.22
      direct lattice vectors                 reciprocal lattice vectors
     7.131881400  0.013717600  0.006026600     0.140365845 -0.076461195 -0.003931283
     3.544966900  6.502563100  0.101374100    -0.000258447  0.154645958 -0.046154920
     1.759161800  2.755281600  9.221953200    -0.000088889 -0.001650008  0.108946834

 POSITION                                       TOTAL-FORCE (eV/Angst)
 -----------------------------------------------------------------------------------
      8.84261      3.73795      9.21180         0.000002     -0.000102     -0.000247
      5.27764      3.43292      9.03245        -0.000008     -0.000326     -0.000703
      3.49556      4.96544      2.57233        -0.000028     -0.000244      0.000220
      8.86443      6.11028      5.96273         0.000398      0.000137      0.000361
      7.06621      5.11208      2.72024         0.000143     -0.000758     -0.000233
      8.87355      4.01753      4.28669         0.000125      0.000399     -0.000825
      3.51911      4.74363      7.36517         0.000072     -0.001054     -0.001598
      7.09871      2.89919      1.50581        -0.000247     -0.000438      0.000594
      8.85834      6.29783      1.41682        -0.000345      0.000978      0.000479
      7.05970      4.74384      7.35154         0.000318     -0.000293     -0.000903
     10.60552      7.33927      4.36945         0.000094      0.000556     -0.001009
      8.82843      8.28341      7.20883         0.001617     -0.000892      0.000276
      5.27464      3.94452      4.27809        -0.000167     -0.000153      0.000209
      3.49547      2.74466      1.43600         0.000564     -0.000191     -0.000773
      7.08807      7.31169      4.36366        -0.000744      0.000135     -0.000192
      5.26928      6.29079      1.43520         0.000145      0.000445      0.000461
      1.71547      2.39318      7.13352        -0.000179      0.000289      0.000143
      1.73507      1.81697      2.82493        -0.001675     -0.000970      0.001508
      6.99757      2.86769      5.69075        -0.001236     -0.001117     -0.003239
      5.29584      1.84380      2.79584         0.002813      0.001249      0.002640
      3.58081      2.86251      5.71288        -0.001470      0.002555      0.000961
      5.28936      6.16918      7.24120        -0.000190     -0.000206      0.001871
 -----------------------------------------------------------------------------------
    total drift:                               -0.000252     -0.000489      0.000063
```

Strain 4 reversed is ε₄ = −1.5%.

```
point 1
DAV:  66    -0.209113397678E+03    0.98685E-06   -0.70127E-07  2736   0.176E-02
   1 F= -.20911340E+03 E0= -.20911340E+03  d E =-.131080E-12  mag=    -4.0000
  in kB      -4.70928    -1.45372    -2.91260    -0.05643     8.58093     0.09938
  largest force 118.7 meV/Å
point 2
DAV:  39    -0.209113762655E+03   -0.42198E-06   -0.14620E-06  3000   0.290E-02
   1 F= -.20911376E+03 E0= -.20911376E+03  d E =-.282998E-15  mag=    -4.0000
  in kB      -1.99767    -4.71575    -1.92849    -0.15765     0.86117     0.35825
  largest force 221.9 meV/Å
point 3
DAV:  38    -0.208915069524E+03   -0.10089E-05   -0.11976E-06  3264   0.204E-02
   1 F= -.20891507E+03 E0= -.20891507E+03  d E =-.117447E-19  mag=    -4.0000
  in kB       5.15793    -4.11696     2.27677     1.40049    -9.75382    -1.99306
  largest force 930.6 meV/Å
point 4
DAV:  48    -0.209120505467E+03   -0.50848E-06   -0.53010E-06  4216   0.447E-02
   1 F= -.20912051E+03 E0= -.20912051E+03  d E =-.163878E-11  mag=    -4.0000
  in kB      -2.40793    -3.35664    -2.28640    -0.37294     3.51838     0.81727
  largest force 165.7 meV/Å
point 5
DAV:  29    -0.209109559494E+03   -0.39713E-06   -0.88259E-06  4368   0.379E-02
   1 F= -.20910956E+03 E0= -.20910956E+03  d E =-.156778E-11  mag=    -4.0000
  in kB      -3.04588    -2.50603    -2.29424     0.86049     4.74770    -1.27994
  largest force 321.6 meV/Å
point 6
DAV:  18    -0.209124471957E+03    0.43583E-07   -0.20161E-06  3800   0.335E-02
   1 F= -.20912447E+03 E0= -.20912447E+03  d E =-.431964E-14  mag=    -4.0000
  in kB      -2.25224    -3.42264    -1.94420    -0.14724     2.81276     0.57650
  largest force 31.7 meV/Å
point 7
DAV:  23    -0.209124543377E+03    0.89164E-06   -0.49370E-07  2204   0.199E-02
   1 F= -.20912454E+03 E0= -.20912454E+03  d E =-.216958E-13  mag=    -4.0000
  in kB      -2.28247    -3.52118    -2.04419     0.21257     2.72846    -0.21812
  largest force 33.6 meV/Å
point 8
DAV:  14    -0.209124548714E+03   -0.57587E-06   -0.19747E-06  2944   0.156E-02
   1 F= -.20912455E+03 E0= -.20912455E+03  d E =-.100065E-13  mag=    -4.0000
  in kB      -2.34318    -3.38020    -2.00946    -0.02323     2.85363     0.15006
  largest force 54.3 meV/Å
point 9
DAV:  21    -0.209124682028E+03   -0.75788E-06   -0.74291E-07  2672   0.227E-02
   1 F= -.20912468E+03 E0= -.20912468E+03  d E =-.141818E-14  mag=    -4.0000
  in kB      -2.36400    -3.44579    -2.00801    -0.00369     2.90236     0.11886
  largest force 29.7 meV/Å
point 10
DAV:  14    -0.209124820259E+03   -0.28229E-06   -0.27600E-06  3096   0.143E-02
   1 F= -.20912482E+03 E0= -.20912482E+03  d E =-.177126E-13  mag=    -4.0000
  in kB      -2.29653    -3.42572    -2.01061     0.02669     2.82456     0.05883
  largest force 13.8 meV/Å
point 11
DAV:  14    -0.209124843539E+03   -0.72878E-07   -0.44261E-07  2176   0.899E-03
   1 F= -.20912484E+03 E0= -.20912484E+03  d E =-.102857E-13  mag=    -4.0000
  in kB      -2.31438    -3.43329    -2.00847     0.01905     2.83381     0.03618
  largest force 8.6 meV/Å
point 12
DAV:  14    -0.209124849295E+03   -0.63017E-07   -0.38251E-07  1964   0.110E-02
   1 F= -.20912485E+03 E0= -.20912485E+03  d E =-.425972E-14  mag=    -4.0000
  in kB      -2.32040    -3.42944    -2.01005     0.00575     2.83464     0.06584
  largest force 4.1 meV/Å
point 13
DAV:  14    -0.209124849651E+03   -0.12276E-06   -0.73867E-08  1864   0.122E-02
   1 F= -.20912485E+03 E0= -.20912485E+03  d E =-.425415E-14  mag=    -4.0000
  in kB      -2.31893    -3.43166    -2.01159     0.00246     2.83214     0.07073
  largest force 3.3 meV/Å
```

The last point's cell, positions and forces are:

```
  volume of cell :      425.22
      direct lattice vectors                 reciprocal lattice vectors
     7.131881400  0.013628800  0.005821600     0.140365845 -0.076528771 -0.005078707
     3.544966900  6.501773900  0.003841500    -0.000258448  0.153970996 -0.043840295
     1.759161800  2.617254600  9.181659200    -0.000088890 -0.000015897  0.108934339

 POSITION                                       TOTAL-FORCE (eV/Angst)
 -----------------------------------------------------------------------------------
      8.84100      3.54471      9.16581         0.000045      0.000082      0.000632
      5.27713      3.29289      8.99333         0.000025     -0.000293      0.000105
      3.49551      4.95052      2.51860         0.000044      0.000114     -0.000105
      8.86518      6.01377      5.89842        -0.000064      0.000234     -0.000105
      7.06601      5.07201      2.63511         0.000152      0.000001     -0.000079
      8.87120      3.97190      4.22806        -0.000302      0.000593      0.000033
      3.51921      4.66151      7.32124        -0.000005      0.000543      0.001375
      7.09613      2.84010      1.48253         0.000113      0.000524      0.000631
      8.85528      6.23683      1.29939        -0.000027     -0.000179      0.000178
      7.06197      4.66207      7.30791         0.000117      0.000899      0.001422
     10.60586      7.26582      4.23739         0.000754      0.000072     -0.000729
      8.83100      8.21310      7.05127         0.001150     -0.000120     -0.000213
      5.27682      3.89796      4.22998        -0.000099      0.000554      0.001241
      3.49663      2.70301      1.41683         0.000094     -0.000485      0.000031
      7.08438      7.24748      4.23769        -0.000649      0.001150      0.000562
      5.27140      6.23006      1.31719         0.000064     -0.000252      0.000066
      1.71734      2.30673      7.05132         0.000376      0.000743     -0.000116
      1.73575      1.76053      2.79852        -0.001473     -0.000768     -0.002808
      6.99504      2.80840      5.63083         0.000404     -0.001160     -0.001440
      5.29406      1.78560      2.77129         0.000037      0.000685      0.000489
      3.58415      2.80484      5.65027        -0.000589     -0.002335      0.001672
      5.29032      6.08090      7.18588        -0.000166     -0.000603     -0.002841
 -----------------------------------------------------------------------------------
    total drift:                               -0.000376      0.000300      0.000114
```

Strain 5 is ε₅ = 1.5%.

```
point 1
DAV:  49    -0.209114985872E+03   -0.59727E-06   -0.37282E-06  3904   0.336E-02
   1 F= -.20911499E+03 E0= -.20911499E+03  d E =-.185001E-13  mag=    -4.0000
  in kB      -2.85559    -2.99694    -2.82843     1.48439    -0.09441    -7.93144
  largest force 129.7 meV/Å
point 2
DAV:  29    -0.209083383195E+03   -0.67184E-06   -0.45370E-06  3976   0.186E-02
   1 F= -.20908338E+03 E0= -.20908338E+03  d E =-.125010E-63  mag=    -4.0000
  in kB      -3.02443    -4.29912    -2.82701    -2.15589    -1.01283     0.68706
  largest force 498.6 meV/Å
point 3
DAV:  27    -0.209120674330E+03   -0.32718E-06   -0.87634E-06  4064   0.259E-02
   1 F= -.20912067E+03 E0= -.20912067E+03  d E =-.316680E-65  mag=    -4.0000
  in kB      -2.84548    -2.71489    -2.84325    -1.00445    -0.04895    -3.05153
  largest force 152.2 meV/Å
point 4
DAV:  26    -0.209120273592E+03   -0.53023E-06   -0.97781E-06  4792   0.520E-02
   1 F= -.20912027E+03 E0= -.20912027E+03  d E =-.282347E-63  mag=    -4.0000
  in kB      -3.05780    -3.57728    -3.03762    -0.58883    -0.24415    -2.13084
  largest force 212.1 meV/Å
point 5
DAV:  26    -0.209123650815E+03   -0.57394E-06   -0.92762E-06  4680   0.372E-02
   1 F= -.20912365E+03 E0= -.20912365E+03  d E =-.660558E-65  mag=    -4.0000
  in kB      -2.83492    -2.63034    -2.78164    -0.48151     0.03823    -3.60760
  largest force 55.8 meV/Å
point 6
DAV:  22    -0.209125161785E+03   -0.42367E-06   -0.13865E-06  2928   0.229E-02
   1 F= -.20912516E+03 E0= -.20912516E+03  d E =-.520111E-66  mag=    -4.0000
  in kB      -2.86655    -2.99527    -2.82070    -0.02676    -0.09617    -2.90636
  largest force 42.1 meV/Å
point 7
DAV:  14    -0.209124804265E+03    0.67643E-07   -0.62146E-07  2712   0.167E-02
   1 F= -.20912480E+03 E0= -.20912480E+03  d E =-.170625E-63  mag=    -4.0000
  in kB      -2.89245    -3.17525    -2.85484    -0.10134    -0.27405    -2.52011
  largest force 60.5 meV/Å
point 8
DAV:  14    -0.209125385726E+03   -0.21354E-06   -0.47191E-07  2536   0.132E-02
   1 F= -.20912539E+03 E0= -.20912539E+03  d E =-.182437E-64  mag=    -4.0000
  in kB      -2.85886    -2.93714    -2.80277    -0.17471    -0.10946    -2.68894
  largest force 10.8 meV/Å
point 9
DAV:  14    -0.209125379967E+03   -0.50703E-07   -0.18574E-07  2144   0.858E-03
   1 F= -.20912538E+03 E0= -.20912538E+03  d E =-.261516E-64  mag=    -4.0000
  in kB      -2.84918    -2.93651    -2.79572    -0.15327    -0.12173    -2.68776
  largest force 17.7 meV/Å
point 10
DAV:  14    -0.209125402163E+03   -0.15553E-06   -0.38128E-07  1996   0.163E-02
   1 F= -.20912540E+03 E0= -.20912540E+03  d E =-.297716E-64  mag=    -4.0000
  in kB      -2.85079    -2.93139    -2.78721    -0.16254    -0.11090    -2.62532
  largest force 7.6 meV/Å
point 11
DAV:  14    -0.209125385466E+03   -0.77969E-07   -0.36082E-07  2100   0.111E-02
   1 F= -.20912539E+03 E0= -.20912539E+03  d E =-.621753E-65  mag=    -4.0000
  in kB      -2.82393    -2.96297    -2.79386    -0.13742    -0.15206    -2.75842
  largest force 16.0 meV/Å
point 12
DAV:  14    -0.209125408295E+03   -0.34057E-07   -0.19781E-07  1888   0.980E-03
   1 F= -.20912541E+03 E0= -.20912541E+03  d E =-.213278E-64  mag=    -4.0000
  in kB      -2.85424    -2.93206    -2.79313    -0.16169    -0.11749    -2.68104
  largest force 3.3 meV/Å
point 13
DAV:  14    -0.209125408508E+03   -0.67485E-08   -0.43973E-08  1864   0.335E-03
   1 F= -.20912541E+03 E0= -.20912541E+03  d E =-.211026E-64  mag=    -4.0000
  in kB      -2.85352    -2.93480    -2.79407    -0.15927    -0.11992    -2.68411
  largest force 2.8 meV/Å
```

The last point's cell, positions and forces are:

```
  volume of cell :      425.22
      direct lattice vectors                 reciprocal lattice vectors
     7.131925800  0.013673200  0.059413200     0.140407529 -0.076490681 -0.005557797
     3.545361500  6.502168500  0.079195100     0.000079020  0.154299797 -0.044995669
     1.828175300  2.686268100  9.214999900    -0.000905949 -0.000832906  0.108941254

 POSITION                                       TOTAL-FORCE (eV/Angst)
 -----------------------------------------------------------------------------------
      8.95714      3.63916      9.25684         0.000063      0.000083     -0.000058
      5.39149      3.36102      9.05392         0.000014     -0.000035     -0.000193
      3.52638      4.95800      2.57283         0.000029      0.000244      0.000116
      8.89578      6.06311      5.99597         0.000118     -0.000042      0.000082
      7.09722      5.09094      2.73221         0.000028     -0.000244     -0.000054
      8.89949      3.99472      4.32356         0.000218      0.000243      0.000009
      3.53761      4.70046      7.35870        -0.000192      0.000149      0.000485
      7.13535      2.86923      1.54728        -0.000377     -0.000303     -0.000223
      8.89297      6.26607      1.42580        -0.000052      0.000020     -0.000026
      7.07933      4.70716      7.38858        -0.000001     -0.000166     -0.000082
     10.63054      7.30331      4.38048        -0.000318      0.000068      0.000201
      8.85436      8.24889      7.19669        -0.000118      0.000010     -0.000194
      5.30624      3.92172      4.29351        -0.000194     -0.000007     -0.000532
      3.53492      2.72354      1.45257        -0.000531      0.000211      0.000165
      7.11070      7.27888      4.35660         0.000070     -0.000223     -0.000262
      5.30740      6.26092      1.41683         0.000275      0.000125     -0.000048
      1.73773      2.35212      7.10534        -0.000055      0.000153     -0.000551
      1.76601      1.78946      2.82475        -0.001921     -0.000549      0.000414
      7.02193      2.84046      5.71716         0.001756      0.000050      0.000613
      5.32543      1.81442      2.82343         0.002736      0.000553     -0.000163
      3.60819      2.83099      5.70379        -0.001540     -0.000638      0.000536
      5.30397      6.12496      7.25152        -0.000009      0.000296     -0.000237
 -----------------------------------------------------------------------------------
    total drift:                                0.000369     -0.000045     -0.000297
```

Strain 5 reversed is ε₅ = −1.5%.

```
point 1
DAV:  53    -0.209114305182E+03    0.68649E-06   -0.21647E-06  3552   0.206E-02
   1 F= -.20911431E+03 E0= -.20911431E+03  d E =-.407665E-59  mag=    -4.0000
  in kB      -2.88520    -3.10057    -2.67098    -1.60540    -0.00777     8.12009
  largest force 134.6 meV/Å
point 2
DAV:  27    -0.209097335381E+03   -0.91065E-06   -0.23092E-06  3296   0.189E-02
   1 F= -.20909734E+03 E0= -.20909734E+03  d E =-.175176E-63  mag=    -4.0000
  in kB      -2.65071    -2.48318    -2.06621     2.15018    -0.34733    -0.53232
  largest force 328.3 meV/Å
point 3
DAV:  40    -0.209121317059E+03   -0.62166E-06   -0.53557E-07  2456   0.155E-02
   1 F= -.20912132E+03 E0= -.20912132E+03  d E =-.129901E-63  mag=    -4.0000
  in kB      -2.99317    -3.08734    -2.88121     0.56376     0.07710     4.03734
  largest force 115.8 meV/Å
point 4
DAV:  29    -0.209117588181E+03    0.10042E-05   -0.27449E-06  3512   0.423E-02
   1 F= -.20911759E+03 E0= -.20911759E+03  d E =-.672235E-65  mag=    -4.0000
  in kB      -2.59380    -2.06963    -2.58921     0.50466     0.36281     2.41665
  largest force 217.2 meV/Å
point 5
DAV:  23    -0.209123333173E+03   -0.80634E-06   -0.57330E-06  4552   0.504E-02
   1 F= -.20912333E+03 E0= -.20912333E+03  d E =-.132883E-61  mag=    -4.0000
  in kB      -3.07135    -3.14248    -2.93210     0.21223    -0.01695     4.22686
  largest force 29.8 meV/Å
point 6
DAV:  24    -0.209124733327E+03   -0.87946E-06   -0.47500E-06  3112   0.268E-02
   1 F= -.20912473E+03 E0= -.20912473E+03  d E =-.915624E-64  mag=    -4.0000
  in kB      -2.82566    -3.06891    -2.77024     0.12989    -0.10979     3.22002
  largest force 40.1 meV/Å
point 7
DAV:  25    -0.209124300861E+03   -0.40839E-06   -0.55841E-07  2480   0.163E-02
   1 F= -.20912430E+03 E0= -.20912430E+03  d E =-.132534E-63  mag=    -4.0000
  in kB      -2.71760    -2.76251    -2.59724     0.14436    -0.08073     2.37770
  largest force 61.0 meV/Å
point 8
DAV:  14    -0.209124941643E+03    0.58510E-06   -0.38383E-07  2560   0.170E-02
   1 F= -.20912494E+03 E0= -.20912494E+03  d E =-.129934E-63  mag=    -4.0000
  in kB      -2.75778    -2.92063    -2.73509     0.13027    -0.11431     3.03844
  largest force 14.8 meV/Å
point 9
DAV:  15    -0.209124905827E+03   -0.80336E-06   -0.20050E-07  2128   0.141E-02
   1 F= -.20912491E+03 E0= -.20912491E+03  d E =-.164912E-63  mag=    -4.0000
  in kB      -2.74322    -2.91416    -2.71032     0.23225    -0.13043     2.56024
  largest force 26.8 meV/Å
point 10
DAV:  14    -0.209125002520E+03   -0.17230E-06   -0.12201E-06  2564   0.113E-02
   1 F= -.20912500E+03 E0= -.20912500E+03  d E =-.327296E-63  mag=    -4.0000
  in kB      -2.74718    -2.85921    -2.69037     0.11387    -0.07476     2.82219
  largest force 10.3 meV/Å
point 11
DAV:  14    -0.209124998527E+03   -0.71666E-07   -0.38918E-07  2148   0.128E-02
   1 F= -.20912500E+03 E0= -.20912500E+03  d E =-.263972E-64  mag=    -4.0000
  in kB      -2.73038    -2.89543    -2.68444     0.13614    -0.12199     2.78707
  largest force 16.0 meV/Å
point 12
DAV:  14    -0.209125013835E+03   -0.16627E-07   -0.15366E-07  1872   0.727E-03
   1 F= -.20912501E+03 E0= -.20912501E+03  d E =-.198829E-63  mag=    -4.0000
  in kB      -2.73754    -2.87505    -2.68694     0.13769    -0.09333     2.76791
  largest force 3.3 meV/Å
point 13
DAV:  14    -0.209125013967E+03   -0.47330E-08   -0.36378E-08  1852   0.335E-03
   1 F= -.20912501E+03 E0= -.20912501E+03  d E =-.194446E-63  mag=    -4.0000
  in kB      -2.73827    -2.87427    -2.68746     0.13755    -0.09265     2.76754
  largest force 2.1 meV/Å
```

The last point's cell, positions and forces are:

```
  volume of cell :      425.22
      direct lattice vectors                 reciprocal lattice vectors
     7.131837000  0.013673200 -0.047565000     0.140339953 -0.076490679 -0.003452193
     3.544572300  6.502168500  0.026020500    -0.000595944  0.154299797 -0.044999546
     1.690148300  2.686268100  9.188612500     0.000728160 -0.000832905  0.108939920

 POSITION                                       TOTAL-FORCE (eV/Angst)
 -----------------------------------------------------------------------------------
      8.72621      3.63925      9.12243        -0.000086     -0.000068     -0.000171
      5.16239      3.35901      8.97793        -0.000051      0.000120     -0.000104
      3.46425      4.95646      2.52191        -0.000116     -0.000299     -0.000150
      8.83438      6.06501      5.86268        -0.000076     -0.000123     -0.000007
      7.03490      5.09134      2.62554        -0.000078      0.000146     -0.000028
      8.84479      3.99440      4.18967        -0.000092     -0.000025     -0.000163
      3.49958      4.70726      7.32130        -0.000139      0.000227     -0.000243
      7.05882      2.86891      1.44056         0.000556      0.000230      0.000497
      8.82067      6.26786      1.29298         0.000214     -0.000220     -0.000138
      7.04472      4.70360      7.26443        -0.000048     -0.000485     -0.000456
     10.58033      7.30108      4.22622        -0.000055     -0.000274     -0.000538
      8.80719      8.25083      7.06481        -0.000418      0.000139     -0.000463
      5.24547      3.92133      4.21425        -0.000192     -0.000168     -0.000697
      3.45681      2.72301      1.40027         0.000420     -0.000190     -0.000414
      7.06135      7.28032      4.24572         0.000265     -0.000066      0.000205
      5.23248      6.25843      1.33803        -0.000061      0.000348      0.000037
      1.69621      2.35023      7.07941        -0.000464     -0.000287     -0.000435
      1.70399      1.78815      2.79863         0.001115      0.000288      0.001208
      6.97138      2.83631      5.60417         0.001122      0.000109      0.000369
      5.26415      1.81518      2.74455        -0.001895     -0.000575     -0.000684
      3.55697      2.83675      5.65799         0.000121      0.001019      0.001548
      5.27554      6.12483      7.17294        -0.000043      0.000154      0.000827
 -----------------------------------------------------------------------------------
    total drift:                               -0.000383     -0.000393      0.000471
```

Strain 6 is ε₆ = 1.5%.

```
point 1
DAV:  48    -0.209114345773E+03   -0.98487E-06   -0.41247E-06  3912   0.271E-02
   1 F= -.20911435E+03 E0= -.20911435E+03  d E =-.647248E-66  mag=    -4.0000
  in kB      -2.86358    -2.89325    -2.94231    -7.97440    -0.04544     1.59815
  largest force 220.1 meV/Å
point 2
DAV:  30    -0.209104623377E+03   -0.55963E-06   -0.26833E-06  3544   0.123E-02
   1 F= -.20910462E+03 E0= -.20910462E+03  d E =-.211380E-64  mag=    -4.0000
  in kB      -2.89491    -1.94453    -2.59083    -2.08362     0.17880    -2.36752
  largest force 336.7 meV/Å
point 3
DAV:  27    -0.209120458329E+03   -0.65708E-06   -0.88213E-07  2664   0.197E-02
   1 F= -.20912046E+03 E0= -.20912046E+03  d E =-.330438E-67  mag=    -4.0000
  in kB      -3.06746    -2.99748    -3.03128    -5.64540     0.00833     0.40981
  largest force 51.5 meV/Å
point 4
DAV:  24    -0.209123313145E+03   -0.78353E-06   -0.15722E-06  3152   0.290E-02
   1 F= -.20912331E+03 E0= -.20912331E+03  d E =-.398724E-11  mag=    -4.0000
  in kB      -3.07803    -3.19749    -3.08020    -3.24224    -0.19461    -0.17859
  largest force 47.8 meV/Å
point 5
DAV:  20    -0.209121675542E+03   -0.85421E-06   -0.11195E-06  3000   0.168E-02
   1 F= -.20912168E+03 E0= -.20912168E+03  d E =-.240104E-66  mag=    -4.0000
  in kB      -3.06093    -2.76787    -2.97718    -2.94788     0.14463     0.05671
  largest force 110.1 meV/Å
point 6
DAV:  16    -0.209123580299E+03   -0.53895E-06   -0.33862E-06  3496   0.165E-02
   1 F= -.20912358E+03 E0= -.20912358E+03  d E =-.879433E-11  mag=    -4.0000
  in kB      -3.05728    -3.27421    -3.08406    -3.28092    -0.23163    -0.26584
  largest force 28.4 meV/Å
point 7
DAV:  14    -0.209123586638E+03   -0.17421E-06   -0.32859E-07  2424   0.140E-02
   1 F= -.20912359E+03 E0= -.20912359E+03  d E =-.125155E-10  mag=    -4.0000
  in kB      -3.12493    -3.00443    -3.05207    -3.39618    -0.03778    -0.06798
  largest force 29.2 meV/Å
point 8
DAV:  15    -0.209123608135E+03   -0.47055E-07   -0.16076E-06  2664   0.164E-02
   1 F= -.20912361E+03 E0= -.20912361E+03  d E =-.114423E-10  mag=    -4.0000
  in kB      -3.05976    -3.10215    -3.09301    -3.32151    -0.08282    -0.03820
  largest force 26.4 meV/Å
point 9
DAV:  15    -0.209123626702E+03    0.70987E-06   -0.46442E-07  2192   0.234E-02
   1 F= -.20912363E+03 E0= -.20912363E+03  d E =-.506646E-67  mag=    -4.0000
  in kB      -3.09582    -3.25069    -3.09040    -3.24286    -0.16597    -0.12423
  largest force 25.0 meV/Å
point 10
DAV:  14    -0.209123724124E+03   -0.51397E-07   -0.40622E-07  2172   0.960E-03
   1 F= -.20912372E+03 E0= -.20912372E+03  d E =-.623151E-11  mag=    -4.0000
  in kB      -3.10751    -3.10735    -3.04610    -3.34028    -0.09866    -0.08818
  largest force 8.4 meV/Å
point 11
DAV:  14    -0.209123728154E+03   -0.20775E-07   -0.19606E-07  1940   0.870E-03
   1 F= -.20912373E+03 E0= -.20912373E+03  d E =-.789916E-67  mag=    -4.0000
  in kB      -3.09096    -3.13567    -3.08654    -3.29776    -0.09234    -0.09854
  largest force 4.4 meV/Å
point 12
DAV:  14    -0.209123728467E+03   -0.40964E-07   -0.23957E-07  1876   0.102E-02
   1 F= -.20912373E+03 E0= -.20912373E+03  d E =-.812463E-67  mag=    -4.0000
  in kB      -3.09115    -3.13179    -3.08256    -3.29777    -0.09024    -0.09734
  largest force 4.5 meV/Å
```

The last point's cell, positions and forces are:

```
  volume of cell :      425.22
      direct lattice vectors                 reciprocal lattice vectors
     7.131983900  0.067162300  0.005924100     0.140947454 -0.077547787 -0.004504741
     3.593733200  6.528755800  0.052607800    -0.001415775  0.154310414 -0.044995076
     1.779308800  2.699461800  9.201806200    -0.000082647 -0.000832286  0.108934459

 POSITION                                       TOTAL-FORCE (eV/Angst)
 -----------------------------------------------------------------------------------
      8.86208      3.70756      9.18793         0.000112     -0.000097      0.000004
      5.29892      3.40372      9.01332         0.000049      0.000033     -0.000035
      3.54897      4.98630      2.54990         0.000066      0.000645      0.000429
      8.89955      6.12823      5.92933         0.000437     -0.000245      0.000013
      7.11866      5.14492      2.67490         0.000006     -0.000385     -0.000149
      8.89354      4.06061      4.25760         0.000001     -0.000153      0.000201
      3.53919      4.71486      7.34365        -0.000159     -0.000955     -0.001864
      7.10339      2.92404      1.49201         0.000387     -0.001163      0.000913
      8.91274      6.33455      1.35793        -0.000101      0.000459      0.000066
      7.08076      4.76842      7.32949         0.000126     -0.000554     -0.001805
     10.67010      7.38080      4.29824        -0.000205      0.000777      0.000177
      8.92506      8.31369      7.13047        -0.001708      0.000096      0.000090
      5.29859      3.96167      4.25562        -0.000436     -0.000455     -0.000652
      3.50296      2.75031      1.42829        -0.000357      0.000753     -0.000004
      7.14998      7.33373      4.30451         0.000286     -0.001416     -0.000331
      5.32595      6.30045      1.37637         0.000184      0.000536      0.000489
      1.75832      2.36152      7.09260        -0.000186     -0.000697     -0.000629
      1.74412      1.80279      2.81054        -0.002034      0.000998      0.001263
      7.02702      2.88974      5.66618        -0.000497      0.001615     -0.002388
      5.30884      1.85485      2.78409         0.002567     -0.001985     -0.000004
      3.61318      2.85880      5.67657         0.000907      0.001770     -0.000215
      5.29299      6.16398      7.21285         0.000556      0.000423      0.004432
 -----------------------------------------------------------------------------------
    total drift:                                0.000173     -0.000270     -0.001601
```

Strain 6 reversed is ε₆ = −1.5%.

```
point 1
DAV:  69    -0.209114927228E+03    0.10920E-05   -0.70450E-06  3624   0.193E-02
   1 F= -.20911493E+03 E0= -.20911493E+03  d E =-.221280E-59  mag=    -4.0000
  in kB      -2.94406    -3.05254    -2.90776     7.88158    -0.06087    -1.47472
  largest force 220.1 meV/Å
point 2
DAV:  28    -0.209117678201E+03   -0.10147E-05   -0.26060E-06  3248   0.261E-02
   1 F= -.20911768E+03 E0= -.20911768E+03  d E =-.408670E-59  mag=    -4.0000
  in kB      -3.14930    -3.04345    -2.91550     2.38716    -0.18634     2.04487
  largest force 174.7 meV/Å
point 3
DAV:  46    -0.209005881872E+03    0.69741E-06   -0.71514E-06  3756   0.569E-02
   1 F= -.20900588E+03 E0= -.20900588E+03  d E =-.358598E-16  mag=    -4.0000
  in kB      -2.25757     0.93624    -1.56791    -1.77829     1.44213     2.07189
  largest force 751.8 meV/Å
point 4
DAV:  51    -0.209122567164E+03   -0.68847E-06   -0.50572E-06  3836   0.660E-02
   1 F= -.20912257E+03 E0= -.20912257E+03  d E =-.112339E-59  mag=    -4.0000
  in kB      -3.31159    -3.25227    -3.11751     2.87956    -0.07776     0.89250
  largest force 91.1 meV/Å
point 5
DAV:  33    -0.209122844507E+03   -0.24594E-06   -0.28864E-06  3164   0.176E-02
   1 F= -.20912284E+03 E0= -.20912284E+03  d E =-.453704E-59  mag=    -4.0000
  in kB      -3.35280    -2.93882    -3.04834     3.96141     0.09856    -0.15948
  largest force 112.0 meV/Å
point 6
DAV:  19    -0.209122701411E+03    0.44067E-06   -0.41180E-06  3864   0.249E-02
   1 F= -.20912270E+03 E0= -.20912270E+03  d E =-.262383E-61  mag=    -4.0000
  in kB      -3.10419    -2.80747    -3.01037     3.42881     0.05541    -0.15083
  largest force 94.3 meV/Å
point 7
DAV:  14    -0.209123793405E+03   -0.26719E-06   -0.47889E-07  2656   0.122E-02
   1 F= -.20912379E+03 E0= -.20912379E+03  d E =-.468891E-60  mag=    -4.0000
  in kB      -3.29899    -2.89584    -2.98523     3.55026     0.12751     0.14137
  largest force 37.6 meV/Å
point 8
DAV:  19    -0.209124156154E+03    0.82742E-06   -0.47841E-07  2224   0.227E-02
   1 F= -.20912416E+03 E0= -.20912416E+03  d E =-.197311E-59  mag=    -4.0000
  in kB      -3.22618    -3.05994    -3.06599     3.15896    -0.05428     0.17455
  largest force 10.8 meV/Å
point 9
DAV:  14    -0.209124167683E+03   -0.79173E-07   -0.56044E-07  2280   0.843E-03
   1 F= -.20912417E+03 E0= -.20912417E+03  d E =-.311457E-60  mag=    -4.0000
  in kB      -3.24012    -2.95799    -3.00910     3.26615     0.03305     0.22199
  largest force 13.9 meV/Å
point 10
DAV:  14    -0.209124190251E+03   -0.92103E-07   -0.53146E-07  2232   0.123E-02
   1 F= -.20912419E+03 E0= -.20912419E+03  d E =-.283584E-60  mag=    -4.0000
  in kB      -3.23862    -2.99082    -3.01677     3.23947     0.00505     0.17695
  largest force 5.5 meV/Å
point 11
DAV:  14    -0.209124191142E+03   -0.31061E-07   -0.28575E-07  1888   0.669E-03
   1 F= -.20912419E+03 E0= -.20912419E+03  d E =-.285957E-60  mag=    -4.0000
  in kB      -3.23502    -2.98760    -3.01327     3.23610     0.00643     0.18377
  largest force 4.9 meV/Å
```

The last point's cell, positions and forces are:

```
  volume of cell :      425.22
      direct lattice vectors                 reciprocal lattice vectors
     7.131778900 -0.039815900  0.005924100     0.139800028 -0.075442179 -0.004504742
     3.496200600  6.475581200  0.052607800     0.000898851  0.154306540 -0.044995077
     1.739014800  2.673074400  9.201806200    -0.000095142 -0.000833619  0.108934459

 POSITION                                       TOTAL-FORCE (eV/Angst)
 -----------------------------------------------------------------------------------
      8.82122      3.57841      9.18755        -0.000496      0.000143      0.000201
      5.25553      3.32320      9.01155         0.000403      0.000002      0.000014
      3.44121      4.93056      2.53980        -0.000191      0.000491      0.000000
      8.83038      5.99480      5.93073         0.000015      0.000037      0.000036
      7.01361      5.04140      2.67946         0.000100     -0.000282     -0.000211
      8.85160      3.92768      4.25895        -0.001003     -0.000274      0.000328
      3.49967      4.68938      7.34349        -0.000020     -0.000494      0.000080
      7.09072      2.81677      1.49681         0.001151      0.000557      0.000633
      8.80089      6.20218      1.35798        -0.000329     -0.001161      0.000194
      7.04119      4.63711      7.33030        -0.000299      0.000779      0.001288
     10.54099      7.22361      4.30727        -0.000870     -0.000303     -0.000965
      8.73603      8.18053      7.13066        -0.001697      0.000598     -0.000453
      5.25331      3.88029      4.25460        -0.001488      0.000037     -0.000726
      3.48875      2.69738      1.42454         0.000254      0.000258     -0.000459
      7.02203      7.22554      4.29648         0.000384     -0.000376      0.000150
      5.21398      6.22136      1.37511         0.000283      0.000342     -0.000304
      1.67505      2.33398      7.09327         0.001977     -0.000097      0.000526
      1.72598      1.77468      2.81221         0.000294      0.001029      0.002146
      6.96577      2.78483      5.65610         0.000370     -0.001145     -0.004541
      5.28052      1.77557      2.78370         0.001971     -0.000270     -0.001433
      3.55263      2.80735      5.68699        -0.000598     -0.000069      0.004884
      5.28677      6.08696      7.21484        -0.000210      0.000200     -0.001388
 -----------------------------------------------------------------------------------
    total drift:                               -0.000701     -0.000334     -0.000372
```

### From the stresses to their changes

With a finite basis, VASP's normal stresses carry an offset, which its energies don't, and which falls as one over the volume. It can be read from any strain that changes the volume, provided that both its cells settled and stayed in the same state. Between the two signs, Simpson's rule gives the work per volume as (σ₊ + 4σ₀ + σ₋)·ε/3, and the excess of that over the rise in energy per volume, divided by the change in relative volume, is the offset.

| strain | work (MPa) | rise in energy (MPa) | change in relative volume | offset (GPa) |
| --- | --- | --- | --- | --- |
| 1 | 5.98 | -0.47 | 0.020 | 0.323 |
| 2 | 5.76 | -0.59 | 0.020 | 0.317 |
| 3 | 6.07 | -0.39 | 0.020 | 0.323 |

Their median, 0.323 GPa, times the unstrained volume over the cell's own, is taken off every normal stress from here on. The values span 0.006 GPa. That leaves the unstrained cell with a stress of -0.010 -0.016 -0.012 -0.002 -0.005 0.005 GPa.

Strain 1. Less the offset, the relaxed stress is 1.337 0.340 0.287 0.050 -0.003 0.001 GPa, and the opposite strain's -1.437 -0.388 -0.333 -0.050 -0.011 0.006. Half their difference is 1.387 0.364 0.310 0.050 0.004 -0.003 GPa. From the first points, with the atoms clamped, it is 1.645 0.526 0.472 -0.114 -0.002 -0.003 GPa. The atoms relaxed away from where the strain put them. Taking half the difference between the two signs, the root mean square and the largest shift of each element are, in mÅ: Mg 8.8 and 15.4; S 8.2 and 13.0; V 3.3 and 4.4; Se 9.6 and 9.6.

Strain 2. Less the offset, the relaxed stress is 0.335 0.994 0.314 -0.044 -0.005 0.007 GPa, and the opposite strain's -0.393 -1.137 -0.369 0.017 -0.008 -0.002. Half their difference is 0.364 1.065 0.341 -0.030 0.002 0.004 GPa. From the first points, with the atoms clamped, it is 0.523 1.563 0.507 0.096 0.001 -0.005 GPa. The atoms relaxed away from where the strain put them. Taking half the difference between the two signs, the root mean square and the largest shift of each element are, in mÅ: Mg 17.6 and 33.9; S 12.8 and 22.7; V 5.7 and 7.0; Se 12.6 and 12.6.

Strain 3. Less the offset, the relaxed stress is 0.285 0.313 1.092 0.062 -0.001 0.004 GPa, and the opposite strain's -0.336 -0.371 -1.161 -0.069 -0.009 0.002. Half their difference is 0.310 0.342 1.126 0.065 0.004 0.001 GPa. From the first points, with the atoms clamped, it is 0.469 0.529 1.383 -0.001 0.000 0.002 GPa. The atoms relaxed away from where the strain put them. Taking half the difference between the two signs, the root mean square and the largest shift of each element are, in mÅ: Mg 5.6 and 8.9; S 8.3 and 14.1; V 4.4 and 4.8; Se 3.2 and 3.2.

Strain 4. Less the offset, the relaxed stress is 0.059 -0.072 0.073 0.285 -0.004 0.009 GPa, and the opposite strain's -0.091 0.020 -0.122 -0.283 -0.007 0.000. Half their difference is 0.075 -0.046 0.097 0.284 0.002 0.005 GPa. From the first points, with the atoms clamped, it is -0.170 0.140 -0.015 0.844 0.004 -0.001 GPa. The atoms relaxed away from where the strain put them. Taking half the difference between the two signs, the root mean square and the largest shift of each element are, in mÅ: Mg 16.0 and 28.1; S 18.7 and 25.5; V 12.8 and 17.1; Se 20.8 and 20.8.

Strain 5. Less the offset, the relaxed stress is -0.037 -0.029 -0.043 0.012 0.268 0.016 GPa, and the opposite strain's -0.049 -0.035 -0.054 0.009 -0.277 -0.014. Half their difference is 0.006 0.003 0.005 0.001 0.273 0.015 GPa. From the first points, with the atoms clamped, it is -0.001 -0.005 0.008 0.004 0.803 -0.154 GPa. The atoms relaxed away from where the strain put them. Taking half the difference between the two signs, the root mean square and the largest shift of each element are, in mÅ: Mg 31.1 and 47.0; S 25.7 and 38.8; V 14.3 and 17.8; Se 39.9 and 39.9.

Strain 6. Less the offset, the relaxed stress is -0.014 -0.010 -0.014 0.009 0.010 0.330 GPa, and the opposite strain's 0.001 -0.024 -0.021 -0.001 -0.018 -0.324. Half their difference is -0.007 0.007 0.003 0.005 0.014 0.327 GPa. From the first points, with the atoms clamped, it is -0.004 -0.008 0.002 -0.001 -0.154 0.793 GPa. The atoms relaxed away from where the strain put them. Taking half the difference between the two signs, the root mean square and the largest shift of each element are, in mÅ: Mg 11.8 and 17.5; S 16.8 and 32.7; V 7.8 and 10.6; Se 42.9 and 42.9.

### Checks

The energies give a second estimate of each strain's stiffness, ε·Cε/|ε|², which owes nothing to the stresses. It can be much noisier, since the number of plane waves changes in steps with the cell, and so is only a check against gross errors. The sag is the work done on a cell, by the trapezoid rule, less its rise in energy, as a mean over the two signs. It is near zero if the response is linear, and large if the atoms or electrons fell into another state.

| strain | stiffness from the stresses (GPa) | from the energies (GPa) | mean sag (meV/atom) | largest shift of an atom (mÅ) | largest stress that the fit misses (GPa) |
| --- | --- | --- | --- | --- | --- |
| 1 | 138.7 | 139.0 | -0.002 | 15.9 | 0.001 |
| 2 | 106.5 | 108.8 | -0.014 | 36.8 | 0.000 |
| 3 | 112.6 | 113.0 | -0.002 | 14.3 | 0.001 |
| 4 | 18.9 | 19.4 | -0.006 | 29.3 | 0.000 |
| 5 | 18.2 | 17.8 | 0.005 | 47.9 | 0.000 |
| 6 | 21.8 | 22.0 | -0.003 | 42.9 | 0.001 |

To test the k-mesh, strain 1's relaxed cells were calculated again on a 4×4×3 mesh, without relaxing further. Less the offset, the stress came out, in GPa, as:

```
strain 1          1.3925 0.3195 0.2729 0.0456 -0.0057 -0.0003
strain 1 reversed -1.3668 -0.4047 -0.3521 -0.0588 -0.0119 0.0050
```

Divided by the strain's smallest component, 1%, the change in half their difference moves a constant by at most 0.75 GPa.

To test the strain's size, strain 6 was repeated at half of it.

For ε₆ = 0.75%, the points were:

```
point 1
DAV:  56    -0.209124997914E+03   -0.39078E-06   -0.33824E-06  2312   0.332E-02
   1 F= -.20912500E+03 E0= -.20912500E+03  d E =-.115624E-63  mag=    -3.9993
  in kB      -2.56724    -3.44244    -2.62199    -4.07183    -0.05872     0.90349
  largest force 109.5 meV/Å
point 2
DAV:  43    -0.209102091592E+03    0.92419E-07   -0.16806E-06  2392   0.233E-02
   1 F= -.20910209E+03 E0= -.20910209E+03  d E =-.613456E-63  mag=    -4.0000
  in kB      -2.83660    -1.63060    -2.56939    -0.80806     0.60940    -1.46202
  largest force 410.9 meV/Å
point 3
DAV:  43    -0.209128304298E+03   -0.34779E-08   -0.50819E-06  3976   0.669E-02
   1 F= -.20912830E+03 E0= -.20912830E+03  d E =-.162313E-65  mag=    -4.0000
  in kB      -3.15010    -3.13094    -3.14258    -1.67041     0.00293    -0.38118
  largest force 43.3 meV/Å
point 4
DAV:  23    -0.209128109177E+03   -0.69161E-06   -0.44969E-06  3624   0.237E-02
   1 F= -.20912811E+03 E0= -.20912811E+03  d E =-.382777E-66  mag=    -4.0000
  in kB      -3.05483    -3.12904    -3.10223    -1.33822    -0.04316    -0.30814
  largest force 74.2 meV/Å
point 5
DAV:  14    -0.209128679380E+03    0.55850E-06   -0.38814E-06  3136   0.268E-02
   1 F= -.20912868E+03 E0= -.20912868E+03  d E =-.120951E-64  mag=    -4.0000
  in kB      -3.16377    -3.08930    -3.14760    -1.94875     0.01462    -0.05219
  largest force 14.4 meV/Å
point 6
DAV:  17    -0.209128793331E+03   -0.85085E-06   -0.83367E-06  3748   0.188E-02
   1 F= -.20912879E+03 E0= -.20912879E+03  d E =-.201580E-65  mag=    -4.0000
  in kB      -3.08803    -3.14520    -3.07979    -1.72587    -0.02371    -0.01824
  largest force 14.5 meV/Å
point 7
DAV:  14    -0.209128818471E+03   -0.25693E-07   -0.24126E-07  2080   0.952E-03
   1 F= -.20912882E+03 E0= -.20912882E+03  d E =-.815598E-65  mag=    -4.0000
  in kB      -3.08867    -3.09154    -3.07759    -1.64171    -0.00458     0.03294
  largest force 12.4 meV/Å
point 8
DAV:  14    -0.209128804163E+03   -0.73009E-07   -0.23854E-07  2108   0.859E-03
   1 F= -.20912880E+03 E0= -.20912880E+03  d E =-.601677E-65  mag=    -4.0000
  in kB      -3.10518    -3.11840    -3.09575    -1.63776    -0.03846    -0.07747
  largest force 14.8 meV/Å
point 9
DAV:  14    -0.209128813466E+03   -0.22750E-07   -0.20703E-07  2104   0.891E-03
   1 F= -.20912881E+03 E0= -.20912881E+03  d E =-.185264E-65  mag=    -4.0000
  in kB      -3.08371    -3.08202    -3.09245    -1.70384    -0.01333    -0.01474
  largest force 14.1 meV/Å
point 10
DAV:  14    -0.209128824147E+03   -0.12937E-07   -0.14501E-07  2056   0.728E-03
   1 F= -.20912882E+03 E0= -.20912882E+03  d E =-.727103E-65  mag=    -4.0000
  in kB      -3.08585    -3.11987    -3.09624    -1.67321    -0.02266    -0.03156
  largest force 9.1 meV/Å
point 11
DAV:  14    -0.209128829806E+03   -0.40327E-07   -0.21936E-07  1988   0.835E-03
   1 F= -.20912883E+03 E0= -.20912883E+03  d E =-.491170E-65  mag=    -4.0000
  in kB      -3.10130    -3.09075    -3.08834    -1.64140    -0.01657     0.00024
  largest force 8.5 meV/Å
point 12
DAV:  14    -0.209128835090E+03   -0.13813E-07   -0.13489E-07  1876   0.686E-03
   1 F= -.20912884E+03 E0= -.20912884E+03  d E =-.404916E-65  mag=    -4.0000
  in kB      -3.08775    -3.09809    -3.09632    -1.67564    -0.02552    -0.02536
  largest force 6.8 meV/Å
point 13
DAV:  14    -0.209128835833E+03   -0.48458E-08   -0.65314E-08  1864   0.464E-03
   1 F= -.20912884E+03 E0= -.20912884E+03  d E =-.355328E-65  mag=    -4.0000
  in kB      -3.08831    -3.10604    -3.09549    -1.67520    -0.02686    -0.02153
  largest force 4.6 meV/Å
point 14
DAV:  14    -0.209128835859E+03    0.85674E-09   -0.69976E-09  1864   0.153E-03
   1 F= -.20912884E+03 E0= -.20912884E+03  d E =-.356109E-65  mag=    -4.0000
  in kB      -3.08938    -3.10591    -3.09610    -1.67512    -0.02652    -0.02160
  largest force 3.3 meV/Å
```

For ε₆ = −0.75%, the points were:

```
point 1
DAV:  53    -0.209126623485E+03    0.32016E-06   -0.23299E-06  3568   0.508E-02
   1 F= -.20912662E+03 E0= -.20912662E+03  d E =-.185657E-61  mag=    -4.0000
  in kB      -3.08870    -3.07817    -3.06112     3.90583     0.00497    -0.72229
  largest force 109.7 meV/Å
point 2
DAV:  28    -0.209126283121E+03   -0.66675E-06   -0.15393E-06  3124   0.343E-02
   1 F= -.20912628E+03 E0= -.20912628E+03  d E =-.509628E-61  mag=    -4.0000
  in kB      -3.17442    -3.25217    -3.12075     1.10728    -0.10086     1.13616
  largest force 116.5 meV/Å
point 3
DAV:  24    -0.209128075813E+03   -0.43237E-06   -0.12135E-06  2808   0.233E-02
   1 F= -.20912808E+03 E0= -.20912808E+03  d E =-.101011E-60  mag=    -4.0000
  in kB      -3.11751    -3.03986    -3.09791     2.82930     0.00697    -0.16807
  largest force 29.4 meV/Å
point 4
DAV:  13    -0.209128617453E+03   -0.42391E-06   -0.72153E-07  2696   0.125E-02
   1 F= -.20912862E+03 E0= -.20912862E+03  d E =-.573901E-61  mag=    -4.0000
  in kB      -3.14098    -3.15840    -3.09576     1.60316    -0.04969     0.36860
  largest force 43.5 meV/Å
point 5
DAV:  23    -0.209127389923E+03    0.24345E-06   -0.46993E-07  2416   0.187E-02
   1 F= -.20912739E+03 E0= -.20912739E+03  d E =-.138773E-61  mag=    -4.0000
  in kB      -3.06437    -2.61901    -2.94262     1.11225     0.16487     0.42079
  largest force 91.7 meV/Å
point 6
DAV:  19    -0.209128793651E+03   -0.92356E-06   -0.92254E-07  3080   0.177E-02
   1 F= -.20912879E+03 E0= -.20912879E+03  d E =-.215168E-61  mag=    -4.0000
  in kB      -3.13551    -3.16621    -3.13198     1.75242    -0.07914     0.20412
  largest force 23.7 meV/Å
point 7
DAV:  14    -0.209128810751E+03   -0.18132E-06   -0.36457E-07  2224   0.158E-02
   1 F= -.20912881E+03 E0= -.20912881E+03  d E =-.836211E-61  mag=    -4.0000
  in kB      -3.16288    -2.94455    -3.07115     1.63829     0.06883     0.15458
  largest force 21.1 meV/Å
point 8
DAV:  14    -0.209128878208E+03   -0.53740E-07   -0.34989E-07  2156   0.101E-02
   1 F= -.20912888E+03 E0= -.20912888E+03  d E =-.162935E-61  mag=    -4.0000
  in kB      -3.12854    -3.03420    -3.06395     1.61713     0.00372     0.12694
  largest force 7.4 meV/Å
point 9
DAV:  14    -0.209128816530E+03   -0.10230E-05   -0.17686E-06  2544   0.206E-02
   1 F= -.20912882E+03 E0= -.20912882E+03  d E =-.196764E-61  mag=    -4.0000
  in kB      -3.10760    -3.06644    -3.08241     1.64201    -0.00004     0.15454
  largest force 24.3 meV/Å
point 10
DAV:  14    -0.209128890452E+03   -0.88978E-07   -0.31664E-07  2092   0.104E-02
   1 F= -.20912889E+03 E0= -.20912889E+03  d E =-.875747E-61  mag=    -4.0000
  in kB      -3.15754    -3.03015    -3.06888     1.63416     0.03490     0.14101
  largest force 4.4 meV/Å
point 11
DAV:  14    -0.209128890947E+03   -0.13122E-07   -0.58498E-08  1888   0.343E-03
   1 F= -.20912889E+03 E0= -.20912889E+03  d E =-.892046E-61  mag=    -4.0000
  in kB      -3.14187    -3.00651    -3.05560     1.63726     0.03878     0.13659
  largest force 3.9 meV/Å
```

Less the offset, the relaxed stress is -0.014 -0.012 -0.013 0.003 0.002 0.168 GPa, and the opposite strain's -0.008 -0.022 -0.017 -0.004 -0.014 -0.164. Half their difference is -0.003 0.005 0.002 0.003 0.008 0.166 GPa. Doubled, that is -0.005 0.010 0.004 0.007 0.016 0.331 GPa, against the whole strain's -0.007 0.007 0.003 0.005 0.014 0.327. The difference has a part of 0.0018 GPa that is common to the three normal stresses, and at most 0.0045 GPa besides. The first is read as noise in the pressure, which any strain would have, and over a normal strain of 1% it is 0.18 GPa in a constant. The second holds noise as well as any curvature, and over the whole strain's smallest component, 1.5%, it is 0.30 GPa.

### The tensor

A least-squares fit of a tensor with the crystal's symmetry to all these stresses has 15 to spare. It leaves at most 0.13 GPa unexplained in a constant, and a standard deviation of 0.05 GPa. With the atoms relaxed it is, in GPa:

```
   138.7     36.4     31.0      5.0      0.4     -0.4
    36.4    106.5     34.2     -3.1      0.2      0.5
    31.0     34.2    112.6      6.5      0.4      0.2
     5.0     -3.1      6.5     18.9      0.1      0.3
     0.4      0.2      0.4      0.1     18.2      1.0
    -0.4      0.5      0.2      0.3      1.0     21.8
```

With the atoms clamped it is:

```
   164.5     52.4     47.0    -11.3     -0.1     -0.3
    52.4    156.3     51.8      9.4     -0.2     -0.5
    47.0     51.8    138.3     -0.7      0.4      0.1
   -11.3      9.4     -0.7     56.2      0.3     -0.1
    -0.1     -0.2      0.4      0.3     53.5    -10.3
    -0.3     -0.5      0.1     -0.1    -10.3     52.9
```

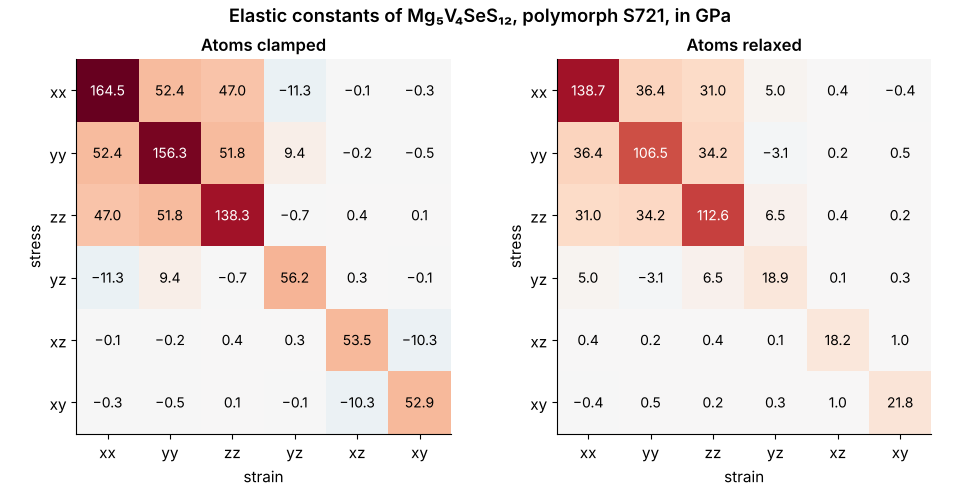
The elastic constants of polymorph S721 in GPa, with the atoms carried along by the strain (left) and after they relax (right). The atoms' own relaxation lowers the six diagonal constants by 16 to 66%.

The error bar of a constant is taken as the root of the summed squares of the fit's scatter, the change with the mesh and the change with the size of the strain, which is √(0.05² + 0.75² + 0.30²) = 0.81 GPa. A constant with an index of 1, 2 or 3 also has the noise in the pressure, which makes √(0.81² + 0.18²) = 0.82 GPa. It covers those alone, as far as the runs here test them. It leaves out the cutoff, the Fourier grids, the limit on forces, the stress left in the unstrained cell, the functional's error and the effect of temperature.

A crystal is mechanically stable if every strain costs energy, which needs all six eigenvalues to be positive in Kelvin's form, where each shear's row and column is multiplied by √2. They are 34.9, 35.9, 44.1, 76.7, 94.7 and 189.3 GPa. It is mechanically stable, since the tensor's least eigenvalue is 34.9 GPa, for a strain in the proportions ε₁ = −0.06, ε₂ = 0.13, ε₃ = −0.12, ε₄ = 1, ε₅ = 0.05, ε₆ = −0.1. This tests uniform strains only. The atoms relax within each strained cell's own size and symmetry, so an unstable vibration need not show.

### A polycrystal's moduli

The compliance is the tensor's inverse. In 1/TPa it is:

```
    8.24    -2.42    -1.41    -2.08    -0.12     0.26
   -2.42    11.26    -2.95     3.48    -0.01    -0.31
   -1.41    -2.95    10.37    -3.66    -0.13     0.00
   -2.08     3.48    -3.66    55.15    -0.17    -0.88
   -0.12    -0.01    -0.13    -0.17    55.16    -2.44
    0.26    -0.31     0.00    -0.88    -2.44    46.05
```

Voigt's bound gives every grain the same strain. With A = C₁₁ + C₂₂ + C₃₃ = 357.9, B = C₁₂ + C₁₃ + C₂₃ = 101.6 and D = C₄₄ + C₅₅ + C₆₆ = 58.9 GPa, the bulk modulus is (A + 2B)/9 = 62.3 GPa and the shear modulus (A − B + 3D)/15 = 28.9 GPa. Reuss's bound gives every grain the same stress. The same sums of the compliance are A′ = 29.87, B′ = -6.78 and D′ = 156.37 per TPa, so the bulk modulus is 1/(A′ + 2B′) = 61.3 GPa and the shear modulus 15/(4A′ − 4B′ + 3D′) = 24.4 GPa.

Hill's means of the two bounds are K = 61.8 GPa and G = 26.6 GPa. Young's modulus is then 9KG/(3K + G) = 69.8 GPa, and Poisson's ratio (3K − 2G)/(6K + 2G) = 0.312. The universal index of anisotropy comes from the ratios of the bounds, as 5 × 28.868/24.362 + 62.334/61.333 − 6 = 0.94, where an isotropic solid has 0.

Pugh's ratio K/G is 2.32. The larger it is, the more easily the crystal shears for its resistance to compression.

### How it depends on direction

Written with four indices, C_ijkl is the entry of Voigt's matrix, and S_ijkl is that of the compliance above, halved for each of its two pairs of indices that is a shear. Along a unit vector n, Young's modulus is 1/(S_ijkl n_i n_j n_k n_l), and the linear compressibility, by which a pressure shortens that direction, is S_ijkk n_i n_j. The shear modulus and Poisson's ratio also depend on a second direction at right angles, so the table has their ranges. The squares of the three sound speeds are the eigenvalues of C_ijkl n_j n_l over the density. The directions are those of the conventional cell.

| direction | Young's modulus (GPa) | linear compressibility (1/TPa) | shear modulus (GPa) | Poisson's ratio | sound speeds (km/s) |
| --- | --- | --- | --- | --- | --- |
| [1 0 0] | 121.4 | 4.40 | 17.9 to 22.0 | 0.09 to 0.37 | 2.41, 2.67, 6.71 |
| [0 1 0] | 70.1 | 5.51 | 17.9 to 33.2 | 0.17 to 0.45 | 2.44, 3.46, 5.68 |
| [0 0 1] | 86.5 | 5.31 | 18.1 to 21.1 | 0.19 to 0.35 | 2.46, 2.74, 6.01 |
| [1 1 0] | 74.5 | 4.78 | 18.2 to 35.2 | 0.14 to 0.51 | 2.44, 3.41, 6.14 |
| [1 −1 0] | 68.4 | 5.55 | 17.9 to 34.2 | 0.16 to 0.46 | 2.44, 3.50, 5.65 |
| [1 0 1] | 59.1 | 4.80 | 19.5 to 44.7 | 0.14 to 0.58 | 2.56, 3.86, 5.68 |
| [1 0 −1] | 63.3 | 5.27 | 18.2 to 34.1 | 0.16 to 0.51 | 2.47, 3.56, 5.69 |
| [0 1 1] | 55.7 | 4.68 | 23.5 to 34.2 | 0.24 to 0.50 | 3.00, 3.43, 5.50 |
| [0 1 −1] | 60.4 | 6.76 | 19.1 to 29.2 | 0.10 to 0.49 | 2.59, 3.17, 5.56 |
| [1 1 1] | 58.8 | 4.51 | 24.5 to 32.8 | 0.27 to 0.46 | 3.01, 3.53, 5.69 |
| [1 1 −1] | 50.0 | 5.84 | 24.2 to 40.8 | 0.25 to 0.45 | 2.93, 3.77, 5.39 |
| [1 −1 1] | 52.1 | 6.17 | 24.5 to 33.0 | 0.24 to 0.43 | 3.02, 3.50, 5.36 |
| [1 −1 −1] | 56.0 | 4.84 | 21.4 to 35.7 | 0.19 to 0.54 | 2.69, 3.45, 5.53 |

Over all directions, given as Cartesian unit vectors, Young's modulus runs from 47.9 GPa along (-0.56, -0.48, 0.67) to 121.5 GPa along (1.00, -0.01, 0.00), and the linear compressibility runs from 4.37 per TPa along (0.97, 0.15, 0.18) to 7.09 per TPa along (-0.03, -0.69, 0.73). The shear modulus runs from 17.5 to 46.8 GPa, and Poisson's ratio from 0.04 to 0.58.

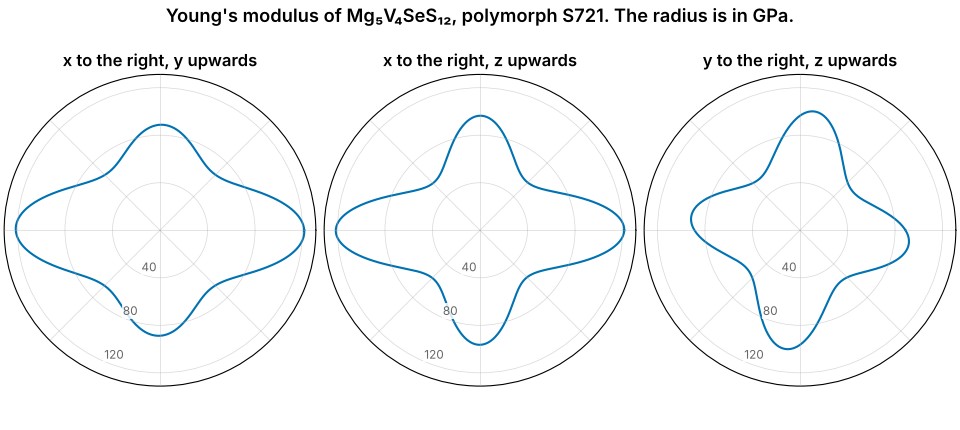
Young's modulus of polymorph S721 along each direction in the three Cartesian planes. An isotropic solid would give three equal circles. Over all directions, in these planes or not, it runs from 47.9 to 121.5 GPa.

### Sound and the Debye temperature

With the standard atomic masses, the cell's 788.98 u in 425.25 Å³ make a density ρ of 3.081 g/cm³. In a polycrystal the longitudinal speed is √((K + 4G/3)/ρ) = 5.620 km/s and the transverse √(G/ρ) = 2.939 km/s. With these as v_l and v_t, Debye's mean speed is v = [(2/v_t³ + 1/v_l³)/3]^(−1/3) = 3.288 km/s. Averaging the single crystal's own 1/v³ over directions gives 3.232 km/s instead. With 22 atoms in the cell, Debye's wave number is k_D = (6π² N/V)^(1/3) = 1.4524 per Å, and the Debye temperature is ħ k_D v/k_B = 365 K. It governs the lattice's heat capacity at low temperatures, and ignores the optical branches.

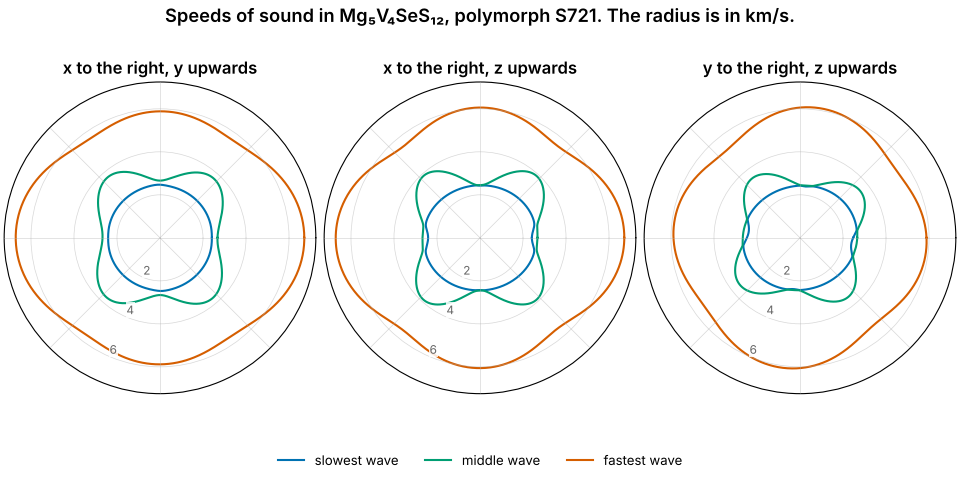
The phase speeds of the three sound waves of polymorph S721 along each direction in the three Cartesian planes. In these planes the slowest falls to 2.40 km/s, and the fastest reaches 6.71 km/s.

For error bars, the working above was repeated on 1,000 tensors. In each, every independent constant was shifted by a Gaussian draw with a standard deviation of 0.81 GPa. The noise in the pressure, 0.18 GPa, was drawn once for all the constants whose indices are both at most 3, and separately for each that has one such index. Half the range that holds the middle 68% of the results gives K = 61.8 ± 0.4 GPa, G = 26.6 ± 0.4 GPa, a Young's modulus of 69.8 ± 0.9 GPa, a Poisson's ratio of 0.312 ± 0.003, a longitudinal speed of 5.62 ± 0.02 km/s, a transverse speed of 2.94 ± 0.02 km/s and a Debye temperature of 365 ± 3 K. These leave out the uncertainty of Hill's mean itself, which the bounds put within ±0.5 GPa for K and ±2.3 GPa for G.

### Films

A film that is held to a substrate has an equal strain e in its plane and no stress on its faces. Its energy per volume is M e², where M is the plane's biaxial modulus, and its strain along the normal is proportional to e. The tensor gives these for the low-index planes:

| plane | biaxial modulus (GPa) | normal strain over e | energy at a misfit of 2% (meV/atom) |
| --- | --- | --- | --- |
| (1 0 0) | 106.1 | -0.78 | 5.1 |
| (0 1 0) | 136.8 | -0.68 | 6.6 |
| (0 0 1) | 140.0 | -0.59 | 6.8 |
| (1 1 0) | 93.7 | -0.97 | 4.5 |
| (1 0 1) | 82.6 | -1.11 | 4.0 |
| (1 0 −1) | 85.9 | -1.01 | 4.1 |
| (1 −1 0) | 104.7 | -0.89 | 5.1 |
| (0 1 1) | 99.1 | -0.96 | 4.8 |
| (0 1 −1) | 116.5 | -0.94 | 5.6 |
| (1 1 1) | 91.0 | -0.92 | 4.4 |
| (1 1 −1) | 81.5 | -1.16 | 3.9 |
| (1 −1 1) | 93.4 | -1.07 | 4.5 |
| (1 −1 −1) | 89.3 | -1.01 | 4.3 |

### How far to trust it

These are the constants of a perfect crystal at 0 K without vibrations. Warming usually softens a crystal, and pores soften a polycrystal much more. No error bar here covers the functional's own error. The cell has no centre of inversion, so a strain may polarise it. These constants are at zero electric field, and the sound speeds leave out the stiffening that such a polarisation would bring.

## Ideal strength of Mg5V4SeS12, polymorph S721

The ideal strength is the highest stress that a perfect crystal bears before it gives way. A real one fails at its flaws far sooner, but the ideal strength sets the limit, and shows which bonds go first and whether shear or tension is the easier way to fail.

The settings and the unstrained structure are those of the elastic constants: VASP with plane waves up to 600 eV and r²SCAN+rVV10 with a Hubbard U of 4.6 eV on V's d shell (fitted to HSE06's gap), in a cell of 22 atoms with a 3×3×2 k-mesh. There is no spin–orbit coupling. The spins are in the lowest collinear order that fits this cell. A larger cell may hold a lower one. A load is applied in steps, each to the last one's relaxed cell. One strain is imposed, and the other five and the atoms relax until those stresses match the unstrained cell's, to forces under 10 meV/Å, or 20 after eight points. A relaxation starts from a guess in the open learned potential PET-OMat, where that stays near the start. That guess could break a bond too soon, so where the stress falls by over 3% straight after its highest, the step is done again without it. A load ends once its stress has fallen by about 2% from its highest, or after twelve steps, or at a step that doesn't settle. So only the first peak is found, which may be a slip or a change of structure rather than a fracture. The first pull is across the most widely spaced planes. The shear slides the most widely spaced planes along their shortest repeat, in one sense only. The cell keeps whatever symmetry the load leaves it, so a weaker way of failing that breaks that symmetry, or needs a larger cell, would be missed. The numbers of k-points and of points in the Fourier grids stay as they were, so along a stretch the k-mesh gets finer and the grids coarser.

For each point the listings have VASP's last cycle, its energy in eV and its stress, and then the largest force. The stress is in kbar, in the order xx, yy, zz, xy, yz, zx, and is positive in compression. In the tables it is multiplied by −0.1 and resolved on the load. It is the true stress, and the strain is the engineering one. Normal stresses first have the finite basis's offset taken off, which is 0.323 GPa, with tension positive, times the unstrained volume over the cell's own. The unstrained cell keeps a stress of -0.010 -0.016 -0.012 -0.002 -0.005 0.005 GPa, with tension positive and in the order xx, yy, zz, yz, xz, xy. Indices are the conventional cell's, and Cartesian directions refer to the frame that has x along a. The unstrained cell's last point was:

```
DAV:  14    -0.209130533822E+03   -0.10476E-07   -0.43456E-08  1864   0.373E-03
   1 F= -.20913053E+03 E0= -.20913053E+03  d E =-.727482E-63  mag=    -4.0000
  in kB      -3.12496    -3.06206    -3.10795    -0.04685     0.01963     0.04720
```

Gaps are followed on the k-mesh alone, whose points are in the calculated cell's reciprocal vectors, so the true one may be smaller.

The levels, in eV, are:

```
on the mesh  k = -0.3333 0.3333 0.5000  spin 1  highest filled 4.4999  lowest empty 6.3263
on the mesh  k = 0.3333 0.3333 0.0000  spin 2  highest filled 4.3695  lowest empty 5.9169
```

The gap is 5.9169 − 4.4999 = 1.4170 eV.

### The pull across (0 0 1)

In Cartesian axes the pull is along (0.00, -0.01, 1.00). Each step adds a strain of 3% to the last cell.

Step 1:

```
point 1
DAV: 120    -0.208721183438E+03    0.32251E-05   -0.27057E-05  3836   0.383E-02
   1 F= -.20872118E+03 E0= -.20872118E+03  d E =-.112748E-32  mag=    -3.9997
  in kB       2.35929    -2.17965   -29.69505    -0.47093    -3.79173    -0.28244
  largest force 1598.1 meV/Å
point 2
DAV:  43    -0.208963354064E+03   -0.10425E-06   -0.94339E-07  2632   0.320E-02
   1 F= -.20896335E+03 E0= -.20896335E+03  d E =-.124514E-18  mag=    -4.0000
  in kB      -2.50817    -1.30367   -32.00255     0.44069    -1.75976    -0.22464
  largest force 346.0 meV/Å
point 3
DAV:  35    -0.209006592713E+03   -0.69204E-06   -0.38887E-06  3624   0.439E-02
   1 F= -.20900659E+03 E0= -.20900659E+03  d E =-.575462E-32  mag=    -4.0000
  in kB      -2.89071    -4.61385   -31.20751     0.07606     1.56059    -0.32090
  largest force 154.8 meV/Å
point 4
DAV:  24    -0.209011193335E+03   -0.52132E-06   -0.10489E-06  3208   0.146E-02
   1 F= -.20901119E+03 E0= -.20901119E+03  d E =-.116048E-22  mag=    -4.0000
  in kB      -3.18966    -3.50714   -31.98110     0.08551     0.75080    -0.17321
  largest force 112.9 meV/Å
point 5
DAV:  23    -0.209016692238E+03   -0.28476E-06   -0.70059E-07  2248   0.135E-02
   1 F= -.20901669E+03 E0= -.20901669E+03  d E =-.777496E-35  mag=    -4.0000
  in kB      -3.15929    -2.61657   -31.04039    -0.14846    -0.20950     0.35503
  largest force 44.5 meV/Å
point 6
DAV:  13    -0.209017413519E+03    0.23533E-06   -0.16013E-06  2848   0.218E-02
   1 F= -.20901741E+03 E0= -.20901741E+03  d E =-.417527E-32  mag=    -4.0000
  in kB      -2.86856    -2.77152   -31.28301     0.04156     0.55088    -0.05749
  largest force 31.2 meV/Å
point 7
DAV:   9    -0.209017685397E+03   -0.30974E-06   -0.20101E-06  3416   0.212E-02
   1 F= -.20901769E+03 E0= -.20901769E+03  d E =-.106866E-34  mag=    -4.0000
  in kB      -3.04329    -3.20353   -31.40167    -0.02341     0.23447     0.07734
  largest force 15.9 meV/Å
point 8
DAV:   8    -0.209017661661E+03   -0.28676E-06   -0.21989E-06  3232   0.223E-02
   1 F= -.20901766E+03 E0= -.20901766E+03  d E =-.141070E-33  mag=    -4.0000
  in kB      -3.08944    -3.03062   -31.28396    -0.10230     0.34726     0.14603
  largest force 11.3 meV/Å
point 9
DAV:   8    -0.209017700860E+03   -0.62643E-06   -0.12201E-06  3008   0.212E-02
   1 F= -.20901770E+03 E0= -.20901770E+03  d E =-.199330E-33  mag=    -4.0000
  in kB      -3.06392    -2.89084   -31.33219    -0.01274     0.31086     0.09574
  largest force 7.8 meV/Å
```

The last point's cell, positions and forces are:

```
  volume of cell :      432.90
      direct lattice vectors                 reciprocal lattice vectors
     7.106216148  0.014377407  0.002073596     0.140879340 -0.077148414 -0.004748352
     3.532918263  6.450528119  0.014147553    -0.000301695  0.155285110 -0.042771151
     1.747658590  2.609103346  9.460293468    -0.000030428 -0.000215314  0.105769970

 POSITION                                       TOTAL-FORCE (eV/Angst)
 -----------------------------------------------------------------------------------
      8.79878      3.53438      9.43530         0.000106      0.000138     -0.000909
      5.24817      3.26065      9.27090        -0.000501     -0.000205     -0.001133
      3.48145      4.92296      2.61688        -0.000022     -0.000404      0.000626
      8.83201      5.97239      6.05628        -0.000412     -0.001620      0.000999
      7.03772      5.03912      2.72803        -0.000260      0.000385      0.000266
      8.83556      3.94237      4.36902        -0.000566      0.001121     -0.001291
      3.50032      4.62263      7.53597         0.000036     -0.001374     -0.001103
      7.06773      2.81605      1.55166         0.002196     -0.000014      0.001583
      8.82037      6.19557      1.35661        -0.000341     -0.000346     -0.000143
      7.04273      4.62504      7.51968        -0.000320     -0.000466      0.000282
     10.56417      7.21580      4.35524        -0.001593     -0.004725     -0.000200
      8.80091      8.15874      7.24310        -0.000981      0.000693     -0.001704
      5.25773      3.86975      4.36312        -0.000336     -0.001054     -0.002554
      3.47905      2.68850      1.48618         0.000346     -0.001050      0.000892
      7.05865      7.19836      4.35688        -0.002212     -0.001570     -0.001543
      5.24976      6.18830      1.37661         0.000602      0.000028      0.000292
      1.71273      2.31755      7.25721        -0.000252      0.000389     -0.000491
      1.72679      1.74967      2.88689         0.002782     -0.000647     -0.006978
      6.97356      2.79536      5.80077        -0.001824      0.006718      0.003630
      5.27099      1.77741      2.86092         0.002719     -0.000713      0.005962
      3.56738      2.79333      5.81970         0.000492      0.004277      0.003693
      5.27081      6.04264      7.41604         0.000340      0.000438     -0.000175
 -----------------------------------------------------------------------------------
    total drift:                                0.001414      0.001236      0.000186
```

The levels, in eV, are:

```
on the mesh  k = -0.3333 0.3333 0.5000  spin 1  highest filled 4.3478  lowest empty 6.1753
on the mesh  k = 0.3333 0.3333 0.0000  spin 2  highest filled 4.1659  lowest empty 5.7452
```

The gap is 5.7452 − 4.3478 = 1.3974 eV.

Step 2:

```
point 1
DAV:  74    -0.208326748585E+03   -0.99045E-06   -0.19434E-06  3404   0.347E-02
   1 F= -.20832675E+03 E0= -.20832675E+03  d E =-.301130E-36  mag=    -4.0000
  in kB       3.46520    -1.44638   -58.07579    -0.01520    -5.46754    -0.94457
  largest force 1549.2 meV/Å
point 2
DAV:  44    -0.208531411350E+03   -0.59546E-06   -0.21294E-06  2964   0.371E-02
   1 F= -.20853141E+03 E0= -.20853141E+03  d E =-.156332E-29  mag=    -4.0000
  in kB      -0.52158    -2.60661   -60.23749     0.17478    -2.22235    -0.17420
  largest force 274.3 meV/Å
point 3
DAV:  45    -0.208570180880E+03    0.21571E-06   -0.49046E-07  2268   0.134E-02
   1 F= -.20857018E+03 E0= -.20857018E+03  d E =-.399977E-39  mag=    -4.0000
  in kB      -3.40624    -3.50977   -59.44695     0.24967     2.93573    -0.37251
  largest force 220.8 meV/Å
point 4
DAV:  37    -0.208578566496E+03   -0.32269E-07   -0.40460E-06  4112   0.210E-02
   1 F= -.20857857E+03 E0= -.20857857E+03  d E =-.124499E-38  mag=    -4.0000
  in kB      -3.53055    -3.62008   -59.96441    -0.06929     0.24048     0.16719
  largest force 153.1 meV/Å
point 5
DAV:  42    -0.208581710981E+03    0.10777E-05   -0.19250E-06  3292   0.508E-02
   1 F= -.20858171E+03 E0= -.20858171E+03  d E =-.557692E-40  mag=    -4.0000
  in kB      -2.86769    -2.51814   -59.38334     0.07076     0.38991     0.09692
  largest force 39.2 meV/Å
point 6
DAV:  13    -0.208582357485E+03   -0.81501E-06   -0.14821E-06  2928   0.151E-02
   1 F= -.20858236E+03 E0= -.20858236E+03  d E =-.448435E-37  mag=    -4.0000
  in kB      -2.92252    -2.84827   -59.48705    -0.02041     0.51854     0.08722
  largest force 25.4 meV/Å
point 7
DAV:  23    -0.208582264893E+03   -0.85087E-06   -0.42468E-06  4264   0.162E-02
   1 F= -.20858226E+03 E0= -.20858226E+03  d E =-.504999E-41  mag=    -4.0000
  in kB      -2.90840    -3.10654   -59.66689    -0.01182     0.61575     0.08345
  largest force 27.2 meV/Å
point 8
DAV:  18    -0.208582660422E+03    0.98234E-06   -0.42296E-07  2328   0.111E-02
   1 F= -.20858266E+03 E0= -.20858266E+03  d E =-.147830E-39  mag=    -4.0000
  in kB      -3.01863    -2.91163   -59.46478     0.00522     0.66215     0.12268
  largest force 11.0 meV/Å
point 9
DAV:  23    -0.208582653950E+03   -0.34948E-07   -0.56256E-07  2920   0.122E-02
   1 F= -.20858265E+03 E0= -.20858265E+03  d E =-.289144E-40  mag=    -4.0000
  in kB      -2.92295    -2.96927   -59.52418    -0.05897     0.50989     0.26748
  largest force 9.6 meV/Å
```

The last point's cell, positions and forces are:

```
  volume of cell :      442.12
      direct lattice vectors                 reciprocal lattice vectors
     7.110536838  0.022490264 -0.016779263     0.140871716 -0.078039756 -0.004863749
     3.542402620  6.397394188 -0.046619051    -0.000589538  0.156346651 -0.040267285
     1.725552651  2.509219492  9.717337224     0.000240420  0.000615321  0.102707269

 POSITION                                       TOTAL-FORCE (eV/Angst)
 -----------------------------------------------------------------------------------
      8.77469      3.44132      9.66052        -0.001661     -0.001528      0.000958
      5.19468      3.17204      9.53047        -0.001854     -0.000923      0.001988
      3.48624      4.89319      2.66819         0.000422     -0.000999     -0.000109
      8.82246      5.88858      6.12975         0.001360      0.000208     -0.000883
      7.03138      4.98832      2.74616        -0.000295     -0.000030     -0.000402
      8.82985      3.87434      4.47271        -0.000401     -0.000745     -0.000042
      3.49132      4.52343      7.71346         0.001575      0.001052     -0.003679
      7.07597      2.77526      1.59942        -0.003433     -0.002406      0.000933
      8.81901      6.15060      1.33390         0.000331      0.002175     -0.000647
      7.05863      4.53936      7.68195         0.001975      0.001098     -0.003779
     10.57650      7.10220      4.36281         0.000854      0.001984      0.001261
      8.81877      8.06754      7.32360         0.001266      0.000148      0.001307
      5.25386      3.76336      4.44430         0.004001      0.004466      0.006198
      3.45608      2.66372      1.55129         0.000322      0.001901     -0.002618
      7.04772      7.08700      4.38458         0.000426      0.003620      0.003047
      5.24732      6.11479      1.34493        -0.000666     -0.001199     -0.000983
      1.71515      2.25022      7.42800         0.001786     -0.001183     -0.000661
      1.71854      1.70917      2.95172        -0.000301      0.000147      0.003684
      6.98802      2.73399      5.93345        -0.002912     -0.001015     -0.005656
      5.26490      1.72147      2.94186        -0.001993     -0.003390      0.000215
      3.55227      2.72765      5.95711        -0.001220     -0.002592     -0.009166
      5.26926      5.93195      7.58045         0.000417     -0.000788      0.009036
 -----------------------------------------------------------------------------------
    total drift:                               -0.001464      0.000700      0.001481
```

The levels, in eV, are:

```
on the mesh  k = -0.3333 0.3333 0.5000  spin 2  highest filled 4.2578  lowest empty 5.5174
on the mesh  k = 0.3333 0.3333 0.0000  spin 2  highest filled 3.9636  lowest empty 5.4942
```

The gap is 5.4942 − 4.2578 = 1.2364 eV.

Step 3:

```
point 1
DAV:  71    -0.208043434779E+03    0.19158E-07   -0.67402E-07  3056   0.134E-02
   1 F= -.20804343E+03 E0= -.20804343E+03  d E =-.222396E-39  mag=    -4.0001
  in kB     -16.87485   -12.61031   -94.80454    -0.36805     3.97528     0.41796
  largest force 359.9 meV/Å
point 2
DAV:  48    -0.207987443580E+03   -0.10633E-05   -0.28322E-06  3880   0.166E-02
   1 F= -.20798744E+03 E0= -.20798744E+03  d E =-.823502E-18  mag=    -4.0000
  in kB       2.89443     1.56478   -80.65576     0.12766    -2.07412    -1.86601
  largest force 832.4 meV/Å
point 3
DAV:  47    -0.208102124671E+03   -0.48686E-06   -0.10759E-05  4864   0.333E-02
   1 F= -.20810212E+03 E0= -.20810212E+03  d E =-.774238E-47  mag=    -4.0000
  in kB      -6.01016    -4.28735   -86.11549    -0.06859     1.06958     0.16627
  largest force 181.7 meV/Å
point 4
DAV:  43    -0.208109165781E+03    0.17273E-06   -0.45943E-06  4028   0.253E-02
   1 F= -.20810917E+03 E0= -.20810917E+03  d E =-.148301E-35  mag=    -4.0000
  in kB      -0.66996    -1.24530   -82.21768    -0.12878    -1.05400    -0.48655
  largest force 192.9 meV/Å
point 5
DAV:  37    -0.208112212519E+03   -0.10941E-05   -0.77648E-06  3980   0.347E-02
   1 F= -.20811221E+03 E0= -.20811221E+03  d E =-.312289E-43  mag=    -4.0000
  in kB      -2.15126    -2.31020   -81.20324     0.05907     0.75416     0.41699
  largest force 192.2 meV/Å
point 6
DAV:  38    -0.208109451759E+03   -0.59547E-06   -0.22520E-06  3232   0.158E-02
   1 F= -.20810945E+03 E0= -.20810945E+03  d E =-.673566E-51  mag=    -4.0000
  in kB      -4.72363    -4.13940   -81.65977     0.24016     2.46147    -0.66845
  largest force 380.4 meV/Å
point 7
DAV:  28    -0.208119629127E+03   -0.15872E-06   -0.61605E-07  2608   0.148E-02
   1 F= -.20811963E+03 E0= -.20811963E+03  d E =-.309927E-46  mag=    -4.0000
  in kB      -2.47025    -2.41843   -81.76804     0.12545     0.72841     0.28728
  largest force 74.6 meV/Å
point 8
DAV:  24    -0.208121771080E+03   -0.54350E-06   -0.25982E-06  3432   0.147E-02
   1 F= -.20812177E+03 E0= -.20812177E+03  d E =-.479847E-49  mag=    -4.0000
  in kB      -2.83358    -2.82697   -82.13630    -0.03128     0.73004    -0.11233
  largest force 123.8 meV/Å
point 9
DAV:  13    -0.208125340088E+03   -0.54130E-06   -0.23074E-06  3568   0.185E-02
   1 F= -.20812534E+03 E0= -.20812534E+03  d E =-.306676E-50  mag=    -4.0000
  in kB      -3.27717    -3.07633   -81.50135     0.02736     1.17700    -0.10339
  largest force 90.1 meV/Å
point 10
DAV:  26    -0.208128445406E+03   -0.10710E-05   -0.26504E-06  3360   0.216E-02
   1 F= -.20812845E+03 E0= -.20812845E+03  d E =-.175843E-41  mag=    -4.0000
  in kB      -3.17248    -3.02837   -80.62919     0.08260     0.98751     0.50044
  largest force 102.2 meV/Å
point 11
DAV:  30    -0.208128494565E+03    0.14706E-06   -0.93176E-07  2464   0.342E-02
   1 F= -.20812849E+03 E0= -.20812849E+03  d E =-.226449E-51  mag=    -4.0000
  in kB      -2.59124    -2.42196   -78.25932    -0.36476     1.53024     0.81675
  largest force 145.5 meV/Å
point 12
DAV:  18    -0.208131335693E+03   -0.58454E-06   -0.90576E-06  4240   0.230E-02
   1 F= -.20813134E+03 E0= -.20813134E+03  d E =-.538166E-43  mag=    -4.0000
  in kB      -2.90973    -2.71502   -80.24671     0.04398     1.06837     0.73309
  largest force 44.1 meV/Å
point 13
DAV:  16    -0.208132571669E+03   -0.10644E-05   -0.50056E-06  3696   0.173E-02
   1 F= -.20813257E+03 E0= -.20813257E+03  d E =-.320862E-47  mag=    -4.0000
  in kB      -2.57503    -2.80548   -79.44406    -0.23847     1.01212     1.20639
  largest force 53.0 meV/Å
point 14
DAV:  22    -0.208131189333E+03    0.66258E-06   -0.82011E-07  2680   0.207E-02
   1 F= -.20813119E+03 E0= -.20813119E+03  d E =-.664955E-39  mag=    -4.0000
  in kB      -3.48422    -2.99486   -78.89904    -0.13670     1.01120     0.98355
  largest force 67.3 meV/Å
point 15
DAV:  13    -0.208133400140E+03   -0.98420E-06   -0.26528E-06  3264   0.210E-02
   1 F= -.20813340E+03 E0= -.20813340E+03  d E =-.231431E-44  mag=    -4.0000
  in kB      -2.96017    -2.83738   -79.58763    -0.01117     1.09503     0.98668
  largest force 17.9 meV/Å
```

The last point's cell, positions and forces are:

```
  volume of cell :      451.74
      direct lattice vectors                 reciprocal lattice vectors
     7.088481903  0.048973513 -0.191087637     0.141562631 -0.078898840 -0.002092270
     3.556113785  6.385826721 -0.201455614    -0.002093090  0.156578897 -0.037514791
     1.485081592  2.401023917  9.938513843     0.002679395  0.001656898  0.099818005

 POSITION                                       TOTAL-FORCE (eV/Angst)
 -----------------------------------------------------------------------------------
      8.31063      3.25183      9.71726        -0.002039      0.003416     -0.004809
      4.74493      2.98945      9.72118        -0.007665      0.002534     -0.008168
      3.37663      4.87506      2.65908         0.000741     -0.000055      0.001867
      8.71047      5.79433      6.10658        -0.000591      0.003223      0.000164
      6.92567      4.96255      2.61272        -0.002182     -0.002310      0.001464
      8.71339      3.86604      4.36206        -0.001354      0.000291     -0.004613
      3.47756      4.44924      7.80898         0.000147     -0.003424      0.015535
      6.89219      2.73323      1.47381        -0.001503     -0.002607      0.000522
      8.66760      6.09994      1.07791         0.001738      0.000431      0.003289
      7.02139      4.49808      7.63935         0.005266     -0.001512     -0.001415
     10.48626      7.09437      4.10380         0.002207      0.000187     -0.002121
      8.76907      8.01020      7.18067        -0.004006     -0.001087      0.003152
      5.15072      3.75992      4.44142         0.000383     -0.001285      0.001582
      3.31180      2.63795      1.53169         0.006838     -0.003250     -0.002917
      6.98332      7.06972      4.20692        -0.002723      0.003371     -0.000480
      5.10483      6.06693      1.21270         0.000697      0.000659      0.001268
      1.67239      2.22656      7.52588        -0.001463      0.002998      0.001954
      1.60049      1.67608      2.98876        -0.007578     -0.003721      0.005036
      6.89613      2.70276      5.87749         0.001915      0.004307     -0.001407
      5.13632      1.71874      2.87334        -0.002041      0.006219      0.002885
      3.48793      2.70025      5.99566         0.006791     -0.009428     -0.013664
      5.22740      5.87034      7.62865         0.006422      0.001042      0.000878
 -----------------------------------------------------------------------------------
    total drift:                               -0.001136      0.001132      0.000040
```

The levels, in eV, are:

```
on the mesh  k = -0.3333 0.3333 0.5000  spin 2  highest filled 4.1564  lowest empty 5.3885
on the mesh  k = 0.3333 0.0000 0.5000  spin 2  highest filled 3.7890  lowest empty 5.3847
```

The gap is 5.3847 − 4.1564 = 1.2283 eV.

Step 4:

```
point 1
DAV:  81    -0.207333220933E+03    0.58688E-05   -0.38495E-06  2928   0.299E-02
   1 F= -.20733322E+03 E0= -.20733322E+03  d E =-.118787E-36  mag=    -4.0003
  in kB     -12.03436   -12.87914  -113.81105    -0.00398     1.68828     0.04554
  largest force 338.4 meV/Å
point 2
DAV:  29    -0.207395029338E+03   -0.10487E-05   -0.24435E-06  3808   0.334E-02
   1 F= -.20739503E+03 E0= -.20739503E+03  d E =-.717566E-11  mag=    -4.0000
  in kB      -2.56209    -0.61042   -90.41827     0.58028     2.37350     0.17794
  largest force 525.0 meV/Å
point 3
DAV:  32    -0.207351343747E+03   -0.95352E-06   -0.70579E-06  4400   0.270E-02
   1 F= -.20735134E+03 E0= -.20735134E+03  d E =-.414506E-21  mag=    -4.0000
  in kB       5.42749     4.91002   -83.31809     0.49260    -0.45668    -1.86339
  largest force 739.6 meV/Å
point 4
DAV:  40    -0.207419265059E+03   -0.29601E-06   -0.64077E-06  4016   0.554E-02
   1 F= -.20741927E+03 E0= -.20741927E+03  d E =-.662415E-63  mag=    -4.0000
  in kB      -3.49431    -2.08497   -92.32869     0.43659     1.82924     0.44026
  largest force 129.2 meV/Å
point 5
DAV:  29    -0.207433951679E+03    0.76305E-06   -0.59679E-07  2856   0.183E-02
   1 F= -.20743395E+03 E0= -.20743395E+03  d E =-.130821E-16  mag=    -4.0000
  in kB      -2.97243    -2.78974   -89.37816     0.11577     0.96429     0.14793
  largest force 106.2 meV/Å
point 6
DAV:  28    -0.207444190306E+03   -0.67080E-06   -0.62574E-07  2696   0.200E-02
   1 F= -.20744419E+03 E0= -.20744419E+03  d E =-.138426E-26  mag=    -4.0000
  in kB      -1.12753    -1.28293   -80.72145    -0.08134     0.37227     0.27045
  largest force 148.2 meV/Å
point 7
DAV:  27    -0.207459134363E+03    0.10354E-05   -0.76572E-07  2704   0.332E-02
   1 F= -.20745913E+03 E0= -.20745913E+03  d E =-.137250E-38  mag=    -4.0000
  in kB      -0.28264     0.19950   -71.77185    -0.65753     2.03382     0.78618
  largest force 218.5 meV/Å
point 8
DAV:  30    -0.207484951768E+03   -0.98835E-06   -0.25208E-06  3072   0.235E-02
   1 F= -.20748495E+03 E0= -.20748495E+03  d E =-.870836E-38  mag=    -4.0000
  in kB      -2.12625    -1.21074   -66.35733    -1.17433     1.83782     1.23356
  largest force 225.3 meV/Å
point 9
DAV:  30    -0.207532445650E+03   -0.15360E-07   -0.62197E-06  4048   0.529E-02
   1 F= -.20753245E+03 E0= -.20753245E+03  d E =-.127576E-44  mag=    -4.0000
  in kB      -4.65503    -3.17851   -61.95479    -0.79274     3.46591     1.25804
  largest force 225.4 meV/Å
point 10
DAV:  25    -0.207584993419E+03   -0.46884E-06   -0.14344E-06  3544   0.373E-02
   1 F= -.20758499E+03 E0= -.20758499E+03  d E =-.959959E-38  mag=    -4.0000
  in kB      -6.75999    -7.48685   -61.24902     0.08497     2.29143     0.31352
  largest force 292.8 meV/Å
point 11
DAV:  33    -0.207656053024E+03   -0.80817E-06   -0.14682E-06  2672   0.184E-02
   1 F= -.20765605E+03 E0= -.20765605E+03  d E =-.617811E-21  mag=    -4.0000
  in kB      -4.59131    -4.51855   -56.42754    -0.22104     1.48376    -0.44907
  largest force 259.5 meV/Å
point 12
DAV:  31    -0.207727072641E+03   -0.98023E-06   -0.34500E-06  3752   0.158E-02
   1 F= -.20772707E+03 E0= -.20772707E+03  d E =-.323359E-32  mag=    -4.0000
  in kB       2.08968     0.11092   -50.84582    -0.65808    -0.68545     1.29510
  largest force 354.9 meV/Å
point 13
DAV:  27    -0.207798087070E+03   -0.78496E-06   -0.56298E-07  2608   0.312E-02
   1 F= -.20779809E+03 E0= -.20779809E+03  d E =-.345925E-11  mag=    -4.0000
  in kB      -1.85820    -1.28425   -48.69806     0.90903    -0.82485     0.62132
  largest force 410.0 meV/Å
point 14
DAV:  27    -0.207842022259E+03   -0.10953E-05   -0.24256E-06  3560   0.289E-02
   1 F= -.20784202E+03 E0= -.20784202E+03  d E =-.268333E-30  mag=    -4.0000
  in kB      -4.82959    -3.60500   -48.72293    -0.63987     0.45930     0.95892
  largest force 272.1 meV/Å
point 15
DAV:  33    -0.207844427353E+03   -0.12406E-08   -0.19996E-06  2856   0.346E-02
   1 F= -.20784443E+03 E0= -.20784443E+03  d E =-.576024E-24  mag=    -4.0000
  in kB      -6.41398    -4.57850   -46.05861     0.37841    -1.15123     2.24731
  largest force 463.0 meV/Å
point 16
DAV:  27    -0.207860557902E+03   -0.10709E-05   -0.33248E-06  3712   0.204E-02
   1 F= -.20786056E+03 E0= -.20786056E+03  d E =-.174836E-17  mag=    -4.0000
  in kB      -2.42725    -2.77698   -46.22063     0.94167    -3.57983     3.95872
  largest force 462.2 meV/Å
point 17
DAV:  26    -0.207873206068E+03   -0.83115E-06   -0.48379E-06  4064   0.366E-02
   1 F= -.20787321E+03 E0= -.20787321E+03  d E =-.194080E-20  mag=    -4.0000
  in kB      -0.81353    -1.35617   -51.44060    -1.27031    -0.46937     0.19134
  largest force 421.3 meV/Å
point 18
DAV:  27    -0.207873060210E+03   -0.10041E-05   -0.16230E-06  3568   0.180E-02
   1 F= -.20787306E+03 E0= -.20787306E+03  d E =-.110764E-35  mag=    -4.0000
  in kB      -4.76156    -3.44131   -45.33602    -0.04325    -0.95175     0.94807
  largest force 440.2 meV/Å
point 19
DAV:  25    -0.207873206209E+03   -0.47973E-06   -0.29433E-06  3856   0.424E-02
   1 F= -.20787321E+03 E0= -.20787321E+03  d E =-.312541E-20  mag=    -4.0000
  in kB      -0.80487    -1.34122   -51.45347    -1.25956    -0.47994     0.20724
  largest force 421.3 meV/Å
```

The last point's cell, positions and forces are:

```
  volume of cell :      458.36
      direct lattice vectors                 reciprocal lattice vectors
     7.066466721  0.038076727 -0.888398209     0.144279611 -0.080011870  0.018573288
     3.560132541  6.410427148 -0.040072355    -0.007144136  0.159651005 -0.049983003
     0.473940531  3.244664290 10.296060472     0.012421398 -0.006282482  0.098532593

 POSITION                                       TOTAL-FORCE (eV/Angst)
 -----------------------------------------------------------------------------------
      6.00519      1.38029     -0.45853         0.027798     -0.005236     -0.279649
      2.47738      1.19503     -0.05713        -0.032207      0.041689     -0.122391
      2.84079      5.28892      2.94597        -0.042778     -0.034793      0.122116
      8.47112      6.14108      5.71680         0.004064     -0.096866     -0.173807
      6.33449      5.33805      2.56001         0.066001     -0.036276      0.037184
      8.30163      4.17697      3.89239        -0.018107      0.050147     -0.061200
      3.28494      4.72605      7.75987         0.056484     -0.052167     -0.018301
      6.21511      3.23645      1.14317        -0.050820      0.080088      0.031224
      7.98077      6.57348      0.94523        -0.006185      0.025103      0.032062
      6.91628      4.71746      7.31492         0.047117     -0.100094      0.139406
     10.07978      7.45642      3.75450        -0.112677     -0.040378      0.017779
      8.62954      8.20479      6.95203        -0.066381     -0.021777      0.127934
      4.75391      4.06890      4.30512        -0.053823      0.028684     -0.102974
      2.62923      3.17572      1.54149         0.006183     -0.060987     -0.003021
      6.56845      7.41738      4.17702        -0.003980      0.009832      0.092066
      4.42475      6.56455      1.42215        -0.055591      0.058637      0.083826
      5.11242      8.87347      7.63304         0.186128     -0.088160     -0.275267
      1.04943      2.10978      3.12066         0.031062     -0.076409     -0.077688
      6.62193      2.91757      5.55361         0.277972      0.037902     -0.108619
      4.57577      2.13710      2.63550         0.104705     -0.050497     -0.008251
      3.21218      2.90891      5.95853        -0.245651      0.026032      0.283107
      5.11049      6.09375      7.54900        -0.119314      0.305526      0.264463
 -----------------------------------------------------------------------------------
    total drift:                               -0.000847     -0.001701     -0.001814
```

The levels, in eV, are:

```
on the mesh  k = -0.3333 0.3333 0.0000  spin 2  highest filled 4.2486  lowest empty 5.2960
on the mesh  k = 0.0000 0.0000 0.5000  spin 1  highest filled 3.3001  lowest empty 5.2429
```

The gap is 5.2429 − 4.2486 = 0.9943 eV.

The table follows the longest of each kind of bond that the unstrained crystal has, which are the contacts within 1.2 times an atom's nearest distance and under 1 Å longer than the sum of the covalent radii, or else under 1.1 times that sum, counting only a cation's distances to anions. Together, the steps are:

| strain (%) | stress (GPa) | energy (meV/atom) | volume (Å³/atom) | space group | gap on the mesh (eV) | cell's moment (μB) | largest atom's moment (μB) | longest Mg–S (Å) | longest V–S (Å) |
| --- | --- | --- | --- | --- | --- | --- | --- | --- | --- |
| 0.00 | -0.012 | 0.00 | 19.329 | P1 | 1.417 | 4.00 | 1.84 | 2.915 | 2.623 |
| 3.00 | 2.817 | 5.13 | 19.677 | P1 | 1.397 | 4.00 | 1.84 | 2.865 | 2.634 |
| 6.09 | 5.643 | 24.90 | 20.096 | P1 | 1.236 | 4.00 | 1.84 | 2.960 | 2.637 |
| 9.30 | 7.656 | 45.32 | 20.534 | P1 | 1.228 | 4.00 | 1.85 | 3.434 | 2.652 |
| 12.67 | 4.845 | 57.15 | 20.835 | P1 | 0.994 | 4.00 | 1.85 | 4.934 | 2.677 |

At step 4 the atoms were still moving when the relaxation stopped, with a force of 421 meV/Å, so that row is no relaxed state. In the relaxed steps the other five stresses stay within 0.088 GPa of the unstrained cell's. The first step's rise in stress over its strain is 94.3 GPa, where the elastic tensor, calculated separately, gives 95.9 for a very small one. The work of a step is the mean of stress times volume at its two ends, times its logarithmic strain, summed over the components. Up to step 3 that comes to 45.9 meV per atom, against a rise in energy of 45.3.

The stress was at its highest in the last relaxed step, and the next step did not settle, so that stress, 7.66 GPa at a strain of 9.3%, is only a lower bound on this path's strength.

### The pull along [0 1 0]

In Cartesian axes the pull is along (0.48, 0.88, 0.01). Each step adds a strain of 3% to the last cell. Step 3, where the stress falls, started without a guess.

Step 1:

```
point 1
DAV:  60    -0.208405480201E+03    0.14689E-06   -0.10250E-05  4848   0.308E-02
   1 F= -.20840548E+03 E0= -.20840548E+03  d E =-.351789E-51  mag=    -4.0000
  in kB      -6.31044   -12.39235    -2.47299    -5.88335     1.17785    -2.21171
  largest force 1922.0 meV/Å
point 2
DAV:  33    -0.208849523462E+03   -0.48767E-06   -0.25954E-06  2744   0.241E-02
   1 F= -.20884952E+03 E0= -.20884952E+03  d E =-.141075E-41  mag=    -4.0000
  in kB      -5.73188   -14.11315    -3.97647    -7.13827    -0.69010    -1.11357
  largest force 389.0 meV/Å
point 3
DAV:  54    -0.209031711451E+03    0.22758E-06   -0.28957E-06  2856   0.259E-02
   1 F= -.20903171E+03 E0= -.20903171E+03  d E =-.421818E-12  mag=    -4.0000
  in kB      -6.70975   -19.85622    -5.04429    -8.58784    -0.80479     0.68192
  largest force 229.5 meV/Å
point 4
DAV:  24    -0.209045239821E+03   -0.51984E-06   -0.27830E-06  4016   0.406E-02
   1 F= -.20904524E+03 E0= -.20904524E+03  d E =-.489470E-61  mag=    -4.0000
  in kB      -8.68505   -18.95939    -2.82797    -8.56679     0.32398    -0.23087
  largest force 121.8 meV/Å
point 5
DAV:  30    -0.209048275164E+03   -0.26291E-06   -0.32785E-06  3904   0.272E-02
   1 F= -.20904828E+03 E0= -.20904828E+03  d E =-.286226E-13  mag=    -4.0000
  in kB      -6.92869   -18.10745    -2.67040    -8.27780    -0.27586    -0.00788
  largest force 56.0 meV/Å
point 6
DAV:  21    -0.209047870063E+03   -0.18281E-06   -0.34111E-06  3008   0.180E-02
   1 F= -.20904787E+03 E0= -.20904787E+03  d E =-.452633E-11  mag=    -4.0000
  in kB      -7.91080   -18.46022    -3.00522    -8.39004    -0.50426     0.13883
  largest force 66.5 meV/Å
point 7
DAV:  13    -0.209049523799E+03    0.15647E-06   -0.87400E-07  2832   0.174E-02
   1 F= -.20904952E+03 E0= -.20904952E+03  d E =-.176966E-15  mag=    -4.0000
  in kB      -7.70207   -18.45769    -3.13000    -8.49955     0.07569     0.15352
  largest force 20.2 meV/Å
point 8
DAV:  11    -0.209049716569E+03   -0.63465E-06   -0.14950E-06  3128   0.167E-02
   1 F= -.20904972E+03 E0= -.20904972E+03  d E =-.103711E-60  mag=    -4.0000
  in kB      -7.74621   -18.55699    -3.01616    -8.44489    -0.08805    -0.18173
  largest force 24.4 meV/Å
point 9
DAV:   8    -0.209049824966E+03   -0.56019E-06   -0.10399E-06  3120   0.204E-02
   1 F= -.20904982E+03 E0= -.20904982E+03  d E =-.156838E-60  mag=    -4.0000
  in kB      -7.70411   -18.42085    -2.94540    -8.56290    -0.00260     0.13224
  largest force 11.3 meV/Å
```

The last point's cell, positions and forces are:

```
  volume of cell :      430.49
      direct lattice vectors                 reciprocal lattice vectors
     7.132589021  0.150435721 -0.005484997     0.141839886 -0.077830308 -0.004165338
     3.670296097  6.685699013  0.058665957    -0.003235573  0.151748565 -0.045507165
     1.796844714  2.784520037  9.157527199     0.000105685 -0.001018766  0.109488823

 POSITION                                       TOTAL-FORCE (eV/Angst)
 -----------------------------------------------------------------------------------
      8.87164      3.89250      9.13568         0.000904      0.001045      0.002488
      5.30976      3.53713      8.96850         0.000561     -0.001264      0.003078
      3.62402      5.07283      2.49304         0.000481      0.002602     -0.000724
      8.95161      6.37294      5.90583         0.000802      0.001591      0.000620
      7.19551      5.29457      2.63439         0.000425      0.001886     -0.001194
      8.92200      4.24290      4.22207        -0.001423     -0.001415      0.000002
      3.57883      4.84056      7.29914         0.000630      0.001347     -0.002687
      7.10890      3.04634      1.46728        -0.000680     -0.000202      0.000766
      8.99603      6.56789      1.36947         0.001115     -0.000190      0.000997
      7.10302      4.96235      7.27701        -0.003188      0.001175      0.001805
     10.77076      7.67979      4.29235        -0.000374      0.000306      0.000695
      9.05828      8.59036      7.10555         0.001005     -0.002334      0.001593
      5.32166      4.08625      4.22001        -0.007580      0.002209      0.001894
      3.50785      2.81789      1.41278        -0.001190      0.000462     -0.003278
      7.25006      7.58128      4.30560         0.001979     -0.007438      0.002407
      5.40485      6.49169      1.39701         0.000177     -0.002621     -0.000915
      1.81168      2.43638      7.07105         0.000276      0.000364      0.000534
      1.75263      1.86067      2.80788        -0.003304      0.002362     -0.003125
      7.06726      3.04000      5.63932         0.001397     -0.004832     -0.000930
      5.32850      1.95372      2.77359         0.003487     -0.005030     -0.000876
      3.64968      2.96362      5.64544         0.004786      0.010248      0.000152
      5.30239      6.32988      7.16720        -0.000286     -0.000271     -0.003302
 -----------------------------------------------------------------------------------
    total drift:                               -0.003021     -0.000369     -0.001857
```

The levels, in eV, are:

```
on the mesh  k = -0.3333 0.3333 0.5000  spin 1  highest filled 4.3668  lowest empty 6.2195
on the mesh  k = 0.3333 0.3333 0.0000  spin 2  highest filled 4.2871  lowest empty 5.8118
```

The gap is 5.8118 − 4.3668 = 1.4450 eV.

Step 2:

```
point 1
DAV:  62    -0.208718522879E+03   -0.64949E-06   -0.57346E-06  3616   0.338E-02
   1 F= -.20871852E+03 E0= -.20871852E+03  d E =-.124402E-50  mag=    -4.0000
  in kB     -27.86892   -52.92763   -15.47823   -19.75953    -0.87666     0.76179
  largest force 438.7 meV/Å
point 2
DAV:  40    -0.208742690739E+03   -0.57043E-06   -0.71572E-07  2536   0.238E-02
   1 F= -.20874269E+03 E0= -.20874269E+03  d E =-.391458E-36  mag=    -4.0000
  in kB     -10.65187   -25.11771     1.96291   -12.87369     2.52206    -6.15426
  largest force 816.4 meV/Å
point 3
DAV:  45    -0.208746862188E+03    0.14757E-06   -0.26570E-06  3248   0.387E-02
   1 F= -.20874686E+03 E0= -.20874686E+03  d E =-.157696E-43  mag=    -4.0000
  in kB       0.62445   -21.66734     3.79607   -13.86773     0.02662     0.25151
  largest force 688.7 meV/Å
point 4
DAV:  38    -0.208702536642E+03   -0.83493E-07   -0.51579E-07  2320   0.115E-02
   1 F= -.20870254E+03 E0= -.20870254E+03  d E =-.428576E-11  mag=    -4.0000
  in kB     -21.24543   -39.94122    -3.99855   -19.05850    -0.07098     5.85789
  largest force 635.3 meV/Å
point 5
DAV:  28    -0.208807767151E+03   -0.74609E-06   -0.24569E-06  3176   0.269E-02
   1 F= -.20880777E+03 E0= -.20880777E+03  d E =-.191021E-38  mag=    -4.0000
  in kB      -6.56225   -28.51579    -1.83876   -15.15580    -0.19961     0.33907
  largest force 179.3 meV/Å
point 6
DAV:  26    -0.208811398978E+03   -0.10260E-05   -0.14011E-06  3168   0.368E-02
   1 F= -.20881140E+03 E0= -.20881140E+03  d E =-.658425E-46  mag=    -4.0000
  in kB     -12.70517   -31.53907    -2.73695   -15.66754    -0.39157    -0.98335
  largest force 190.4 meV/Å
point 7
DAV:  38    -0.208787387411E+03    0.43266E-06   -0.52020E-06  4048   0.551E-02
   1 F= -.20878739E+03 E0= -.20878739E+03  d E =-.133416E-39  mag=    -4.0000
  in kB     -14.61940   -31.41748    -2.37733   -15.13326     0.83619     1.44610
  largest force 547.5 meV/Å
point 8
DAV:  41    -0.208817495253E+03   -0.80819E-06   -0.28548E-06  3448   0.189E-02
   1 F= -.20881750E+03 E0= -.20881750E+03  d E =-.174722E-43  mag=    -4.0000
  in kB     -11.36831   -31.53016    -3.43236   -15.75882    -0.48164    -0.24461
  largest force 92.6 meV/Å
point 9
DAV:  25    -0.208817361525E+03   -0.68898E-06   -0.64161E-06  4032   0.415E-02
   1 F= -.20881736E+03 E0= -.20881736E+03  d E =-.303768E-39  mag=    -4.0000
  in kB     -10.70577   -30.78973    -2.97595   -15.14420    -0.05088     0.42730
  largest force 96.5 meV/Å
point 10
DAV:  30    -0.208818711342E+03   -0.89562E-06   -0.10545E-06  2840   0.172E-02
   1 F= -.20881871E+03 E0= -.20881871E+03  d E =-.705401E-43  mag=    -4.0000
  in kB     -11.46099   -31.02491    -2.87163   -15.37408    -0.11661    -0.24202
  largest force 49.1 meV/Å
point 11
DAV:  10    -0.208818495845E+03   -0.43054E-06   -0.17205E-06  3440   0.201E-02
   1 F= -.20881850E+03 E0= -.20881850E+03  d E =-.378310E-43  mag=    -4.0000
  in kB     -11.76408   -31.20822    -3.02682   -15.44151    -0.32264    -0.07924
  largest force 69.3 meV/Å
point 12
DAV:   9    -0.208819110400E+03   -0.82682E-06   -0.10784E-06  3232   0.178E-02
   1 F= -.20881911E+03 E0= -.20881911E+03  d E =-.288293E-42  mag=    -4.0000
  in kB     -11.44318   -31.01392    -2.95838   -15.41981    -0.15504    -0.19838
  largest force 19.7 meV/Å
```

The last point's cell, positions and forces are:

```
  volume of cell :      436.68
      direct lattice vectors                 reciprocal lattice vectors
     7.132388331  0.282966344 -0.023026816     0.143324805 -0.078920195 -0.003630108
     3.790478356  6.880782052  0.065262653    -0.006064409  0.149109945 -0.046060403
     1.823754070  2.892418106  9.123418053     0.000405122 -0.001265819  0.109928365

 POSITION                                       TOTAL-FORCE (eV/Angst)
 -----------------------------------------------------------------------------------
      8.89223      4.14251      9.08462        -0.000786      0.000967     -0.001185
      5.33674      3.72187      8.93473         0.001414      0.002821     -0.001043
      3.75761      5.18783      2.41116         0.002187     -0.005967     -0.000437
      9.01710      6.70089      5.90943        -0.002088     -0.000069      0.001471
      7.33142      5.47765      2.54217        -0.000566      0.000865      0.003553
      8.94533      4.47923      4.18952         0.002934      0.005712      0.003564
      3.63197      5.01359      7.26132         0.000989      0.000637      0.001558
      7.11320      3.21154      1.43050         0.001234      0.000019      0.000288
      9.13443      6.87906      1.38695        -0.001137     -0.004842     -0.001722
      7.13781      5.21767      7.23304         0.001780      0.001057      0.002038
     10.93250      8.08468      4.28644         0.003103      0.008184      0.003241
      9.25683      8.95764      7.09162         0.005560      0.002978     -0.002700
      5.34600      4.25414      4.18886         0.006061      0.004886      0.000239
      3.51689      2.91099      1.39797         0.001820      0.000237     -0.000082
      7.40856      7.91762      4.32088         0.001562     -0.003793     -0.003959
      5.54014      6.73587      1.41962        -0.002811      0.001862      0.001056
      1.88706      2.52705      7.06135        -0.004235     -0.002299      0.000513
      1.76820      1.93751      2.81089         0.003175     -0.008583      0.008154
      7.12263      3.25286      5.61700         0.000167     -0.011432      0.001930
      5.35793      2.09489      2.77256        -0.008263      0.000474     -0.017874
      3.70108      3.11191      5.62013        -0.012296      0.005048      0.001864
      5.32040      6.55224      7.13240         0.000196      0.001237     -0.000466
 -----------------------------------------------------------------------------------
    total drift:                                0.000750      0.001270     -0.002102
```

The levels, in eV, are:

```
on the mesh  k = -0.3333 0.3333 0.5000  spin 1  highest filled 4.2462  lowest empty 6.1047
on the mesh  k = 0.3333 0.3333 0.5000  spin 2  highest filled 4.1012  lowest empty 5.7336
```

The gap is 5.7336 − 4.2462 = 1.4874 eV.

Step 3:

```
point 1
DAV:  54    -0.208358983989E+03   -0.24662E-07   -0.38733E-06  3088   0.352E-02
   1 F= -.20835898E+03 E0= -.20835898E+03  d E =-.656069E-11  mag=    -4.0000
  in kB     -30.65928   -63.56224   -14.75828   -25.81468    -0.77048    -0.10219
  largest force 435.8 meV/Å
point 2
DAV:  31    -0.208445836512E+03   -0.65490E-06   -0.13898E-06  2880   0.211E-02
   1 F= -.20844584E+03 E0= -.20844584E+03  d E =-.698837E-15  mag=    -4.0000
  in kB     -12.98635   -36.85120    -0.66606   -17.96209     1.30694    -4.98631
  largest force 520.5 meV/Å
point 3
DAV:  45    -0.208384627758E+03   -0.54035E-06   -0.12113E-06  2760   0.376E-02
   1 F= -.20838463E+03 E0= -.20838463E+03  d E =-.361194E-12  mag=    -4.0000
  in kB      -2.44925   -31.96022     1.48293   -18.72468    -1.43965     3.42686
  largest force 941.3 meV/Å
point 4
DAV:  38    -0.208477371387E+03   -0.67419E-06   -0.47866E-06  4112   0.440E-02
   1 F= -.20847737E+03 E0= -.20847737E+03  d E =-.239905E-15  mag=    -4.0000
  in kB     -14.69741   -41.14516    -2.56097   -20.13258     0.04067    -1.22219
  largest force 171.4 meV/Å
point 5
DAV:  22    -0.208483633798E+03    0.79294E-06   -0.48416E-07  2672   0.165E-02
   1 F= -.20848363E+03 E0= -.20848363E+03  d E =-.613483E-13  mag=    -4.0000
  in kB     -12.55069   -39.10605    -4.11884   -18.68885    -1.88568    -0.03661
  largest force 196.4 meV/Å
point 6
DAV:  36    -0.208502410302E+03   -0.62377E-06   -0.10971E-06  2816   0.204E-02
   1 F= -.20850241E+03 E0= -.20850241E+03  d E =-.661490E-11  mag=    -4.0000
  in kB     -10.50454   -32.11460    -1.14653   -16.29639    -1.60951     0.65281
  largest force 212.7 meV/Å
point 7
DAV:  35    -0.208488771735E+03   -0.10981E-05   -0.80266E-06  4992   0.189E-02
   1 F= -.20848877E+03 E0= -.20848877E+03  d E =-.872200E-16  mag=    -4.0000
  in kB      -8.64125   -23.50179     0.54801   -12.51227    -2.35499    -3.03447
  largest force 550.9 meV/Å
point 8
DAV:  32    -0.208514997129E+03    0.93691E-06   -0.29601E-06  3664   0.307E-02
   1 F= -.20851500E+03 E0= -.20851500E+03  d E =-.387253E-15  mag=    -4.0000
  in kB     -12.72833   -33.44991    -2.25199   -15.65792    -0.28177    -0.27617
  largest force 204.8 meV/Å
point 9
DAV:  27    -0.208533295305E+03   -0.93727E-06   -0.24491E-06  3632   0.168E-02
   1 F= -.20853330E+03 E0= -.20853330E+03  d E =-.884924E-16  mag=    -4.0000
  in kB     -11.81889   -32.15097    -2.55615   -14.71679    -1.04105    -1.30881
  largest force 78.7 meV/Å
point 10
DAV:  39    -0.208555744002E+03   -0.58411E-06   -0.39204E-06  3888   0.435E-02
   1 F= -.20855574E+03 E0= -.20855574E+03  d E =-.263587E-16  mag=    -4.0000
  in kB     -10.70455   -28.52124    -2.13257   -13.53245    -1.48917    -0.89494
  largest force 102.2 meV/Å
point 11
DAV:  30    -0.208579593624E+03    0.62086E-06   -0.68566E-06  4480   0.311E-02
   1 F= -.20857959E+03 E0= -.20857959E+03  d E =-.354102E-20  mag=    -4.0000
  in kB     -10.88441   -23.41200    -1.96090   -12.35755    -0.80752    -0.77425
  largest force 134.9 meV/Å
point 12
DAV:  44    -0.208556696647E+03   -0.10213E-05   -0.48978E-06  4232   0.233E-02
   1 F= -.20855670E+03 E0= -.20855670E+03  d E =-.129377E-18  mag=    -4.0000
  in kB     -10.38110   -20.07250    -2.85113   -12.49241     2.51093     2.46621
  largest force 288.4 meV/Å
point 13
DAV:  34    -0.208589489095E+03   -0.99783E-06   -0.96287E-07  3056   0.165E-02
   1 F= -.20858949E+03 E0= -.20858949E+03  d E =-.774074E-23  mag=    -4.0000
  in kB      -9.02788   -24.66982    -3.52142   -11.67086    -0.09414     0.18226
  largest force 66.6 meV/Å
point 14
DAV:  46    -0.208591301035E+03   -0.34293E-06   -0.84844E-06  5004   0.271E-02
   1 F= -.20859130E+03 E0= -.20859130E+03  d E =-.241274E-22  mag=    -4.0000
  in kB      -9.16473   -23.10184    -2.93424   -10.70682     0.61331     0.53216
  largest force 95.8 meV/Å
point 15
DAV:  14    -0.208591158557E+03   -0.15247E-06   -0.13634E-06  3160   0.168E-02
   1 F= -.20859116E+03 E0= -.20859116E+03  d E =-.277074E-22  mag=    -4.0000
  in kB      -9.68558   -22.55028    -3.51003   -11.16097     0.20033     0.03553
  largest force 79.2 meV/Å
point 16
DAV:  18    -0.208587101310E+03    0.21425E-06   -0.71597E-06  4512   0.277E-02
   1 F= -.20858710E+03 E0= -.20858710E+03  d E =-.508243E-24  mag=    -4.0000
  in kB      -9.24932   -21.27657    -2.68363   -11.19800     0.23979    -0.28152
  largest force 136.4 meV/Å
point 17
DAV:  19    -0.208593106112E+03    0.58422E-06   -0.42395E-07  2440   0.121E-02
   1 F= -.20859311E+03 E0= -.20859311E+03  d E =-.236554E-22  mag=    -4.0000
  in kB      -9.07380   -22.50346    -3.00864   -11.07331     0.31754     0.28551
  largest force 34.9 meV/Å
point 18
DAV:  13    -0.208592889871E+03    0.56130E-07   -0.64651E-07  2848   0.155E-02
   1 F= -.20859289E+03 E0= -.20859289E+03  d E =-.822341E-22  mag=    -4.0000
  in kB      -9.19604   -22.22831    -2.98083   -10.77049     0.28252     0.20413
  largest force 41.5 meV/Å
point 19
DAV:  13    -0.208593130893E+03    0.87701E-06   -0.90121E-07  2800   0.201E-02
   1 F= -.20859313E+03 E0= -.20859313E+03  d E =-.250546E-22  mag=    -4.0000
  in kB      -9.08510   -22.51171    -3.00009   -11.05867     0.31258     0.25744
  largest force 31.5 meV/Å
```

The last point's cell, positions and forces are:

```
  volume of cell :      436.63
      direct lattice vectors                 reciprocal lattice vectors
     7.133224680  0.600088003 -0.182183537     0.147385146 -0.086519577 -0.003227526
     4.095811959  6.985815726 -0.231751069    -0.013651757  0.149786293 -0.041145825
     1.765463160  2.667103975  9.123500283     0.002596299  0.002077129  0.108497438

 POSITION                                       TOTAL-FORCE (eV/Angst)
 -----------------------------------------------------------------------------------
      8.91991      4.25237      8.85315        -0.003245     -0.000091      0.002965
      5.37239      3.65138      8.79518        -0.003483      0.000926      0.005155
      4.40156      5.22975      1.91604         0.002818     -0.010143     -0.001499
      8.82218      6.72235      5.79904        -0.017775     -0.012302      0.011248
      7.90716      5.79577      2.08564        -0.006360     -0.001689      0.005525
      8.84340      4.66806      4.07591         0.003039     -0.005097     -0.002343
      3.54820      4.88314      7.26196        -0.002523      0.000269      0.006824
      7.06428      3.49654      1.26819         0.005189      0.004485     -0.010001
      9.62163      7.16603      0.91530         0.009736      0.004571     -0.002759
      6.99369      5.32644      7.11038         0.007505      0.002388     -0.010910
     11.39391      8.41986      3.75518         0.011573     -0.002647     -0.009896
      9.58901      9.02538      6.64251         0.010472      0.002379      0.000442
      5.22710      4.30493      4.12838        -0.000262     -0.001673     -0.006841
      3.52770      2.97262      1.31448        -0.002288     -0.004006      0.002550
      7.79693      8.02748      3.87111         0.008492      0.009142      0.006345
      5.99520      6.90838      1.01078        -0.003763     -0.000823     -0.000319
      1.89530      2.28028      7.00617        -0.001685      0.005080     -0.001753
      1.79576      1.95027      2.76324         0.009658      0.008638      0.000777
      7.09367      3.37753      5.40877        -0.006021      0.011800      0.022938
      5.43035      2.20797      2.67409        -0.023249     -0.002483      0.007205
      3.67318      3.06699      5.54174        -0.006711     -0.009738     -0.029181
      5.10551      6.59717      7.06505         0.008883      0.001012      0.003529
 -----------------------------------------------------------------------------------
    total drift:                               -0.004061     -0.002867      0.003702
```

The levels, in eV, are:

```
on the mesh  k = 0.3333 0.0000 0.0000  spin 1  highest filled 4.1770  lowest empty 6.1488
on the mesh  k = 0.0000 0.3333 0.5000  spin 1  highest filled 4.1361  lowest empty 5.8075
```

The gap is 5.8075 − 4.1770 = 1.6305 eV.

The table follows the longest of each kind of bond that the unstrained crystal has, which are the contacts within 1.2 times an atom's nearest distance and under 1 Å longer than the sum of the covalent radii, or else under 1.1 times that sum, counting only a cation's distances to anions. Together, the steps are:

| strain (%) | stress (GPa) | energy (meV/atom) | volume (Å³/atom) | space group | gap on the mesh (eV) | cell's moment (μB) | largest atom's moment (μB) | longest Mg–S (Å) | longest V–S (Å) |
| --- | --- | --- | --- | --- | --- | --- | --- | --- | --- |
| 0.00 | -0.011 | 0.00 | 19.329 | P1 | 1.417 | 4.00 | 1.84 | 2.915 | 2.623 |
| 2.99 | 1.997 | 3.67 | 19.568 | P1 | 1.445 | 4.00 | 1.84 | 3.048 | 2.645 |
| 6.08 | 3.635 | 14.16 | 19.849 | P1 | 1.487 | 4.00 | 1.84 | 3.231 | 2.659 |
| 9.27 | 2.558 | 24.43 | 19.847 | P1 | 1.631 | 4.00 | 1.84 | 3.752 | 2.594 |

In the relaxed steps the other five stresses stay within 0.045 GPa of the unstrained cell's. The first step's rise in stress over its strain is 67.3 GPa, where the elastic tensor, calculated separately, gives 70.1 for a very small one. The work of a step is the mean of stress times volume at its two ends, times its logarithmic strain, summed over the components. Up to step 2 that comes to 13.9 meV per atom, against a rise in energy of 14.2.

The highest stress is 3.63 GPa, at step 2, so the peak lies at a strain between 3.0 and 9.3%. If the curve bends downwards, no step rises by more than the one before it, so the peak is at most 2 × 3.635 − 1.997 = 5.27 GPa. The strength is then 3.63 to 5.27 GPa. At step 3 the bond that has stretched most in proportion, which need not be the longest, is Mg–S, from 2.63 Å at rest to 3.75.

### The pull along [1 0 0]

In Cartesian axes the pull is along (1.00, 0.00, 0.00). Each step adds a strain of 3% to the last cell.

Step 1:

```
point 1
DAV:  46    -0.208746082365E+03   -0.92989E-06   -0.22605E-06  4024   0.163E-02
   1 F= -.20874608E+03 E0= -.20874608E+03  d E =-.181500E-12  mag=    -3.9998
  in kB     -31.82387     1.91808     6.98658    -0.15796     3.26184     0.55074
  largest force 1131.8 meV/Å
point 2
DAV:  29    -0.208962975605E+03   -0.13459E-06   -0.59315E-06  4576   0.240E-02
   1 F= -.20896298E+03 E0= -.20896298E+03  d E =-.185562E-66  mag=    -4.0000
  in kB     -34.01062    -3.33590     0.20460     0.40398     1.54537    -0.13276
  largest force 306.7 meV/Å
point 3
DAV:  43    -0.208987131816E+03    0.93514E-06   -0.64000E-07  3336   0.202E-02
   1 F= -.20898713E+03 E0= -.20898713E+03  d E =-.404577E-39  mag=    -4.0000
  in kB     -36.31318    -4.24191    -3.79250    -0.38259    -0.54713    -0.06024
  largest force 117.2 meV/Å
point 4
DAV:  30    -0.208991477696E+03   -0.12544E-06   -0.19726E-06  3712   0.179E-02
   1 F= -.20899148E+03 E0= -.20899148E+03  d E =-.657641E-14  mag=    -4.0000
  in kB     -36.70673    -2.95169    -3.75738    -0.14159    -0.05239     0.21054
  largest force 71.2 meV/Å
point 5
DAV:  14    -0.208992553214E+03    0.25838E-06   -0.28796E-06  3864   0.183E-02
   1 F= -.20899255E+03 E0= -.20899255E+03  d E =-.782863E-51  mag=    -4.0000
  in kB     -36.21375    -2.75074    -2.85838    -0.10223     0.29306    -0.08017
  largest force 23.9 meV/Å
point 6
DAV:  19    -0.208993167136E+03    0.10066E-05   -0.38841E-06  4232   0.188E-02
   1 F= -.20899317E+03 E0= -.20899317E+03  d E =-.100768E-53  mag=    -4.0000
  in kB     -36.38539    -2.81791    -3.03478    -0.15026     0.09529     0.01261
  largest force 20.9 meV/Å
point 7
DAV:  13    -0.208993039956E+03   -0.75045E-06   -0.38296E-06  4056   0.154E-02
   1 F= -.20899304E+03 E0= -.20899304E+03  d E =-.163834E-55  mag=    -4.0000
  in kB     -36.52096    -3.15865    -3.09596    -0.18752    -0.12018     0.09918
  largest force 33.5 meV/Å
point 8
DAV:  17    -0.208993404502E+03    0.69656E-06   -0.34745E-07  3056   0.108E-02
   1 F= -.20899340E+03 E0= -.20899340E+03  d E =-.511737E-54  mag=    -4.0000
  in kB     -36.57970    -2.90679    -3.10926    -0.13752     0.08687     0.00868
  largest force 4.9 meV/Å
```

The last point's cell, positions and forces are:

```
  volume of cell :      432.14
      direct lattice vectors                 reciprocal lattice vectors
     7.345815743  0.017967429  0.002330506     0.136322462 -0.077281441 -0.004780566
     3.655137134  6.446126597  0.023291083    -0.000366211  0.155500542 -0.044550348
     1.809065483  2.625234408  9.148365685    -0.000033795 -0.000376206  0.109423781

 POSITION                                       TOTAL-FORCE (eV/Angst)
 -----------------------------------------------------------------------------------
      9.09790      3.52080      9.13733         0.000048     -0.001240      0.000233
      5.42543      3.30220      8.97198         0.000173     -0.000918      0.000270
      3.59821      4.94200      2.54425         0.000046     -0.000615     -0.000573
      9.13017      5.97999      5.90067        -0.000091     -0.001022     -0.000283
      7.28196      5.04235      2.63487         0.000262     -0.000006     -0.000199
      9.13585      3.95771      4.21418         0.000240      0.000390     -0.000187
      3.64130      4.64978      7.29507        -0.000287      0.001126      0.000889
      7.31017      2.81337      1.48502        -0.001322      0.000443      0.003656
      9.11890      6.19329      1.30488        -0.000224     -0.002180     -0.000555
      7.26358      4.65717      7.28107        -0.000111     -0.000874     -0.001310
     10.91617      7.21454      4.22881        -0.002221     -0.001203     -0.001199
      9.10611      8.18070      7.03744        -0.001865      0.000490     -0.001434
      5.43901      3.87202      4.22719         0.000222      0.001400      0.000580
      3.59406      2.68794      1.43617         0.000928      0.001832      0.002605
      7.30816      7.19873      4.23563         0.002384     -0.001025     -0.000017
      5.43172      6.17656      1.32993        -0.000013     -0.000120      0.000836
      1.77585      2.31617      7.00784         0.001718     -0.000350      0.000639
      1.78623      1.75946      2.79087        -0.000947     -0.000143     -0.003044
      7.20767      2.80376      5.61745        -0.002906      0.003934      0.000078
      5.44998      1.79058      2.76255         0.001807      0.001062     -0.001805
      3.69419      2.79989      5.63076         0.002150     -0.000625     -0.000061
      5.45007      6.04316      7.14382         0.000008     -0.000357      0.000881
 -----------------------------------------------------------------------------------
    total drift:                                0.000031     -0.000641      0.000544
```

The levels, in eV, are:

```
on the mesh  k = -0.3333 0.3333 0.5000  spin 1  highest filled 4.3687  lowest empty 6.1152
on the mesh  k = 0.0000 0.0000 0.5000  spin 2  highest filled 4.0642  lowest empty 5.7162
```

The gap is 5.7162 − 4.3687 = 1.3475 eV.

Step 2:

```
point 1
DAV:  69    -0.208504004422E+03   -0.40672E-06   -0.14676E-05  3952   0.422E-02
   1 F= -.20850400E+03 E0= -.20850400E+03  d E =-.235993E-45  mag=    -3.9998
  in kB     -59.73898    -0.39321     1.34631    -0.11193     1.62921     1.54423
  largest force 808.3 meV/Å
point 2
DAV:  75    -0.208597043940E+03    0.80927E-07   -0.32118E-06  3008   0.168E-02
   1 F= -.20859704E+03 E0= -.20859704E+03  d E =-.213586E-35  mag=    -4.0000
  in kB     -58.76360    -2.71235    -1.79899     0.25739    -1.07298     0.21807
  largest force 442.6 meV/Å
point 3
DAV:  26    -0.208614259519E+03    0.14272E-06   -0.27114E-06  3312   0.450E-02
   1 F= -.20861426E+03 E0= -.20861426E+03  d E =-.751129E-22  mag=    -4.0000
  in kB     -61.73711    -4.71503    -3.05920    -0.15997    -0.22252    -1.53957
  largest force 189.2 meV/Å
point 4
DAV:  46    -0.208590486103E+03   -0.96179E-06   -0.60641E-07  2688   0.201E-02
   1 F= -.20859049E+03 E0= -.20859049E+03  d E =-.886752E-26  mag=    -4.0000
  in kB     -62.37817    -3.44704    -4.48447    -0.58277    -0.33782     2.61278
  largest force 424.1 meV/Å
point 5
DAV:  26    -0.208623847355E+03   -0.69227E-06   -0.50886E-06  4096   0.532E-02
   1 F= -.20862385E+03 E0= -.20862385E+03  d E =-.508283E-31  mag=    -4.0000
  in kB     -61.07468    -3.19075    -2.84145    -0.33836     0.19517    -0.47750
  largest force 64.9 meV/Å
point 6
DAV:  15    -0.208623661688E+03    0.95402E-06   -0.72266E-07  2688   0.241E-02
   1 F= -.20862366E+03 E0= -.20862366E+03  d E =-.320073E-26  mag=    -4.0000
  in kB     -60.96572    -2.75954    -2.85861    -0.18890     0.14912     0.26227
  largest force 94.2 meV/Å
point 7
DAV:  10    -0.208624601250E+03   -0.89896E-06   -0.42897E-06  3976   0.221E-02
   1 F= -.20862460E+03 E0= -.20862460E+03  d E =-.178967E-29  mag=    -4.0000
  in kB     -61.11030    -3.00920    -2.96709    -0.31729     0.02171    -0.14314
  largest force 18.9 meV/Å
point 8
DAV:   8    -0.208624899542E+03   -0.71559E-06   -0.58406E-06  3976   0.300E-02
   1 F= -.20862490E+03 E0= -.20862490E+03  d E =-.251553E-28  mag=    -4.0000
  in kB     -61.18410    -2.94771    -3.04643    -0.19083    -0.00356    -0.03009
  largest force 23.0 meV/Å
point 9
DAV:  10    -0.208625026029E+03   -0.59585E-06   -0.37098E-06  3504   0.198E-02
   1 F= -.20862503E+03 E0= -.20862503E+03  d E =-.531556E-29  mag=    -4.0000
  in kB     -61.22579    -2.92492    -2.97845    -0.20464    -0.02560    -0.11770
  largest force 14.9 meV/Å
```

The last point's cell, positions and forces are:

```
  volume of cell :      439.15
      direct lattice vectors                 reciprocal lattice vectors
     7.565784519  0.024563144 -0.048703835     0.132399335 -0.078172516 -0.004421031
     3.770140389  6.387958991 -0.044954770    -0.000789957  0.156703339 -0.043682703
     1.803825328  2.541360225  9.084023227     0.000705947  0.000356369  0.109843503

 POSITION                                       TOTAL-FORCE (eV/Angst)
 -----------------------------------------------------------------------------------
      9.23552      3.39111      9.02546         0.002700     -0.000771     -0.001710
      5.43216      3.21434      8.90051         0.000418     -0.000144     -0.000203
      3.66757      4.90223      2.49211        -0.000321     -0.000865     -0.001045
      9.38345      5.88932      5.79839         0.000461      0.000643     -0.000806
      7.46357      4.98695      2.53573         0.000005      0.000064     -0.000815
      9.39427      3.91675      4.10751         0.000154      0.000410      0.000663
      3.77922      4.59133      7.21779        -0.000545      0.000687     -0.000880
      7.51089      2.76054      1.42448         0.005503      0.000070     -0.000689
      9.34423      6.13468      1.19172        -0.000506      0.000565      0.001406
      7.49207      4.59916      7.16541        -0.003607      0.001103     -0.000916
     11.23062      7.11493      4.07333         0.001031     -0.000872      0.005143
      9.38547      8.10537      6.86930        -0.000166     -0.000892      0.000370
      5.58830      3.78723      4.15325         0.000674     -0.002449      0.003533
      3.64974      2.64290      1.41730         0.000921      0.002020     -0.000085
      7.50490      7.10416      4.11140         0.001312      0.001017     -0.003127
      5.54812      6.08000      1.23299        -0.000939     -0.002970      0.000012
      1.83154      2.26308      6.91967        -0.004726      0.000668      0.000649
      1.80844      1.72561      2.75092         0.008661      0.003254     -0.004203
      7.42488      2.75164      5.52509        -0.003245     -0.001498      0.001426
      5.58508      1.75123      2.71724        -0.011858     -0.001051      0.008902
      3.79125      2.75138      5.55890         0.003559      0.001833     -0.008597
      5.63204      5.94373      7.02987         0.000514     -0.000822      0.000973
 -----------------------------------------------------------------------------------
    total drift:                                0.003821      0.001669      0.001126
```

The levels, in eV, are:

```
on the mesh  k = -0.3333 0.3333 0.0000  spin 1  highest filled 4.2420  lowest empty 5.9888
on the mesh  k = 0.0000 0.0000 0.5000  spin 2  highest filled 3.9900  lowest empty 5.4930
```

The gap is 5.4930 − 4.2420 = 1.2510 eV.

Step 3:

```
point 1
DAV:  60    -0.208003182305E+03    0.85045E-06   -0.13882E-06  2600   0.269E-02
   1 F= -.20800318E+03 E0= -.20800318E+03  d E =-.426143E-13  mag=    -3.9999
  in kB     -93.44548   -20.64955   -13.78622    -0.18250    -1.70115    -0.26642
  largest force 226.1 meV/Å
point 2
DAV: 123    -0.207928599064E+03    0.62714E-05   -0.15623E-05  3992   0.464E-02
   1 F= -.20792860E+03 E0= -.20792860E+03  d E =-.698645E-24  mag=    -3.9995
  in kB     -82.41151     3.04592     2.34427    -0.32282     4.86630     0.55284
  largest force 1182.7 meV/Å
point 3
DAV:  70    -0.208041707338E+03   -0.45239E-06   -0.11002E-06  3336   0.105E-02
   1 F= -.20804171E+03 E0= -.20804171E+03  d E =-.538839E-16  mag=    -4.0000
  in kB     -87.42933   -11.04158    -7.43626    -0.18009    -1.70731    -0.29118
  largest force 189.4 meV/Å
point 4
DAV:  65    -0.208062326929E+03    0.15262E-06   -0.74653E-06  4520   0.188E-02
   1 F= -.20806233E+03 E0= -.20806233E+03  d E =-.188643E-15  mag=    -4.0000
  in kB     -82.26464    -3.09783    -2.61777    -0.19393    -0.76350    -0.23917
  largest force 74.0 meV/Å
point 5
DAV:  55    -0.208061013239E+03   -0.74845E-06   -0.55176E-06  3744   0.228E-02
   1 F= -.20806101E+03 E0= -.20806101E+03  d E =-.348368E-13  mag=    -4.0000
  in kB     -77.67623     0.26831    -1.96304    -0.18065    -0.10754    -0.39211
  largest force 195.5 meV/Å
point 6
DAV:  24    -0.208067906817E+03   -0.59646E-06   -0.20488E-06  3784   0.393E-02
   1 F= -.20806791E+03 E0= -.20806791E+03  d E =-.340996E-64  mag=    -4.0000
  in kB     -80.83243    -3.01176    -2.53782    -0.27568    -0.13757    -0.00487
  largest force 28.9 meV/Å
point 7
DAV:  42    -0.208069083940E+03   -0.33042E-06   -0.10105E-06  2656   0.100E-02
   1 F= -.20806908E+03 E0= -.20806908E+03  d E =-.418104E-11  mag=    -4.0000
  in kB     -79.96639    -2.25667    -2.78795    -0.27506     0.77656    -0.27767
  largest force 83.6 meV/Å
point 8
DAV:  27    -0.208071536277E+03   -0.75776E-06   -0.25816E-06  3248   0.331E-02
   1 F= -.20807154E+03 E0= -.20807154E+03  d E =-.383553E-12  mag=    -4.0000
  in kB     -78.44604    -2.32652    -2.54525    -0.34612     0.00861     0.45291
  largest force 56.8 meV/Å
point 9
DAV:  25    -0.208071413648E+03   -0.44108E-06   -0.48604E-06  4088   0.204E-02
   1 F= -.20807141E+03 E0= -.20807141E+03  d E =-.127099E-10  mag=    -4.0000
  in kB     -78.67832    -3.25952    -3.05113    -0.06256    -0.26314    -0.13844
  largest force 90.6 meV/Å
point 10
DAV:  27    -0.208073097845E+03   -0.19885E-06   -0.13167E-06  3152   0.147E-02
   1 F= -.20807310E+03 E0= -.20807310E+03  d E =-.811185E-68  mag=    -4.0000
  in kB     -78.56419    -2.78744    -2.85361    -0.34935    -0.03828     0.50172
  largest force 22.5 meV/Å
point 11
DAV:   9    -0.208073815213E+03   -0.80375E-06   -0.99810E-07  3192   0.184E-02
   1 F= -.20807382E+03 E0= -.20807382E+03  d E =-.700340E-11  mag=    -4.0000
  in kB     -78.57644    -2.93877    -2.94673    -0.27363     0.07548     0.41790
  largest force 19.3 meV/Å
point 12
DAV:  26    -0.208074588734E+03   -0.10295E-05   -0.57298E-06  3552   0.179E-02
   1 F= -.20807459E+03 E0= -.20807459E+03  d E =-.547321E-67  mag=    -4.0000
  in kB     -78.05416    -3.11476    -3.05892    -0.19323     0.01100     0.25117
  largest force 25.7 meV/Å
point 13
DAV:  20    -0.208075650812E+03   -0.70821E-06   -0.15889E-06  3240   0.152E-02
   1 F= -.20807565E+03 E0= -.20807565E+03  d E =-.346982E-66  mag=    -4.0000
  in kB     -77.39365    -3.32749    -3.10038    -0.08989    -0.09021     0.10852
  largest force 50.7 meV/Å
point 14
DAV:  28    -0.208078012373E+03    0.32701E-06   -0.56754E-06  4304   0.289E-02
   1 F= -.20807801E+03 E0= -.20807801E+03  d E =-.172210E-63  mag=    -4.0000
  in kB     -76.02123    -3.64059    -2.95603    -0.05489    -0.04185     0.03559
  largest force 76.4 meV/Å
point 15
DAV:  48    -0.208082632295E+03    0.10060E-05   -0.16201E-06  2656   0.381E-02
   1 F= -.20808263E+03 E0= -.20808263E+03  d E =-.332778E-61  mag=    -4.0000
  in kB     -73.39273    -3.97787    -2.72377    -0.14131     0.03376    -0.31114
  largest force 113.4 meV/Å
point 16
DAV:  99    -0.208033274036E+03   -0.65639E-05   -0.25052E-05  4752   0.508E-02
   1 F= -.20803327E+03 E0= -.20803327E+03  d E =-.101375E-60  mag=    -4.0000
  in kB     -78.21051     0.16819    -1.83161     0.02603     3.60021     0.08981
  largest force 268.4 meV/Å
point 17
DAV:  65    -0.208003547324E+03   -0.36907E-08   -0.70044E-06  4392   0.626E-02
   1 F= -.20800355E+03 E0= -.20800355E+03  d E =-.697947E-12  mag=    -4.0000
  in kB     -73.88726    -2.81068    -4.14496     0.23591    -2.61818    -1.75348
  largest force 692.8 meV/Å
point 18
DAV:  30    -0.208055775643E+03    0.49949E-07   -0.34583E-07  2504   0.107E-02
   1 F= -.20805578E+03 E0= -.20805578E+03  d E =-.330241E-60  mag=    -4.0000
  in kB     -78.38446    -2.69541    -3.04735    -0.29609     0.94226    -0.31702
  largest force 164.8 meV/Å
point 19
DAV:  76    -0.208064563876E+03    0.37486E-06   -0.18182E-06  2524   0.450E-02
   1 F= -.20806456E+03 E0= -.20806456E+03  d E =-.414178E-59  mag=    -4.0000
  in kB     -76.52404    -4.78784    -3.62050    -0.45697    -0.99272    -0.14236
  largest force 160.6 meV/Å
```

The last point's cell, positions and forces are:

```
  volume of cell :      442.68
      direct lattice vectors                 reciprocal lattice vectors
     7.793249583 -0.004717814 -0.103508833     0.128222952 -0.079103281 -0.003413625
     3.860305574  6.260108390 -0.063082248    -0.000488830  0.159598906 -0.044078688
     1.784717496  2.502746566  9.042083758     0.001464416  0.000207913  0.110247384

 POSITION                                       TOTAL-FORCE (eV/Angst)
 -----------------------------------------------------------------------------------
      9.37259      3.33061      8.84380         0.011936      0.033167      0.028389
      5.40227      3.16142      8.86714         0.010632      0.005532      0.009298
      3.68979      4.84039      2.45912         0.002768     -0.018351      0.007491
      9.65936      5.80181      5.70342        -0.005584      0.050946      0.004451
      7.59173      4.89452      2.47724        -0.017477     -0.026640     -0.007661
      9.68851      3.78092      4.07300         0.012053     -0.084764     -0.043240
      3.73554      4.56106      7.18008        -0.035953      0.011624      0.040263
      7.72578      2.67442      1.39750        -0.010947      0.016698     -0.044317
      9.54659      5.99799      1.10099         0.015733     -0.008593      0.000089
      7.90169      4.53286      7.04275         0.032963      0.003108      0.012045
     11.49758      6.93370      3.99312        -0.004025      0.012882      0.026110
      9.60190      8.02633      6.78764        -0.021662      0.013424     -0.000660
      5.74708      3.69571      4.11222         0.010105     -0.012181     -0.004714
      3.70120      2.58619      1.41981         0.031102      0.017966     -0.037294
      7.71458      6.95455      4.04251         0.016033      0.031743      0.019511
      5.62382      5.92927      1.17499        -0.005451      0.044789      0.025599
      1.82857      1.96257      6.89744        -0.034616     -0.022400     -0.003886
      1.83149      1.68779      2.72360         0.020463      0.023109      0.084773
      7.63006      2.71113      5.45457        -0.022359     -0.033220     -0.047647
      5.73282      1.69594      2.66166        -0.057573      0.045262      0.068919
      3.84892      2.72268      5.55801         0.044624     -0.081867     -0.130753
      5.79373      5.82537      6.99007         0.007235     -0.022232     -0.006766
 -----------------------------------------------------------------------------------
    total drift:                               -0.001675     -0.000499      0.003296
```

The levels, in eV, are:

```
on the mesh  k = -0.3333 0.3333 0.5000  spin 2  highest filled 4.2141  lowest empty 5.4873
on the mesh  k = 0.0000 0.0000 0.5000  spin 2  highest filled 3.8838  lowest empty 5.2318
```

The gap is 5.2318 − 4.2141 = 1.0177 eV.

The table follows the longest of each kind of bond that the unstrained crystal has, which are the contacts within 1.2 times an atom's nearest distance and under 1 Å longer than the sum of the covalent radii, or else under 1.1 times that sum, counting only a cation's distances to anions. Together, the steps are:

| strain (%) | stress (GPa) | energy (meV/atom) | volume (Å³/atom) | space group | gap on the mesh (eV) | cell's moment (μB) | largest atom's moment (μB) | longest Mg–S (Å) | longest V–S (Å) |
| --- | --- | --- | --- | --- | --- | --- | --- | --- | --- |
| 0.00 | -0.010 | 0.00 | 19.329 | P1 | 1.417 | 4.00 | 1.84 | 2.915 | 2.623 |
| 3.00 | 3.340 | 6.23 | 19.643 | P1 | 1.347 | 4.00 | 1.86 | 2.876 | 2.649 |
| 6.08 | 5.810 | 22.98 | 19.961 | P1 | 1.251 | 4.00 | 1.87 | 3.065 | 2.692 |
| 9.27 | 7.343 | 48.45 | 20.122 | P1 | 1.018 | 4.00 | 1.88 | 3.385 | 2.700 |

At step 3 the atoms were still moving when the relaxation stopped, with a force of 161 meV/Å, so that row is no relaxed state. In the relaxed steps the other five stresses stay within 0.012 GPa of the unstrained cell's. The first step's rise in stress over its strain is 111.7 GPa, where the elastic tensor, calculated separately, gives 121.4 for a very small one. The work of a step is the mean of stress times volume at its two ends, times its logarithmic strain, summed over the components. Up to step 2 that comes to 22.8 meV per atom, against a rise in energy of 23.0.

The stress was at its highest in the last relaxed step, and the next step did not settle, so that stress, 5.81 GPa at a strain of 6.1%, is only a lower bound on this path's strength.

### The shear on (0 0 1) along [1 0 0]

In Cartesian axes the plane's normal is (0.00, -0.01, 1.00), and the side that it faces slides along (1.00, 0.00, 0.00). Each step adds a strain of 4% to the last cell. Step 4, where the stress falls, started without a guess.

Step 1:

```
point 1
DAV:  42    -0.208430201177E+03   -0.48896E-05   -0.63877E-05  4840   0.140E-01
   1 F= -.20843020E+03 E0= -.20843020E+03  d E =-.441626E-16  mag=    -3.9984
  in kB      -3.07104     0.28007    -4.97365    -0.92160    -0.51161    -2.49610
  largest force 1709.4 meV/Å
point 2
DAV:  54    -0.208922373246E+03   -0.17078E-06   -0.46216E-07  2584   0.111E-02
   1 F= -.20892237E+03 E0= -.20892237E+03  d E =-.106271E-43  mag=    -4.0000
  in kB      -1.44530    -1.27321    -4.67461     0.73592    -2.11061    -4.49032
  largest force 438.6 meV/Å
point 3
DAV:  42    -0.209072496701E+03   -0.59574E-06   -0.84748E-06  4680   0.452E-02
   1 F= -.20907250E+03 E0= -.20907250E+03  d E =-.332139E-61  mag=    -4.0000
  in kB      -3.28053    -4.94910    -5.17734     0.95528     0.89601    -6.68074
  largest force 275.8 meV/Å
point 4
DAV:  27    -0.209021083537E+03   -0.24839E-06   -0.16974E-06  3400   0.417E-02
   1 F= -.20902108E+03 E0= -.20902108E+03  d E =-.493063E-11  mag=    -4.0000
  in kB      -2.64982    -4.43668    -6.69997     0.54795    -1.03856    -6.80346
  largest force 547.7 meV/Å
point 5
DAV:  28    -0.209089267742E+03   -0.10607E-05   -0.69555E-07  3168   0.245E-02
   1 F= -.20908927E+03 E0= -.20908927E+03  d E =-.415985E-18  mag=    -4.0000
  in kB      -3.46823    -3.56871    -2.31843     0.28351    -0.52439    -6.22611
  largest force 105.3 meV/Å
point 6
DAV:  26    -0.209091524645E+03   -0.57562E-06   -0.43772E-06  3624   0.160E-02
   1 F= -.20909152E+03 E0= -.20909152E+03  d E =-.702514E-13  mag=    -4.0000
  in kB      -1.37997    -2.33794    -2.58357    -0.36234    -0.64435    -6.47153
  largest force 99.7 meV/Å
point 7
DAV:  15    -0.209092535089E+03    0.47651E-06   -0.64983E-07  2648   0.179E-02
   1 F= -.20909254E+03 E0= -.20909254E+03  d E =-.769642E-15  mag=    -4.0000
  in kB      -3.54351    -2.90139    -3.30198     0.08845    -0.17653    -6.02299
  largest force 86.7 meV/Å
point 8
DAV:  12    -0.209093429868E+03   -0.35185E-06   -0.28442E-06  3552   0.189E-02
   1 F= -.20909343E+03 E0= -.20909343E+03  d E =-.664556E-13  mag=    -4.0000
  in kB      -3.80610    -3.54697    -3.29124     0.45215     0.53724    -6.47837
  largest force 89.2 meV/Å
point 9
DAV:  10    -0.209094547785E+03    0.13122E-07   -0.18049E-06  3368   0.164E-02
   1 F= -.20909455E+03 E0= -.20909455E+03  d E =-.710933E-11  mag=    -4.0000
  in kB      -2.85337    -3.13156    -3.03776    -0.18131    -0.15352    -6.03633
  largest force 25.4 meV/Å
point 10
DAV:   8    -0.209094439680E+03    0.24779E-06   -0.85424E-06  4256   0.257E-02
   1 F= -.20909444E+03 E0= -.20909444E+03  d E =-.153042E-11  mag=    -4.0000
  in kB      -3.05469    -2.81055    -3.02707     0.12852    -0.03319    -6.50413
  largest force 32.9 meV/Å
point 11
DAV:   8    -0.209094764327E+03    0.98795E-06   -0.10257E-05  4792   0.247E-02
   1 F= -.20909476E+03 E0= -.20909476E+03  d E =-.174680E-11  mag=    -4.0000
  in kB      -3.10734    -3.16165    -3.12630     0.02633    -0.07566    -6.12864
  largest force 6.8 meV/Å
```

The last point's cell, positions and forces are:

```
  volume of cell :      426.46
      direct lattice vectors                 reciprocal lattice vectors
     7.140722166  0.005660842  0.006202757     0.140111317 -0.076330148 -0.010300914
     3.542051568  6.496949641  0.035761981    -0.000083591  0.154208933 -0.044505002
     2.126154192  2.659636322  9.211592780    -0.000094021 -0.000547284  0.108738576

 POSITION                                       TOTAL-FORCE (eV/Angst)
 -----------------------------------------------------------------------------------
      9.35211      3.57432      9.20479         0.000462      0.000134      0.000192
      5.77936      3.30801      9.03929         0.000611     -0.000047      0.000654
      3.62959      4.94477      2.54817         0.000123     -0.001949     -0.001065
      9.06223      6.04723      5.93043        -0.000450     -0.001817     -0.000948
      7.20694      5.06529      2.67517         0.000251      0.001340      0.000458
      9.03508      3.97481      4.25109         0.000644      0.004592      0.003297
      3.70040      4.69238      7.30605         0.000109      0.004394      0.002182
      7.23832      2.84242      1.49109        -0.001419     -0.000211      0.003101
      8.98848      6.23772      1.34994         0.000571     -0.000697     -0.000181
      7.25241      4.69802      7.33678         0.003314     -0.000927      0.002427
     10.75952      7.28211      4.28458        -0.001035      0.002365     -0.001186
      9.02459      8.23885      7.11771         0.001666      0.001137     -0.003253
      5.44333      3.90611      4.25079        -0.001825      0.000214     -0.000734
      3.63500      2.70814      1.42688        -0.005991     -0.002001      0.000609
      7.23551      7.25940      4.29175         0.000197      0.000942     -0.000131
      5.39988      6.24051      1.36660        -0.001372     -0.001245     -0.000268
      1.90379      2.34914      7.09157         0.004749     -0.000627     -0.002427
      1.87662      1.77858      2.81368        -0.004169     -0.002605     -0.003798
      7.17824      2.83014      5.66834         0.005066     -0.002022     -0.004071
      5.43960      1.79694      2.78611        -0.002869     -0.000683     -0.002786
      3.75711      2.81702      5.66971         0.001828      0.001625      0.004128
      5.46771      6.10377      7.20869        -0.000461     -0.001914      0.003798
 -----------------------------------------------------------------------------------
    total drift:                               -0.002260      0.002947     -0.000677
```

The levels, in eV, are:

```
on the mesh  k = -0.3333 0.3333 0.5000  spin 1  highest filled 4.4722  lowest empty 6.2920
on the mesh  k = 0.3333 0.3333 0.0000  spin 2  highest filled 4.3671  lowest empty 5.8989
```

The gap is 5.8989 − 4.4722 = 1.4267 eV.

Step 2:

```
point 1
DAV:  68    -0.208334147772E+03    0.68051E-06   -0.32885E-05  4480   0.597E-02
   1 F= -.20833415E+03 E0= -.20833415E+03  d E =-.169332E-17  mag=    -3.9997
  in kB      -0.96093    -0.97824    -5.62869    -0.35999    -2.30674    -6.11543
  largest force 1744.1 meV/Å
point 2
DAV:  81    -0.208809213404E+03   -0.29443E-06   -0.17072E-06  3552   0.163E-02
   1 F= -.20880921E+03 E0= -.20880921E+03  d E =-.276221E-53  mag=    -4.0000
  in kB      -1.76224    -1.32849    -5.00245     1.35473    -1.51981    -8.09712
  largest force 435.2 meV/Å
point 3
DAV:  49    -0.208982352047E+03    0.10491E-05   -0.83190E-06  4288   0.358E-02
   1 F= -.20898235E+03 E0= -.20898235E+03  d E =-.613821E-13  mag=    -4.0000
  in kB      -4.15118    -3.81925    -5.28273     0.82209     0.46060   -10.54039
  largest force 234.8 meV/Å
point 4
DAV:  39    -0.208880117308E+03   -0.47987E-06   -0.23922E-06  3360   0.210E-02
   1 F= -.20888012E+03 E0= -.20888012E+03  d E =-.604799E-31  mag=    -4.0000
  in kB      -0.60439    -4.04027    -6.79363    -0.58537    -1.42556   -13.21877
  largest force 561.5 meV/Å
point 5
DAV:  32    -0.208994640428E+03   -0.82236E-06   -0.30977E-06  3504   0.150E-02
   1 F= -.20899464E+03 E0= -.20899464E+03  d E =-.336710E-11  mag=    -4.0000
  in kB      -3.66327    -3.99086    -2.27105    -0.01579    -1.27912   -10.59552
  largest force 175.7 meV/Å
point 6
DAV:  36    -0.209001527069E+03   -0.46623E-06   -0.47418E-06  3496   0.515E-02
   1 F= -.20900153E+03 E0= -.20900153E+03  d E =-.159612E-65  mag=    -4.0000
  in kB      -1.74616    -2.17123    -2.05499    -0.13192    -0.06580   -11.30786
  largest force 104.0 meV/Å
point 7
DAV:  24    -0.209001660039E+03   -0.77978E-06   -0.67381E-07  2816   0.199E-02
   1 F= -.20900166E+03 E0= -.20900166E+03  d E =-.555099E-13  mag=    -4.0000
  in kB      -3.24709    -2.69673    -3.60654     0.16198    -0.11347   -11.24841
  largest force 88.0 meV/Å
point 8
DAV:  10    -0.209004124734E+03   -0.10966E-05   -0.30065E-06  3448   0.273E-02
   1 F= -.20900412E+03 E0= -.20900412E+03  d E =-.457966E-16  mag=    -4.0000
  in kB      -3.47106    -3.58423    -3.38386     0.22273     0.09332   -10.59909
  largest force 52.3 meV/Å
point 9
DAV:  10    -0.209004163813E+03   -0.23732E-07   -0.14665E-06  3408   0.185E-02
   1 F= -.20900416E+03 E0= -.20900416E+03  d E =-.119732E-16  mag=    -4.0000
  in kB      -3.03051    -2.81946    -2.80920     0.02603    -0.01103   -11.43225
  largest force 64.4 meV/Å
point 10
DAV:   8    -0.209004428418E+03    0.24541E-06   -0.10233E-05  4112   0.341E-02
   1 F= -.20900443E+03 E0= -.20900443E+03  d E =-.960409E-17  mag=    -4.0000
  in kB      -2.77647    -2.92393    -3.05190    -0.03551    -0.06600   -10.85466
  largest force 36.4 meV/Å
point 11
DAV:  10    -0.209004538020E+03   -0.89573E-06   -0.15867E-06  3160   0.182E-02
   1 F= -.20900454E+03 E0= -.20900454E+03  d E =-.121840E-16  mag=    -4.0000
  in kB      -3.28260    -3.09738    -3.24606     0.20236    -0.10598   -11.00402
  largest force 20.6 meV/Å
point 12
DAV:   9    -0.209004543724E+03   -0.68872E-06   -0.18528E-06  3456   0.203E-02
   1 F= -.20900454E+03 E0= -.20900454E+03  d E =-.603700E-17  mag=    -4.0000
  in kB      -3.17917    -3.08294    -3.11387     0.12780     0.06903   -11.05088
  largest force 21.4 meV/Å
point 13
DAV:   9    -0.209004601056E+03   -0.83448E-06   -0.89128E-07  2704   0.177E-02
   1 F= -.20900460E+03 E0= -.20900460E+03  d E =-.785076E-17  mag=    -4.0000
  in kB      -2.93836    -2.94446    -2.96747    -0.03063    -0.09059   -10.95456
  largest force 18.9 meV/Å
```

The last point's cell, positions and forces are:

```
  volume of cell :      428.65
      direct lattice vectors                 reciprocal lattice vectors
     7.153844924 -0.002028283  0.006592970     0.139778350 -0.076280200 -0.016283213
     3.540828190  6.488656746 -0.001530113     0.000083709  0.154059180 -0.043435133
     2.495544126  2.601897007  9.233424567    -0.000099792  0.000079996  0.108306608

 POSITION                                       TOTAL-FORCE (eV/Angst)
 -----------------------------------------------------------------------------------
      9.87176      3.44124      9.22668         0.000170      0.000065      0.001373
      6.29915      3.18845      9.08486         0.000372      0.003608      0.002504
      3.77395      4.91275      2.54819         0.000331      0.003635      0.001471
      9.24645      6.02783      5.92441        -0.000051     -0.000595     -0.000345
      7.35743      5.01819      2.66610        -0.000734      0.000109      0.000302
      9.20576      3.94351      4.24041        -0.003613     -0.006315     -0.004217
      3.86660      4.68627      7.26525         0.000694     -0.003296     -0.003693
      7.38897      2.79071      1.48653        -0.001650      0.001282     -0.001094
      9.13201      6.18558      1.33079        -0.001188     -0.002100     -0.002671
      7.44118      4.68456      7.32108         0.001680     -0.002000     -0.004765
     10.92079      7.24462      4.25084        -0.001007     -0.004973      0.000423
      9.21961      8.22761      7.09190         0.007177      0.004298     -0.001742
      5.61664      3.87774      4.24616        -0.009272      0.002932     -0.012043
      3.78145      2.67541      1.43008        -0.001658     -0.009765     -0.009943
      7.38980      7.22742      4.26718         0.001786     -0.002945     -0.002471
      5.53737      6.19957      1.34358         0.001125     -0.003504     -0.001295
      9.24241      2.34390      7.10216        -0.002984     -0.003218      0.003268
      2.02140      1.75341      2.81656         0.001375      0.005078      0.009206
      7.36566      2.81018      5.66790         0.005244     -0.003115      0.017905
      5.59115      1.76406      2.79144         0.001384      0.003890      0.005769
      3.92979      2.79717      5.66164         0.001099      0.012739     -0.001053
      5.64596      6.06725      7.21162        -0.000281      0.004189      0.003110
 -----------------------------------------------------------------------------------
    total drift:                                0.000840     -0.001861      0.001520
```

The levels, in eV, are:

```
on the mesh  k = -0.3333 0.3333 0.5000  spin 2  highest filled 4.3983  lowest empty 5.8955
on the mesh  k = 0.3333 0.3333 0.0000  spin 2  highest filled 4.3406  lowest empty 5.8766
```

The gap is 5.8766 − 4.3983 = 1.4783 eV.

Step 3:

```
point 1
DAV:  64    -0.208773517855E+03   -0.88715E-06   -0.10772E-05  4832   0.616E-02
   1 F= -.20877352E+03 E0= -.20877352E+03  d E =-.692567E-14  mag=    -4.0000
  in kB      -1.44006    -2.17880     2.13243     4.64637    -1.28538   -32.18502
  largest force 376.0 meV/Å
point 2
DAV:  37    -0.208792730057E+03    0.11649E-06   -0.36519E-06  3216   0.515E-02
   1 F= -.20879273E+03 E0= -.20879273E+03  d E =-.787417E-36  mag=    -4.0000
  in kB       0.69548    -3.16965    -3.97927    -0.46655    -1.76793   -11.75805
  largest force 683.2 meV/Å
point 3
DAV:  51    -0.208792766410E+03   -0.21560E-06   -0.22051E-06  2616   0.360E-02
   1 F= -.20879277E+03 E0= -.20879277E+03  d E =-.100865E-11  mag=    -4.0000
  in kB      -6.66383    -1.55720    -2.99790    -1.91974     1.01031    -8.71739
  largest force 691.0 meV/Å
point 4
DAV:  37    -0.208836724608E+03   -0.10751E-05   -0.73500E-07  2872   0.232E-02
   1 F= -.20883672E+03 E0= -.20883672E+03  d E =-.437419E-46  mag=    -4.0000
  in kB      -1.16313    -3.83444    -5.14699     0.72955    -1.22847   -13.44225
  largest force 266.7 meV/Å
point 5
DAV:  38    -0.208848017692E+03    0.41183E-06   -0.26161E-06  3352   0.549E-02
   1 F= -.20884802E+03 E0= -.20884802E+03  d E =-.271624E-65  mag=    -4.0000
  in kB      -4.03801    -2.13123    -1.50792     0.07515     1.29688   -14.55141
  largest force 321.4 meV/Å
point 6
DAV:  44    -0.208832590032E+03   -0.85458E-06   -0.61835E-06  4024   0.179E-02
   1 F= -.20883259E+03 E0= -.20883259E+03  d E =-.292884E-66  mag=    -4.0000
  in kB      -1.58902    -2.97697    -3.83984    -1.09168    -0.35211   -16.96467
  largest force 452.8 meV/Å
point 7
DAV:  39    -0.208857114265E+03   -0.32332E-06   -0.53517E-07  2848   0.146E-02
   1 F= -.20885711E+03 E0= -.20885711E+03  d E =-.253598E-60  mag=    -4.0000
  in kB      -3.69180    -3.08453    -2.41468     0.48433     0.54302   -15.11119
  largest force 68.1 meV/Å
point 8
DAV:  35    -0.208857625492E+03    0.10436E-05   -0.36639E-06  3344   0.333E-02
   1 F= -.20885763E+03 E0= -.20885763E+03  d E =-.305772E-14  mag=    -4.0000
  in kB      -2.65282    -3.19889    -3.55285     0.00245    -0.17338   -16.58874
  largest force 109.7 meV/Å
point 9
DAV:  21    -0.208859390933E+03   -0.63915E-06   -0.22663E-06  3032   0.195E-02
   1 F= -.20885939E+03 E0= -.20885939E+03  d E =-.349796E-15  mag=    -4.0000
  in kB      -2.94693    -2.93551    -3.11990     0.02260    -0.02896   -15.75980
  largest force 21.4 meV/Å
point 10
DAV:   7    -0.208859480949E+03    0.10779E-05   -0.30482E-06  3616   0.236E-02
   1 F= -.20885948E+03 E0= -.20885948E+03  d E =-.249581E-15  mag=    -4.0000
  in kB      -3.20424    -3.05047    -3.02662     0.16896     0.03500   -15.77204
  largest force 15.1 meV/Å
```

The last point's cell, positions and forces are:

```
  volume of cell :      430.12
      direct lattice vectors                 reciprocal lattice vectors
     7.152493811 -0.002815499  0.006664802     0.139801976 -0.076332047 -0.022158844
     3.537298268  6.488154277 -0.033070587     0.000100208  0.153855548 -0.042545480
     2.863212998  2.557347912  9.254780520    -0.000100320  0.000604750  0.107916193

 POSITION                                       TOTAL-FORCE (eV/Angst)
 -----------------------------------------------------------------------------------
     10.35087      3.33503      9.23765        -0.001197     -0.000202     -0.002198
      6.78933      3.09687      9.10655        -0.000589      0.000805     -0.001995
      3.91228      4.88884      2.54113         0.000819      0.001052      0.002735
      9.41383      6.03064      5.91544         0.001027     -0.001896      0.001298
      7.49401      4.98330      2.65509        -0.000464      0.000491      0.002389
      9.36489      3.92299      4.23426        -0.000859     -0.004246     -0.003113
      4.03808      4.68804      7.24059        -0.000224      0.000849      0.001995
      7.53533      2.74908      1.48521        -0.004800      0.003554     -0.004638
      9.25439      6.15342      1.31799         0.000611     -0.002916     -0.001048
      7.62352      4.68619      7.29540         0.000631     -0.003617     -0.002504
     11.07313      7.22353      4.22917        -0.004520     -0.003671     -0.006953
      9.40569      8.23379      7.07964        -0.002009     -0.001936      0.002133
      5.78100      3.85897      4.24369         0.003594     -0.004740     -0.004023
      3.93062      2.64903      1.43220        -0.000567     -0.000431     -0.000256
      7.54099      7.21060      4.25314        -0.003609      0.002608     -0.007044
      5.66537      6.17492      1.32691         0.000295     -0.002522     -0.002639
      9.42411      2.34986      7.12240         0.004796     -0.002065      0.002363
      2.17024      1.73304      2.82127         0.001010      0.001720      0.013030
      7.54289      2.79760      5.66963        -0.004802      0.014303     -0.000933
      5.73778      1.74000      2.80001         0.006875     -0.001710      0.002083
      4.09840      2.78907      5.65902         0.003977      0.002663      0.007007
      5.82306      6.05189      7.22036         0.000005      0.001908      0.002308
 -----------------------------------------------------------------------------------
    total drift:                               -0.000729     -0.001048      0.000789
```

The levels, in eV, are:

```
on the mesh  k = -0.3333 0.3333 0.0000  spin 2  highest filled 4.4335  lowest empty 5.8860
on the mesh  k = 0.3333 0.3333 0.0000  spin 2  highest filled 4.3151  lowest empty 5.8630
```

The gap is 5.8630 − 4.4335 = 1.4295 eV.

Step 4:

```
point 1
DAV:  54    -0.208580252824E+03   -0.86991E-06   -0.91066E-07  3072   0.125E-02
   1 F= -.20858025E+03 E0= -.20858025E+03  d E =-.783656E-51  mag=    -4.0000
  in kB      -1.82820    -2.08602     3.08155     4.97619    -1.43900   -36.36450
  largest force 386.2 meV/Å
point 2
DAV:  29    -0.208609766696E+03   -0.41657E-07   -0.57894E-07  3296   0.136E-02
   1 F= -.20860977E+03 E0= -.20860977E+03  d E =-.772495E-19  mag=    -4.0000
  in kB       2.13185    -3.55415    -4.67570    -0.64435    -2.27652   -14.43997
  largest force 776.5 meV/Å
point 3
DAV:  76    -0.208625919037E+03   -0.37983E-06   -0.24068E-07  2124   0.853E-03
   1 F= -.20862592E+03 E0= -.20862592E+03  d E =-.274208E-26  mag=    -4.0000
  in kB      -5.87301    -1.75292    -4.28215    -2.60959     0.35953    -9.36812
  largest force 634.1 meV/Å
point 4
DAV:  45    -0.208595921525E+03   -0.43640E-06   -0.47869E-07  3064   0.136E-02
   1 F= -.20859592E+03 E0= -.20859592E+03  d E =-.149633E-43  mag=    -4.0000
  in kB      -1.25373    -4.85804    -5.80654     1.55335    -0.58645   -23.32414
  largest force 507.9 meV/Å
point 5
DAV:  40    -0.208673299681E+03   -0.20802E-06   -0.94827E-07  2872   0.200E-02
   1 F= -.20867330E+03 E0= -.20867330E+03  d E =-.744717E-28  mag=    -4.0000
  in kB      -5.03106    -1.74163    -3.58494    -0.43954     0.43253   -12.39742
  largest force 154.8 meV/Å
point 6
DAV:  41    -0.208675521837E+03    0.60628E-06   -0.32055E-06  3008   0.149E-02
   1 F= -.20867552E+03 E0= -.20867552E+03  d E =-.648236E-41  mag=    -4.0000
  in kB      -2.15471    -2.96649    -3.42643     0.07615    -0.78859   -16.73934
  largest force 254.5 meV/Å
point 7
DAV:  34    -0.208679322299E+03    0.26832E-06   -0.52874E-07  2400   0.130E-02
   1 F= -.20867932E+03 E0= -.20867932E+03  d E =-.630780E-32  mag=    -4.0000
  in kB      -1.84708    -3.70641    -2.28640     0.67581     0.12523   -16.32907
  largest force 179.9 meV/Å
point 8
DAV:  23    -0.208684498164E+03   -0.44452E-06   -0.43346E-07  2704   0.138E-02
   1 F= -.20868450E+03 E0= -.20868450E+03  d E =-.278670E-37  mag=    -4.0000
  in kB      -3.60553    -3.05438    -3.12312    -0.01026    -0.19174   -13.47458
  largest force 69.8 meV/Å
point 9
DAV:  11    -0.208685317886E+03    0.30940E-06   -0.28550E-06  3576   0.184E-02
   1 F= -.20868532E+03 E0= -.20868532E+03  d E =-.148278E-30  mag=    -4.0000
  in kB      -3.37068    -2.73429    -3.33470     0.20742     0.10475   -14.89023
  largest force 59.6 meV/Å
point 10
DAV:   8    -0.208686098243E+03   -0.63239E-06   -0.56254E-06  3792   0.352E-02
   1 F= -.20868610E+03 E0= -.20868610E+03  d E =-.202616E-35  mag=    -4.0000
  in kB      -2.74525    -3.22490    -2.97537     0.04325     0.02843   -14.34104
  largest force 20.9 meV/Å
point 11
DAV:   9    -0.208686095740E+03   -0.83337E-06   -0.96843E-07  3224   0.204E-02
   1 F= -.20868610E+03 E0= -.20868610E+03  d E =-.131867E-35  mag=    -4.0000
  in kB      -3.12061    -2.91461    -3.13088     0.15962    -0.10330   -14.69036
  largest force 21.8 meV/Å
point 12
DAV:   8    -0.208686179291E+03   -0.15974E-06   -0.25255E-06  3536   0.211E-02
   1 F= -.20868618E+03 E0= -.20868618E+03  d E =-.116831E-32  mag=    -4.0000
  in kB      -3.20863    -2.95582    -3.13122     0.13675     0.02387   -14.37884
  largest force 19.1 meV/Å
```

The last point's cell, positions and forces are:

```
  volume of cell :      429.95
      direct lattice vectors                 reciprocal lattice vectors
     7.129376733  0.003274946  0.006817157     0.140326902 -0.076553527 -0.028258670
     3.528009924  6.497081114 -0.081382846    -0.000030949  0.153414332 -0.041333420
     3.224404253  2.494162225  9.254991180    -0.000103636  0.001405422  0.107707160

 POSITION                                       TOTAL-FORCE (eV/Angst)
 -----------------------------------------------------------------------------------
      3.70488      3.19041      9.19979         0.000259      0.002588     -0.001952
      7.29996      2.98782      9.07508        -0.000862      0.001036     -0.003267
      4.06461      4.85682      2.51033        -0.000772      0.002527      0.000829
      9.52900      6.04537      5.88216         0.002052     -0.001032      0.000133
      7.63065      4.94223      2.61520         0.001696     -0.003045     -0.001070
      9.49737      3.90523      4.21156         0.000313     -0.002093     -0.000583
      4.17146      4.69648      7.21516         0.000924     -0.001869      0.008186
      7.67686      2.69388      1.47289        -0.002515      0.002185     -0.001591
      9.38447      6.12041      1.28966        -0.001732      0.000418      0.001354
      7.75625      4.69455      7.24166        -0.000223      0.002582      0.005537
     11.20502      7.21173      4.19525        -0.002735      0.001836     -0.001050
      9.53027      8.25338      7.04401         0.001355     -0.002935      0.002252
      5.92103      3.84007      4.22675        -0.005677      0.001664      0.002047
      4.08822      2.61038      1.42259        -0.004478      0.002770     -0.003498
      7.67823      7.20157      4.21829        -0.002488      0.001659     -0.002016
      5.81490      6.14519      1.29197         0.000993     -0.002001      0.000290
      9.53889      2.36374      7.14096         0.000652      0.002421      0.000531
      2.33028      1.69918      2.82006        -0.012074      0.002524     -0.004684
      7.67543      2.79279      5.64460         0.004404     -0.003618      0.001901
      5.88295      1.70614      2.80131         0.017905     -0.000569      0.006480
      4.23444      2.78688      5.65126         0.001127     -0.005257      0.000106
      5.95934      6.04695      7.20482         0.001877     -0.001791     -0.009936
 -----------------------------------------------------------------------------------
    total drift:                               -0.000730      0.000381      0.002829
```

The levels, in eV, are:

```
on the mesh  k = -0.3333 0.3333 0.0000  spin 2  highest filled 4.5015  lowest empty 5.8957
on the mesh  k = 0.0000 0.0000 0.0000  spin 2  highest filled 4.2636  lowest empty 5.8607
```

The gap is 5.8607 − 4.5015 = 1.3592 eV.

The table follows the longest of each kind of bond that the unstrained crystal has, which are the contacts within 1.2 times an atom's nearest distance and under 1 Å longer than the sum of the covalent radii, or else under 1.1 times that sum, counting only a cation's distances to anions. Together, the steps are:

| strain (%) | stress (GPa) | energy (meV/atom) | volume (Å³/atom) | space group | gap on the mesh (eV) | cell's moment (μB) | largest atom's moment (μB) | longest Mg–S (Å) | longest V–S (Å) |
| --- | --- | --- | --- | --- | --- | --- | --- | --- | --- |
| 0.00 | -0.005 | 0.00 | 19.329 | P1 | 1.417 | 4.00 | 1.84 | 2.915 | 2.623 |
| 4.01 | 0.613 | 1.63 | 19.385 | P1 | 1.427 | 4.00 | 1.83 | 3.040 | 2.617 |
| 8.03 | 1.095 | 5.72 | 19.484 | P1 | 1.478 | 4.00 | 1.83 | 3.387 | 2.624 |
| 12.05 | 1.577 | 12.32 | 19.551 | P1 | 1.429 | 4.00 | 1.83 | 3.686 | 2.626 |
| 16.04 | 1.438 | 20.20 | 19.543 | P1 | 1.359 | 4.00 | 1.84 | 4.021 | 2.611 |

In the relaxed steps the other five stresses stay within 0.014 GPa of the unstrained cell's. The first step's rise in stress over its strain is 15.4 GPa, where the elastic tensor, calculated separately, gives 18.1 for a very small one. The work of a step is the mean of stress times volume at its two ends, times its logarithmic strain, summed over the components. Up to step 3 that comes to 12.1 meV per atom, against a rise in energy of 12.3.

The highest stress is 1.58 GPa, at step 3, so the peak lies at a strain between 8.0 and 16.0%. If the curve bends downwards, no step rises by more than the one before it, so the peak is at most 2 × 1.577 − 1.095 = 2.06 GPa. The strength is then 1.58 to 2.06 GPa. At step 4 the bond that has stretched most in proportion, which need not be the longest, is Mg–S, from 2.77 Å at rest to 4.02.

### All the loads

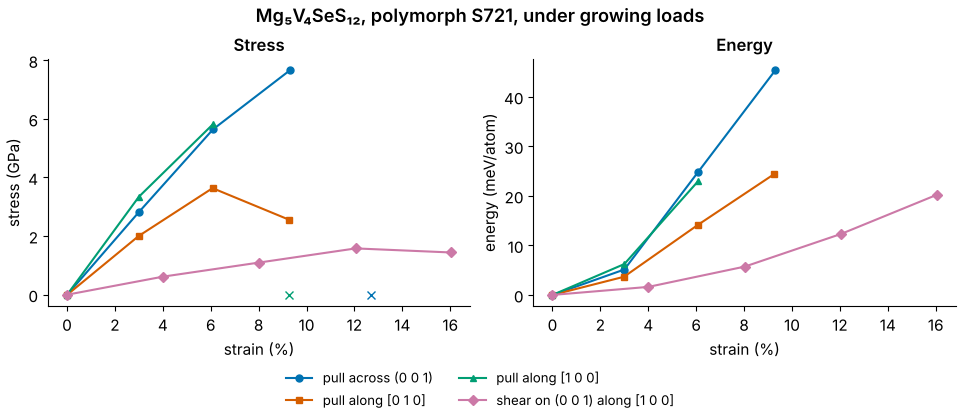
The stress (left) and the energy (right) of polymorph S721 along each load, with the other strains and the atoms relaxed at every step. A curve's peak, which lies near its highest point, is its ideal strength. A curve that ends without a peak gives only a lower bound on its strength. A cross at zero stress marks the strain of a further step, which isn't drawn since its atoms didn't settle.

In the pull across (0 0 1), the atoms were still moving when the last step stopped, with a force of 421 meV/Å. In the pull along [0 1 0], step 3 stopped short of the limits, with a force of 31 meV/Å. In the pull along [1 0 0], the atoms were still moving when the last step stopped, with a force of 161 meV/Å. These strengths are for a perfect crystal at 0 K, with its symmetry kept, and along these loads alone. The weakest direction may be another, and vibrations and flaws would lower them all. Their ranges come from the steps' size alone, and leave out the k-mesh and the functional's error.

## Vibrations at the zone centre, in DFT: polymorph S721 of Mg5V4SeS12

### The relaxed cell

A calculation with spin can converge on a state that isn't the lowest. With a U, here 4.3 eV on V, several fillings of a partly filled shell can each be self-consistent too. So a single point in r²SCAN+rVV10+U came before the relaxation, on a coarse k-mesh and with scf.lower_state_search set to standard. At that setting our DFT code can try other magnetic orders of the same cell and keep a lower one. It doesn't always try any, and no setting proves that a state is the lowest.

That run ended at an energy of -37651.5818 eV, with a net moment of 0.00 μB in its cell. It left the order that it started from, going from parallel moments on 4 V to opposed moments (2 V up, 2 V down). The relaxed cell has a net moment of 0.00 μB, with opposed moments (2 V up, 2 V down). The table has each atom that was given a starting moment or ended either run with at least 0.3 μB. These moments needn't add up to the cell's.

| Atom | Start (μB) | After the single point (μB) | Relaxed (μB) |
|---|---:|---:|---:|
| V1 | 1.73 | 1.88 | 1.94 |
| V2 | 1.73 | -1.83 | -1.90 |
| V3 | 1.73 | 1.86 | 1.92 |
| V4 | 1.73 | -1.85 | -1.89 |

Frequencies are curvatures of the energy at its minimum, and a low one moves a lot with a small error in the structure. So the cell and the atoms were relaxed again with the settings that give the forces: r²SCAN+rVV10 with a Hubbard U of 4.3 eV on V in our DFT code, with projector-augmented waves up to 500 eV and a mesh of 5×5×3 k-points through Γ. All the runs here are without spin–orbit coupling. Our DFT code's steps follow, between which the energy can also shift slightly as the basis follows the cell. The aim was forces under 0.004 eV/Å and stresses under 0.01 GPa.

| Step | Energy above the lowest (meV/atom) | Largest force component (eV/Å) | Pressure (GPa) |
| --- | --- | --- | --- |
| 1 | 17.822 | 1.1586 | 3.388 |
| 2 | 3.388 | 0.2940 | 0.075 |
| 3 | 0.712 | 0.1735 | -0.130 |
| 4 | 0.385 | 0.0784 | -0.035 |
| 5 | 0.185 | 0.0241 | 0.008 |
| 6 | 0.165 | 0.0091 | 0.009 |
| 7 | 0.161 | 0.0042 | -0.003 |
| 8 | 0.161 | 0.0017 | 0.001 |
| 9 | 0.000 | 0.0017 | 0.003 |

The volume went from 18.736 to 19.455 Å³ per atom. The total energy at rest is -1711.4535 eV per atom, which compares only with runs of the same build and settings and the same U. The space group is P1 and the point group 1. The gap on this mesh is 1.25 eV. The primitive cell that it returned, averaged over that symmetry, has these vectors, as rows in Å. They fix the Cartesian axes x, y and z of every tensor below:

```
 7.1544  -0.0013  -0.0063
 3.5424   6.5104   0.0525
 1.7432   2.6973   9.2097
```

| Atom | Fractional coordinates in the primitive cell | Moment (μB) |
| --- | --- | --- |
| Mg1 | 0.92011 0.14656 0.99732 | 0.00 |
| Mg2 | 0.44191 0.11105 0.97914 | 0.00 |
| Mg3 | 0.09986 0.64816 0.27149 | 0.01 |
| Mg4 | 0.75368 0.66816 0.63915 | -0.01 |
| Mg5 | 0.58870 0.66416 0.28775 | 0.01 |
| S1 | 0.92307 0.42295 0.46060 | 0.03 |
| S2 | 0.10067 0.39776 0.79697 | 0.02 |
| S3 | 0.77088 0.37370 0.16009 | -0.10 |
| S4 | 0.75730 0.90350 0.14176 | 0.00 |
| S5 | 0.60134 0.39212 0.79314 | 0.04 |
| S6 | 0.91064 0.93052 0.46319 | -0.04 |
| S7 | 0.57045 0.95128 0.76883 | 0.06 |
| S8 | 0.42280 0.41087 0.45848 | 0.04 |
| S9 | 0.27649 0.35433 0.15205 | -0.11 |
| S10 | 0.42024 0.92709 0.46051 | -0.07 |
| S11 | 0.25339 0.90226 0.14412 | -0.01 |
| S12 | 0.02770 0.04093 0.77090 | 0.11 |
| V1 | 0.09547 0.14752 0.30484 | 1.94 |
| V2 | 0.73923 0.18354 0.61219 | -1.90 |
| V3 | 0.59228 0.15196 0.30231 | 1.92 |
| V4 | 0.25805 0.18319 0.61879 | -1.89 |
| Se1 | 0.24643 0.61860 0.77879 | 0.00 |

The spins are collinear and not all parallel, with 0.0 μB in the cell: opposed moments (2 V up, 2 V down), reached from a parallel start; the lowest order of the magnetic calculations needs a larger cell.

The U is the same as in the magnetic calculations, where it is calculated by linear response. A U belongs to its program's projectors, so this one is our DFT code's alone.

The tensors are averaged over the crystal's symmetry without its spins, which this order may break slightly.

### Displaced cells and force constants

Each atom that symmetry doesn't relate to an earlier one was moved by 0.015 Å, in as many directions as its site's symmetry needs, and in both senses unless symmetry turns one into the other. That takes 132 cells, where there would be 132 without symmetry. Our DFT code returned these energies in eV (at zero smearing) and forces along x, y and z in eV/Å, with the shifts in Å:

```
at rest; energy -37651.977127
Mg1 0.00025 0.00002 -0.00018
Mg2 -0.00041 0.00015 -0.00014
Mg3 0.00044 -0.00016 -0.00023
Mg4 -0.00018 -0.00002 0.00002
Mg5 0.00009 0.00007 -0.00011
S1 0.00033 0.00007 0.00068
S2 0.00112 -0.00096 -0.00082
S3 0.00000 -0.00058 -0.00039
S4 -0.00028 0.00031 -0.00092
S5 -0.00152 -0.00122 -0.00127
S6 0.00024 -0.00043 0.00062
S7 -0.00007 0.00129 0.00010
S8 -0.00063 0.00021 0.00095
S9 -0.00017 -0.00062 -0.00086
S10 0.00004 -0.00004 0.00038
S11 0.00029 0.00084 -0.00069
S12 0.00048 -0.00085 -0.00023
V1 -0.00011 -0.00009 -0.00034
V2 0.00021 0.00031 0.00164
V3 -0.00003 0.00006 0.00001
V4 -0.00019 0.00000 0.00107
Se1 0.00009 0.00164 0.00069

Mg1 moved by 0.01500 0.00000 -0.00001; energy -37651.976684
Mg1 -0.05927 0.00059 -0.00101
Mg2 0.02075 0.00006 -0.00001
Mg3 -0.00847 -0.00015 -0.00029
Mg4 -0.00364 -0.00039 -0.00032
Mg5 0.00953 0.00031 -0.00005
S1 0.00170 -0.00195 0.00266
S2 0.00059 -0.00182 -0.00275
S3 0.00005 -0.00052 -0.00004
S4 0.01816 0.01241 -0.01046
S5 -0.00070 -0.00105 0.00142
S6 0.00076 -0.00090 0.00097
S7 -0.00141 0.00107 0.00006
S8 -0.00009 0.00242 -0.00124
S9 -0.00163 -0.00061 -0.00097
S10 -0.00137 0.00032 -0.00007
S11 0.01838 -0.01137 0.00881
S12 0.00203 -0.00094 0.00036
V1 0.00146 0.00676 0.00677
V2 0.00059 0.00423 0.00238
V3 0.00078 -0.00686 -0.00691
V4 -0.00233 -0.00302 -0.00009
Se1 0.00412 0.00144 0.00077

Mg1 moved by -0.01500 0.00000 0.00001; energy -37651.976676
Mg1 0.05987 0.00105 -0.00091
Mg2 -0.02157 0.00018 -0.00026
Mg3 0.00935 -0.00013 -0.00019
Mg4 0.00327 0.00037 0.00034
Mg5 -0.00935 -0.00017 -0.00021
S1 -0.00101 0.00212 -0.00129
S2 0.00188 0.00003 0.00096
S3 -0.00005 -0.00100 -0.00100
S4 -0.01977 -0.01265 0.00957
S5 -0.00260 -0.00126 -0.00417
S6 -0.00028 0.00002 0.00027
S7 0.00124 0.00150 0.00018
S8 -0.00119 -0.00200 0.00313
S9 0.00129 -0.00061 -0.00078
S10 0.00147 -0.00042 0.00085
S11 -0.01681 0.01222 -0.00927
S12 -0.00110 -0.00058 -0.00045
V1 -0.00173 -0.00691 -0.00742
V2 -0.00012 -0.00363 0.00088
V3 -0.00080 0.00700 0.00699
V4 0.00195 0.00303 0.00222
Se1 -0.00395 0.00187 0.00057

Mg1 moved by 0.00717 0.01318 0.00011; energy -37651.976560
Mg1 -0.02778 -0.07096 -0.03186
Mg2 0.00968 -0.00537 0.00495
Mg3 -0.00367 0.00523 -0.00653
Mg4 -0.00198 0.00139 -0.00296
Mg5 0.00432 0.00778 -0.00196
S1 0.00004 -0.00060 0.00134
S2 -0.00099 -0.00097 -0.00283
S3 0.00013 0.03634 0.02362
S4 0.01915 0.01588 -0.01213
S5 0.00027 -0.00123 -0.00115
S6 0.00058 0.00094 0.00083
S7 -0.00091 0.00076 -0.00031
S8 0.00103 0.00181 -0.00140
S9 -0.00106 -0.00053 -0.00058
S10 -0.00057 0.00267 0.00011
S11 -0.00163 0.00495 -0.00265
S12 0.00072 0.01193 0.02117
V1 0.00710 -0.00422 0.00559
V2 0.00393 -0.00155 0.00256
V3 -0.00584 -0.01004 -0.00052
V4 -0.00418 -0.00506 0.00142
Se1 0.00167 0.01088 0.00328

Mg1 moved by -0.00717 -0.01318 -0.00011; energy -37651.976555
Mg1 0.02964 0.07020 0.02977
Mg2 -0.01055 0.00569 -0.00522
Mg3 0.00459 -0.00555 0.00614
Mg4 0.00159 -0.00142 0.00296
Mg5 -0.00416 -0.00764 0.00172
S1 0.00068 0.00075 0.00007
S2 0.00343 -0.00076 0.00105
S3 -0.00032 -0.03591 -0.02289
S4 -0.02107 -0.01604 0.01140
S5 -0.00327 -0.00124 -0.00126
S6 -0.00009 -0.00180 0.00041
S7 0.00070 0.00180 0.00052
S8 -0.00231 -0.00146 0.00327
S9 0.00071 -0.00071 -0.00115
S10 0.00068 -0.00281 0.00060
S11 0.00203 -0.00313 0.00115
S12 0.00028 -0.01386 -0.02228
V1 -0.00730 0.00400 -0.00624
V2 -0.00346 0.00217 0.00066
V3 0.00579 0.01015 0.00053
V4 0.00387 0.00513 0.00077
Se1 -0.00148 -0.00756 -0.00198

Mg1 moved by 0.00268 0.00415 0.01416; energy -37651.976121
Mg1 -0.01080 -0.05435 -0.12371
Mg2 0.00334 0.00389 -0.01153
Mg3 -0.00109 -0.00437 0.00657
Mg4 -0.00080 -0.00273 0.00626
Mg5 0.00167 0.00163 0.00968
S1 -0.00055 0.00037 -0.00531
S2 -0.00357 -0.00429 0.00629
S3 0.00048 0.04014 0.02421
S4 -0.00677 -0.00502 0.00461
S5 0.00409 -0.00531 0.00749
S6 0.00074 -0.00196 -0.00484
S7 -0.00052 -0.00017 0.00006
S8 0.00022 0.00294 -0.00666
S9 -0.00080 -0.00128 -0.00180
S10 -0.00074 0.00038 -0.00552
S11 0.01292 -0.00839 0.00827
S12 -0.00024 0.03313 0.04222
V1 0.00884 0.00204 0.01408
V2 0.00815 0.00142 0.01229
V3 -0.00826 -0.00032 0.01142
V4 -0.00688 -0.00145 0.01017
Se1 0.00056 0.00369 -0.00423

Mg1 moved by -0.00268 -0.00415 -0.01416; energy -37651.976115
Mg1 0.01094 0.05427 0.12527
Mg2 -0.00418 -0.00358 0.01129
Mg3 0.00197 0.00405 -0.00706
Mg4 0.00044 0.00270 -0.00623
Mg5 -0.00148 -0.00148 -0.00991
S1 0.00123 -0.00025 0.00671
S2 0.00593 0.00247 -0.00796
S3 -0.00054 -0.03887 -0.02353
S4 0.00626 0.00566 -0.00658
S5 -0.00743 0.00308 -0.01031
S6 -0.00025 0.00110 0.00609
S7 0.00038 0.00273 0.00015
S8 -0.00150 -0.00254 0.00856
S9 0.00045 0.00005 0.00008
S10 0.00083 -0.00045 0.00630
S11 -0.01193 0.00969 -0.00945
S12 0.00128 -0.03706 -0.04590
V1 -0.00891 -0.00217 -0.01460
V2 -0.00773 -0.00081 -0.00905
V3 0.00809 0.00043 -0.01133
V4 0.00657 0.00148 -0.00812
Se1 -0.00042 -0.00045 0.00557

Mg2 moved by 0.01500 0.00000 -0.00001; energy -37651.976636
Mg1 0.02141 0.00004 -0.00016
Mg2 -0.06511 0.00207 -0.00354
Mg3 0.00982 -0.00004 -0.00015
Mg4 0.00612 0.00056 0.00037
Mg5 -0.00860 -0.00015 -0.00023
S1 -0.00049 0.00206 -0.00117
S2 0.00316 0.00099 -0.00293
S3 -0.00103 -0.00059 -0.00045
S4 0.02058 -0.01066 0.01248
S5 -0.00067 -0.00392 0.00142
S6 -0.00015 0.00047 -0.00031
S7 0.00147 0.00141 0.00023
S8 0.00011 -0.00196 0.00295
S9 0.00187 -0.00077 -0.00099
S10 0.00148 -0.00089 0.00133
S11 0.01861 0.01037 -0.01178
S12 -0.00166 -0.00062 -0.00056
V1 -0.00093 -0.00657 -0.00535
V2 -0.00089 -0.00387 -0.00101
V3 0.00069 0.00657 0.00495
V4 0.00171 0.00352 0.00425
Se1 -0.00750 0.00203 0.00065

Mg2 moved by -0.01500 0.00000 0.00001; energy -37651.976648
Mg1 -0.02091 0.00003 -0.00014
Mg2 0.06424 -0.00078 0.00130
Mg3 -0.00893 -0.00026 -0.00033
Mg4 -0.00648 -0.00056 -0.00032
Mg5 0.00879 0.00031 -0.00002
S1 0.00112 -0.00191 0.00255
S2 -0.00119 -0.00266 0.00103
S3 0.00104 -0.00057 -0.00035
S4 -0.02001 0.01056 -0.01319
S5 -0.00215 0.00167 -0.00415
S6 0.00064 -0.00130 0.00158
S7 -0.00162 0.00134 0.00019
S8 -0.00135 0.00238 -0.00105
S9 -0.00220 -0.00061 -0.00082
S10 -0.00139 0.00079 -0.00059
S11 -0.01908 -0.00937 0.01148
S12 0.00262 -0.00112 0.00013
V1 0.00075 0.00642 0.00467
V2 0.00126 0.00446 0.00426
V3 -0.00078 -0.00643 -0.00490
V4 -0.00202 -0.00352 -0.00213
Se1 0.00767 0.00113 0.00081

Mg2 moved by 0.00717 0.01318 0.00011; energy -37651.976702
Mg1 0.01033 -0.00548 0.00484
Mg2 -0.02969 -0.04826 -0.00752
Mg3 0.00533 0.00733 -0.00151
Mg4 0.00251 0.00573 -0.00103
Mg5 -0.00438 0.00409 -0.00689
S1 0.00053 0.00195 0.00026
S2 0.00002 0.00097 -0.00289
S3 -0.00031 -0.00066 0.00003
S4 0.00065 0.00242 -0.00113
S5 0.00086 -0.00344 -0.00097
S6 0.00092 0.00274 0.00003
S7 -0.00011 0.01868 0.01302
S8 -0.00113 -0.00075 0.00024
S9 0.00093 0.01498 0.00692
S10 -0.00005 -0.00007 -0.00018
S11 0.01679 0.01239 -0.01157
S12 -0.00171 -0.00162 0.00038
V1 -0.00602 -0.01016 -0.00068
V2 -0.00410 -0.00706 0.00138
V3 0.00563 -0.00231 0.00489
V4 0.00671 -0.00306 0.00421
Se1 -0.00372 0.01162 -0.00186

Mg2 moved by -0.00717 -0.01318 -0.00011; energy -37651.976703
Mg1 -0.00980 0.00551 -0.00517
Mg2 0.02969 0.04829 0.00679
Mg3 -0.00447 -0.00762 0.00103
Mg4 -0.00286 -0.00574 0.00109
Mg5 0.00460 -0.00393 0.00674
S1 0.00012 -0.00180 0.00111
S2 0.00220 -0.00287 0.00123
S3 0.00031 -0.00050 -0.00088
S4 -0.00145 -0.00166 -0.00091
S5 -0.00354 0.00121 -0.00188
S6 -0.00039 -0.00355 0.00123
S7 -0.00001 -0.01667 -0.01362
S8 -0.00010 0.00114 0.00172
S9 -0.00134 -0.01535 -0.00786
S10 0.00011 -0.00003 0.00090
S11 -0.01718 -0.01109 0.01110
S12 0.00267 -0.00014 -0.00078
V1 0.00584 0.00999 0.00001
V2 0.00450 0.00770 0.00180
V3 -0.00571 0.00241 -0.00480
V4 -0.00704 0.00307 -0.00206
Se1 0.00384 -0.00834 0.00320

Mg2 moved by 0.00268 0.00415 0.01416; energy -37651.976446
Mg1 0.00413 0.00380 -0.01161
Mg2 -0.01422 -0.02019 -0.08727
Mg3 0.00244 0.00055 0.00903
Mg4 0.00082 0.00179 0.00908
Mg5 -0.00160 -0.00486 0.00838
S1 0.00059 0.00081 -0.00615
S2 0.00265 -0.00064 0.00071
S3 -0.00006 -0.00133 -0.00091
S4 0.01729 -0.00983 0.01210
S5 -0.00190 -0.00212 0.00020
S6 0.00186 -0.00044 -0.00704
S7 -0.00035 0.02652 0.02225
S8 -0.00167 0.00137 -0.00620
S9 0.00018 0.01588 0.00611
S10 -0.00150 -0.00121 -0.00622
S11 -0.00918 -0.00487 0.00721
S12 -0.00111 -0.00051 -0.00073
V1 -0.00672 -0.00099 0.01003
V2 -0.00332 -0.00099 0.01357
V3 0.00638 0.00248 0.01203
V4 0.00667 -0.00035 0.01400
Se1 -0.00137 -0.00486 0.00145

Mg2 moved by -0.00268 -0.00415 -0.01416; energy -37651.976445
Mg1 -0.00362 -0.00375 0.01126
Mg2 0.01286 0.02159 0.08789
Mg3 -0.00155 -0.00083 -0.00946
Mg4 -0.00119 -0.00183 -0.00905
Mg5 0.00177 0.00494 -0.00858
S1 0.00007 -0.00067 0.00751
S2 -0.00059 -0.00110 -0.00249
S3 0.00006 0.00017 0.00011
S4 -0.01710 0.00995 -0.01351
S5 -0.00111 -0.00025 -0.00274
S6 -0.00135 -0.00037 0.00831
S7 0.00025 -0.02593 -0.02402
S8 0.00041 -0.00098 0.00816
S9 -0.00055 -0.01588 -0.00706
S10 0.00157 0.00115 0.00699
S11 0.00965 0.00644 -0.00862
S12 0.00208 -0.00121 0.00029
V1 0.00642 0.00082 -0.01064
V2 0.00379 0.00162 -0.01043
V3 -0.00634 -0.00233 -0.01189
V4 -0.00711 0.00034 -0.01198
Se1 0.00156 0.00812 -0.00006

Mg3 moved by 0.01500 0.00000 -0.00001; energy -37651.976536
Mg1 -0.00866 0.00015 -0.00015
Mg2 0.00896 0.00063 0.00008
Mg3 -0.07914 -0.00350 0.00586
Mg4 -0.00050 -0.00292 -0.00295
Mg5 0.02137 0.00011 -0.00012
S1 0.00704 -0.00036 -0.00378
S2 0.00159 -0.00200 0.00104
S3 -0.00010 -0.00071 -0.00049
S4 0.02093 -0.01133 0.01270
S5 -0.00195 -0.00081 -0.00214
S6 0.00088 -0.00002 0.00059
S7 -0.00056 0.00158 -0.00065
S8 0.00325 0.00330 0.00173
S9 -0.00030 -0.00090 -0.00142
S10 -0.00105 0.00037 0.00003
S11 0.02400 0.01407 -0.01608
S12 0.00039 -0.00113 -0.00028
V1 0.00065 0.01203 0.00615
V2 0.01204 0.00102 0.00399
V3 0.00047 -0.01118 -0.00628
V4 -0.00978 0.00016 0.00134
Se1 0.00047 0.00148 0.00082

Mg3 moved by -0.01500 0.00000 0.00001; energy -37651.976523
Mg1 0.00916 -0.00015 -0.00019
Mg2 -0.00979 -0.00031 -0.00031
Mg3 0.08009 0.00141 -0.00565
Mg4 0.00015 0.00291 0.00301
Mg5 -0.02118 0.00008 -0.00008
S1 -0.00698 0.00018 0.00571
S2 0.00065 0.00007 -0.00270
S3 0.00011 -0.00043 -0.00031
S4 -0.02257 0.01293 -0.01545
S5 -0.00109 -0.00161 -0.00038
S6 -0.00040 -0.00082 0.00067
S7 0.00040 0.00098 0.00085
S8 -0.00408 -0.00310 0.00061
S9 -0.00004 -0.00001 -0.00013
S10 0.00113 -0.00044 0.00076
S11 -0.02229 -0.01137 0.01375
S12 0.00063 -0.00055 -0.00017
V1 -0.00082 -0.01222 -0.00683
V2 -0.01160 -0.00041 -0.00080
V3 -0.00058 0.01128 0.00629
V4 0.00939 -0.00018 0.00078
Se1 -0.00029 0.00180 0.00055

Mg3 moved by 0.00717 0.01318 0.00011; energy -37651.976511
Mg1 -0.00404 0.00548 -0.00563
Mg2 0.00417 0.00781 -0.00150
Mg3 -0.04047 -0.07168 0.01830
Mg4 -0.00198 -0.00385 -0.00081
Mg5 0.01045 -0.00520 0.00497
S1 0.00608 0.00178 -0.00406
S2 0.00130 -0.00139 0.00028
S3 -0.00019 -0.00187 -0.00149
S4 -0.00216 0.00203 -0.00363
S5 -0.00229 -0.00224 -0.00169
S6 0.00060 -0.00868 -0.00131
S7 0.00026 0.00091 0.00100
S8 0.00053 0.00059 -0.00005
S9 -0.00031 0.02532 0.01635
S10 -0.00006 -0.00149 -0.00028
S11 0.02537 0.01539 -0.01826
S12 0.00003 -0.00139 0.00101
V1 0.01038 0.01849 -0.00003
V2 0.00558 0.00929 0.00372
V3 -0.00899 0.00631 -0.00536
V4 -0.00466 0.00358 -0.00291
Se1 0.00039 0.00085 0.00136

Mg3 moved by -0.00717 -0.01318 -0.00011; energy -37651.976507
Mg1 0.00450 -0.00545 0.00522
Mg2 -0.00498 -0.00749 0.00127
Mg3 0.03986 0.07254 -0.01698
Mg4 0.00161 0.00381 0.00087
Mg5 -0.01025 0.00534 -0.00517
S1 -0.00596 -0.00189 0.00595
S2 0.00093 -0.00052 -0.00194
S3 0.00022 0.00072 0.00070
S4 0.00179 -0.00158 0.00190
S5 -0.00074 -0.00019 -0.00085
S6 -0.00009 0.00793 0.00263
S7 -0.00044 0.00163 -0.00080
S8 -0.00185 -0.00015 0.00189
S9 0.00015 -0.02841 -0.01922
S10 0.00014 0.00140 0.00104
S11 -0.02313 -0.01271 0.01561
S12 0.00095 -0.00034 -0.00144
V1 -0.01060 -0.01869 -0.00064
V2 -0.00513 -0.00860 -0.00051
V3 0.00892 -0.00619 0.00539
V4 0.00432 -0.00356 0.00507
Se1 -0.00022 0.00244 0.00002

Mg3 moved by 0.00268 0.00415 0.01416; energy -37651.976770
Mg1 -0.00138 -0.00509 0.00694
Mg2 0.00138 0.00108 0.00912
Mg3 -0.00897 -0.00578 -0.04672
Mg4 -0.00292 0.00115 0.00293
Mg5 0.00373 0.00363 -0.00981
S1 -0.00433 -0.00086 0.00861
S2 0.00100 -0.00012 -0.00206
S3 -0.00028 0.00031 0.00179
S4 0.01347 -0.00739 0.01073
S5 -0.00188 -0.00127 -0.00363
S6 0.00023 -0.00795 0.00245
S7 0.00070 0.00210 -0.00200
S8 0.00429 0.00110 0.00669
S9 -0.00056 0.02542 0.01947
S10 0.00081 0.00025 0.00433
S11 -0.00609 -0.00285 0.00585
S12 -0.00075 -0.00028 -0.00362
V1 0.00993 0.00244 -0.01348
V2 0.00290 0.00135 0.01133
V3 -0.00931 -0.00182 -0.01471
V4 -0.00247 -0.00556 0.00511
Se1 0.00047 0.00016 0.00068

Mg3 moved by -0.00268 -0.00415 -0.01416; energy -37651.976775
Mg1 0.00189 0.00516 -0.00726
Mg2 -0.00221 -0.00078 -0.00932
Mg3 0.01006 0.00695 0.04607
Mg4 0.00251 -0.00120 -0.00285
Mg5 -0.00355 -0.00347 0.00955
S1 0.00478 0.00087 -0.00713
S2 0.00122 -0.00176 0.00041
S3 0.00028 -0.00146 -0.00257
S4 -0.01437 0.00835 -0.01268
S5 -0.00116 -0.00116 0.00108
S6 0.00026 0.00725 -0.00104
S7 -0.00090 0.00045 0.00218
S8 -0.00512 -0.00099 -0.00446
S9 0.00029 -0.02819 -0.02171
S10 -0.00072 -0.00035 -0.00359
S11 0.00654 0.00444 -0.00708
S12 0.00170 -0.00148 0.00320
V1 -0.01012 -0.00259 0.01275
V2 -0.00246 -0.00066 -0.00804
V3 0.00923 0.00196 0.01470
V4 0.00212 0.00556 -0.00292
Se1 -0.00029 0.00313 0.00070

Mg4 moved by 0.01500 0.00000 -0.00001; energy -37651.976826
Mg1 -0.00321 -0.00012 -0.00013
Mg2 0.00589 -0.00021 -0.00018
Mg3 0.00011 -0.00201 -0.00252
Mg4 -0.04001 0.00031 0.00096
Mg5 0.00085 0.00248 0.00284
S1 0.00224 0.00007 0.00090
S2 0.00484 -0.00540 0.00542
S3 0.00002 -0.00029 -0.00007
S4 0.00053 -0.00035 0.00012
S5 0.00209 0.00323 -0.00639
S6 0.00561 -0.00131 -0.00183
S7 0.00106 0.00031 -0.00038
S8 -0.00120 0.00038 0.00081
S9 -0.00104 -0.00082 -0.00131
S10 0.00366 0.00186 0.00090
S11 -0.00043 0.00147 -0.00180
S12 0.00069 -0.00032 -0.00036
V1 0.01199 -0.00029 -0.00025
V2 0.00048 0.01134 0.00714
V3 -0.00894 -0.00062 -0.00032
V4 0.00045 -0.01069 -0.00379
Se1 0.01428 0.00102 0.00023

Mg4 moved by -0.01500 0.00000 0.00001; energy -37651.976831
Mg1 0.00371 0.00018 -0.00020
Mg2 -0.00672 0.00052 -0.00013
Mg3 0.00075 0.00169 0.00203
Mg4 0.03959 0.00011 -0.00101
Mg5 -0.00065 -0.00234 -0.00308
S1 -0.00157 0.00016 0.00055
S2 -0.00213 0.00306 -0.00654
S3 -0.00005 -0.00087 -0.00072
S4 -0.00109 0.00099 -0.00197
S5 -0.00560 -0.00612 0.00434
S6 -0.00467 0.00082 0.00259
S7 -0.00123 0.00200 0.00042
S8 -0.00006 0.00003 0.00110
S9 0.00074 -0.00042 -0.00040
S10 -0.00400 -0.00165 -0.00059
S11 0.00100 0.00019 0.00043
S12 0.00025 -0.00143 -0.00008
V1 -0.01221 0.00015 -0.00037
V2 -0.00007 -0.01071 -0.00389
V3 0.00888 0.00073 0.00034
V4 -0.00077 0.01072 0.00595
Se1 -0.01412 0.00225 0.00125

Mg4 moved by 0.00717 0.01318 0.00011; energy -37651.976615
Mg1 -0.00173 0.00154 -0.00303
Mg2 0.00309 0.00545 -0.00011
Mg3 -0.00229 -0.00349 0.00100
Mg4 -0.01892 -0.06739 -0.00838
Mg5 0.00300 -0.00141 0.00351
S1 0.00208 0.00302 0.00610
S2 -0.00167 0.00153 -0.00264
S3 -0.00006 -0.00198 0.00016
S4 -0.00041 0.00027 -0.00056
S5 0.00397 0.00623 -0.00763
S6 0.00526 -0.00123 -0.00268
S7 0.00029 0.02642 0.02003
S8 -0.00101 -0.00071 0.00145
S9 -0.00062 -0.00232 -0.00059
S10 0.00002 0.00101 -0.00015
S11 0.00046 0.00031 -0.00065
S12 0.00104 0.00025 -0.00095
V1 0.00606 0.00984 -0.00105
V2 0.01028 0.01845 0.00254
V3 -0.00447 0.00282 -0.00400
V4 -0.01179 0.00751 -0.00478
Se1 0.00739 -0.00609 0.00241

Mg4 moved by -0.00717 -0.01318 -0.00011; energy -37651.976621
Mg1 0.00225 -0.00148 0.00270
Mg2 -0.00393 -0.00512 -0.00022
Mg3 0.00318 0.00318 -0.00147
Mg4 0.01897 0.06649 0.00778
Mg5 -0.00282 0.00157 -0.00374
S1 -0.00138 -0.00354 -0.00532
S2 0.00387 -0.00335 0.00097
S3 0.00005 0.00082 -0.00096
S4 -0.00014 0.00036 -0.00128
S5 -0.00777 -0.00917 0.00577
S6 -0.00422 0.00069 0.00342
S7 -0.00072 -0.02227 -0.01870
S8 -0.00024 0.00112 0.00049
S9 0.00030 0.00109 -0.00112
S10 0.00012 -0.00113 0.00095
S11 0.00011 0.00135 -0.00073
S12 -0.00010 -0.00200 0.00052
V1 -0.00625 -0.00994 0.00044
V2 -0.00987 -0.01780 0.00064
V3 0.00435 -0.00269 0.00401
V4 0.01145 -0.00750 0.00691
Se1 -0.00723 0.00932 -0.00106

Mg4 moved by 0.00268 0.00415 0.01416; energy -37651.976680
Mg1 -0.00078 -0.00258 0.00611
Mg2 0.00120 0.00043 0.00924
Mg3 -0.00321 -0.00066 0.00331
Mg4 -0.00636 -0.03013 -0.05299
Mg5 0.00416 0.00114 0.00517
S1 0.00183 0.00377 0.01140
S2 0.00625 -0.00668 0.00573
S3 -0.00128 -0.00034 -0.00358
S4 -0.00048 0.00129 -0.00399
S5 -0.00502 -0.00431 0.00318
S6 -0.00305 -0.00021 0.00607
S7 0.00080 0.02688 0.02335
S8 -0.00063 -0.00122 0.00537
S9 0.00107 -0.00138 -0.00332
S10 0.00356 0.00136 0.00459
S11 0.00046 0.00007 -0.00375
S12 0.00158 -0.00148 0.00202
V1 0.00286 0.00439 0.00886
V2 0.00758 0.00307 -0.01361
V3 -0.00232 -0.00312 0.00333
V4 -0.01091 0.00033 -0.01660
Se1 0.00267 0.00940 0.00010

Mg4 moved by -0.00268 -0.00415 -0.01416; energy -37651.976680
Mg1 0.00128 0.00261 -0.00645
Mg2 -0.00203 -0.00009 -0.00957
Mg3 0.00413 0.00034 -0.00382
Mg4 0.00604 0.02951 0.05338
Mg5 -0.00404 -0.00102 -0.00548
S1 -0.00114 -0.00462 -0.01076
S2 -0.00374 0.00454 -0.00720
S3 0.00127 -0.00080 0.00276
S4 -0.00008 -0.00068 0.00217
S5 0.00198 0.00189 -0.00575
S6 0.00362 -0.00058 -0.00484
S7 -0.00109 -0.02276 -0.02248
S8 -0.00063 0.00164 -0.00344
S9 -0.00139 0.00016 0.00161
S10 -0.00379 -0.00122 -0.00405
S11 0.00011 0.00159 0.00238
S12 -0.00061 -0.00025 -0.00248
V1 -0.00308 -0.00456 -0.00954
V2 -0.00717 -0.00247 0.01685
V3 0.00226 0.00328 -0.00332
V4 0.01055 -0.00033 0.01876
Se1 -0.00245 -0.00616 0.00126

Mg5 moved by 0.01500 0.00000 -0.00001; energy -37651.976568
Mg1 0.00969 -0.00029 -0.00019
Mg2 -0.00911 -0.00024 -0.00017
Mg3 0.02172 0.00005 -0.00047
Mg4 0.00056 0.00288 0.00338
Mg5 -0.07456 -0.00007 -0.00179
S1 0.00438 0.00080 0.00344
S2 0.00071 -0.00025 -0.00276
S3 -0.00024 -0.00099 -0.00025
S4 0.01868 0.00879 -0.01479
S5 -0.00113 -0.00170 -0.00025
S6 -0.00026 -0.00096 0.00060
S7 0.00033 0.00146 0.00048
S8 0.00473 -0.00096 -0.00093
S9 -0.00006 -0.00060 -0.00064
S10 0.00138 -0.00052 0.00093
S11 0.01943 -0.00712 0.01297
S12 -0.00037 -0.00012 -0.00030
V1 0.00013 -0.01201 -0.00691
V2 -0.00835 0.00019 0.00016
V3 0.00046 0.01121 0.00621
V4 0.01204 -0.00123 0.00074
Se1 -0.00018 0.00168 0.00050

Mg5 moved by -0.01500 0.00000 0.00001; energy -37651.976565
Mg1 -0.00919 0.00033 -0.00011
Mg2 0.00828 0.00051 -0.00010
Mg3 -0.02083 -0.00036 -0.00002
Mg4 -0.00094 -0.00288 -0.00332
Mg5 0.07480 -0.00090 0.00242
S1 -0.00315 -0.00100 -0.00157
S2 0.00153 -0.00165 0.00112
S3 0.00024 0.00009 -0.00040
S4 -0.01822 -0.00737 0.01201
S5 -0.00193 -0.00075 -0.00229
S6 0.00075 0.00010 0.00065
S7 -0.00048 0.00111 -0.00027
S8 -0.00654 0.00102 0.00332
S9 -0.00027 -0.00063 -0.00109
S10 -0.00129 0.00036 -0.00022
S11 -0.01992 0.00963 -0.01531
S12 0.00130 -0.00161 -0.00016
V1 -0.00036 0.01183 0.00623
V2 0.00878 0.00045 0.00309
V3 -0.00051 -0.01109 -0.00618
V4 -0.01240 0.00123 0.00134
Se1 0.00035 0.00161 0.00087

Mg5 moved by 0.00717 0.01318 0.00011; energy -37651.976577
Mg1 0.00498 0.00745 -0.00090
Mg2 -0.00480 0.00407 -0.00583
Mg3 0.01061 -0.00532 0.00443
Mg4 0.00232 -0.00129 0.00305
Mg5 -0.03572 -0.06425 0.00889
S1 0.00043 0.00169 -0.00005
S2 0.00169 -0.00097 -0.00149
S3 -0.00050 0.01906 0.01551
S4 0.01845 0.00880 -0.01624
S5 -0.00173 -0.00191 -0.00079
S6 -0.00044 -0.00207 0.00032
S7 -0.00093 0.00025 0.00064
S8 0.00399 -0.00154 -0.00289
S9 0.00003 -0.00175 -0.00172
S10 0.00062 -0.00202 0.00434
S11 -0.00020 0.00141 -0.00233
S12 -0.00070 -0.00226 0.00178
V1 -0.01085 0.00699 -0.00650
V2 -0.00445 0.00412 -0.00361
V3 0.01037 0.01779 0.00058
V4 0.00707 0.01040 0.00163
Se1 -0.00029 0.00138 0.00115

Mg5 moved by -0.00717 -0.01318 -0.00011; energy -37651.976572
Mg1 -0.00447 -0.00742 0.00059
Mg2 0.00393 -0.00377 0.00553
Mg3 -0.00974 0.00503 -0.00489
Mg4 -0.00268 0.00122 -0.00300
Mg5 0.03497 0.06516 -0.00815
S1 0.00020 -0.00149 0.00137
S2 0.00054 -0.00086 -0.00014
S3 0.00069 -0.02172 -0.01731
S4 -0.01778 -0.00753 0.01334
S5 -0.00131 -0.00054 -0.00175
S6 0.00092 0.00122 0.00093
S7 0.00069 0.00230 -0.00045
S8 -0.00584 0.00161 0.00531
S9 -0.00035 0.00053 0.00000
S10 -0.00055 0.00241 -0.00317
S11 0.00099 0.00012 0.00110
S12 0.00158 0.00043 -0.00221
V1 0.01063 -0.00719 0.00582
V2 0.00492 -0.00345 0.00687
V3 -0.01042 -0.01766 -0.00054
V4 -0.00738 -0.01031 0.00051
Se1 0.00046 0.00192 0.00023

Mg5 moved by 0.00268 0.00415 0.01416; energy -37651.976694
Mg1 0.00209 0.00024 0.00997
Mg2 -0.00212 -0.00593 0.00869
Mg3 0.00421 0.00377 -0.01005
Mg4 0.00346 0.00201 0.00522
Mg5 -0.01514 -0.00937 -0.05547
S1 0.00474 0.00002 0.00700
S2 0.00155 -0.00064 -0.00313
S3 -0.00019 0.02045 0.01837
S4 -0.00720 -0.00316 0.00660
S5 -0.00142 -0.00012 -0.00271
S6 -0.00065 -0.00015 0.00441
S7 -0.00221 0.00189 -0.00284
S8 -0.00492 -0.00174 0.00594
S9 0.00012 0.00030 0.00174
S10 0.00091 0.00078 0.00974
S11 0.01454 -0.00580 0.01215
S12 0.00100 -0.00155 -0.00287
V1 -0.01096 -0.00133 -0.01625
V2 -0.00086 -0.00477 0.00417
V3 0.01016 0.00280 -0.01284
V4 0.00305 0.00166 0.01175
Se1 -0.00018 0.00069 0.00041

Mg5 moved by -0.00268 -0.00415 -0.01416; energy -37651.976696
Mg1 -0.00159 -0.00022 -0.01029
Mg2 0.00130 0.00632 -0.00897
Mg3 -0.00334 -0.00407 0.00957
Mg4 -0.00375 -0.00204 -0.00509
Mg5 0.01539 0.00995 0.05502
S1 -0.00368 -0.00013 -0.00537
S2 0.00069 -0.00122 0.00149
S3 0.00028 -0.02295 -0.01971
S4 0.00661 0.00380 -0.00835
S5 -0.00161 -0.00231 0.00016
S6 0.00113 -0.00070 -0.00315
S7 0.00202 0.00065 0.00308
S8 0.00357 0.00206 -0.00405
S9 -0.00046 -0.00151 -0.00344
S10 -0.00082 -0.00013 -0.00843
S11 -0.01445 0.00788 -0.01374
S12 -0.00007 -0.00024 0.00243
V1 0.01075 0.00114 0.01553
V2 0.00127 0.00538 -0.00093
V3 -0.01023 -0.00269 0.01283
V4 -0.00336 -0.00157 -0.00958
Se1 0.00034 0.00262 0.00097

S1 moved by 0.01500 0.00000 -0.00001; energy -37651.976455
Mg1 0.00162 -0.00105 -0.00106
Mg2 -0.00124 0.00082 0.00007
Mg3 0.00778 0.00313 -0.00764
Mg4 0.00172 0.00087 0.00095
Mg5 0.00355 -0.00168 0.00394
S1 -0.08999 0.00112 -0.00076
S2 0.00291 0.00050 0.00350
S3 0.00277 0.00595 0.00662
S4 -0.00228 -0.00003 -0.00028
S5 0.00144 -0.00073 -0.00579
S6 0.00353 0.00911 0.00293
S7 0.00475 0.00009 0.00094
S8 0.02730 -0.00124 0.00141
S9 0.00203 -0.00630 -0.00649
S10 0.00357 -0.01084 -0.00265
S11 -0.00076 0.00074 -0.00067
S12 -0.00376 -0.00270 0.00072
V1 0.00873 -0.00037 -0.00066
V2 0.01396 0.00317 -0.00890
V3 -0.00188 0.00030 0.00049
V4 0.01473 -0.00270 0.01251
Se1 -0.00051 0.00187 0.00082

S1 moved by -0.01500 0.00000 0.00001; energy -37651.976445
Mg1 -0.00107 0.00115 0.00068
Mg2 0.00036 -0.00048 -0.00039
Mg3 -0.00623 -0.00307 0.00648
Mg4 -0.00210 -0.00099 -0.00095
Mg5 -0.00400 0.00225 -0.00468
S1 0.09054 -0.00013 0.00159
S2 -0.00070 -0.00223 -0.00511
S3 -0.00275 -0.00715 -0.00752
S4 0.00176 0.00048 -0.00142
S5 -0.00449 -0.00169 0.00329
S6 -0.00300 -0.00995 -0.00164
S7 -0.00509 0.00241 -0.00064
S8 -0.02845 0.00143 0.00051
S9 -0.00237 0.00507 0.00472
S10 -0.00346 0.01061 0.00328
S11 0.00132 0.00093 -0.00071
S12 0.00464 0.00079 -0.00126
V1 -0.00890 0.00028 0.00003
V2 -0.01464 -0.00312 0.01279
V3 0.00176 -0.00015 -0.00038
V4 -0.01381 0.00214 -0.00926
Se1 0.00066 0.00145 0.00056

S1 moved by 0.00717 0.01318 0.00011; energy -37651.976512
Mg1 -0.00086 -0.00022 -0.00010
Mg2 0.00091 0.00137 -0.00001
Mg3 0.00382 0.00342 -0.00517
Mg4 0.00067 0.00412 0.00382
Mg5 0.00274 0.00025 0.00161
S1 -0.04195 -0.07078 0.00687
S2 0.00565 -0.00165 0.00561
S3 0.00306 0.00226 0.00384
S4 -0.00141 0.00540 -0.00754
S5 -0.00361 -0.00114 0.00011
S6 0.01052 0.01829 0.00117
S7 0.00116 0.00149 -0.00282
S8 0.01312 -0.00357 0.00511
S9 -0.00117 -0.00268 -0.00182
S10 -0.00716 0.00917 -0.00196
S11 -0.00023 0.00339 0.00167
S12 -0.00023 0.00116 -0.00695
V1 0.00433 0.01268 0.00624
V2 0.01153 0.01131 -0.01105
V3 -0.00087 -0.00140 0.00090
V4 -0.00014 0.00805 -0.00011
Se1 0.00012 -0.00088 0.00057

S1 moved by -0.00717 -0.01318 -0.00011; energy -37651.976499
Mg1 0.00140 0.00025 -0.00024
Mg2 -0.00178 -0.00113 -0.00029
Mg3 -0.00235 -0.00346 0.00410
Mg4 -0.00108 -0.00342 -0.00315
Mg5 -0.00250 -0.00014 -0.00175
S1 0.04329 0.07166 -0.00563
S2 -0.00340 -0.00025 -0.00721
S3 -0.00305 -0.00338 -0.00465
S4 0.00083 -0.00476 0.00566
S5 0.00065 -0.00122 -0.00275
S6 -0.00999 -0.01903 0.00014
S7 -0.00143 0.00103 0.00315
S8 -0.01435 0.00395 -0.00323
S9 0.00078 0.00163 0.00027
S10 0.00726 -0.00929 0.00271
S11 0.00083 -0.00177 -0.00307
S12 0.00123 -0.00292 0.00657
V1 -0.00462 -0.01410 -0.00775
V2 -0.01222 -0.01138 0.01500
V3 0.00081 0.00150 -0.00089
V4 -0.00035 -0.00793 0.00220
Se1 0.00004 0.00418 0.00080

S1 moved by 0.00268 0.00415 0.01416; energy -37651.976385
Mg1 0.00179 -0.00034 -0.00643
Mg2 -0.00177 0.00113 -0.00673
Mg3 -0.00274 -0.00193 0.00764
Mg4 0.00030 0.00769 0.01081
Mg5 0.00317 -0.00185 0.00674
S1 -0.01694 -0.01399 -0.09824
S2 0.00692 -0.00166 0.00848
S3 0.00656 0.00724 0.00898
S4 -0.00062 -0.00534 0.00564
S5 -0.00636 -0.00383 0.00692
S6 0.00578 0.00447 -0.00594
S7 0.00085 -0.00288 0.00032
S8 0.00407 0.00168 -0.00646
S9 -0.00496 0.00506 0.00550
S10 -0.00420 0.00053 -0.00720
S11 0.00019 0.00408 0.00165
S12 -0.00207 -0.00932 0.01020
V1 0.00172 0.00388 0.01376
V2 0.00046 0.00233 0.01601
V3 -0.00024 -0.00009 0.00578
V4 0.00840 0.00143 0.02007
Se1 -0.00033 0.00174 0.00249

S1 moved by -0.00268 -0.00415 -0.01416; energy -37651.976364
Mg1 -0.00129 0.00041 0.00610
Mg2 0.00094 -0.00080 0.00644
Mg3 0.00383 0.00176 -0.00819
Mg4 -0.00070 -0.00664 -0.00997
Mg5 -0.00341 0.00229 -0.00723
S1 0.01734 0.01457 0.09944
S2 -0.00448 -0.00016 -0.00990
S3 -0.00670 -0.00855 -0.01001
S4 0.00008 0.00604 -0.00755
S5 0.00320 0.00142 -0.00933
S6 -0.00525 -0.00531 0.00722
S7 -0.00109 0.00536 -0.00011
S8 -0.00534 -0.00128 0.00836
S9 0.00470 -0.00634 -0.00728
S10 0.00430 -0.00072 0.00795
S11 0.00039 -0.00247 -0.00305
S12 0.00294 0.00732 -0.01051
V1 -0.00197 -0.00523 -0.01534
V2 -0.00004 -0.00167 -0.01276
V3 0.00015 0.00023 -0.00579
V4 -0.00811 -0.00169 -0.01741
Se1 0.00050 0.00150 -0.00109

S2 moved by 0.01500 0.00000 -0.00001; energy -37651.976238
Mg1 -0.00050 -0.00214 -0.00437
Mg2 0.00190 -0.00238 0.00202
Mg3 0.00090 -0.00021 -0.00042
Mg4 0.00302 -0.00491 0.00591
Mg5 -0.00031 0.00093 0.00017
S1 0.00213 0.00418 0.00512
S2 -0.12027 -0.04092 0.00720
S3 0.00159 -0.00123 -0.00322
S4 -0.00029 0.00020 -0.00017
S5 0.02390 -0.00441 -0.00203
S6 0.00034 -0.00218 0.00158
S7 0.00284 -0.01087 -0.00346
S8 -0.00001 0.00042 -0.00142
S9 0.00081 0.00106 0.00058
S10 -0.00107 0.00011 -0.00002
S11 -0.00071 0.00092 -0.00005
S12 0.00373 0.02982 0.00226
V1 0.00166 -0.00162 -0.00040
V2 0.00230 0.00132 0.00640
V3 -0.00123 -0.00011 -0.00013
V4 0.00863 -0.00462 -0.00332
Se1 0.07061 0.03667 -0.01224

S2 moved by -0.01500 0.00000 0.00001; energy -37651.976223
Mg1 0.00079 0.00212 0.00422
Mg2 -0.00245 0.00251 -0.00202
Mg3 -0.00004 -0.00011 -0.00005
Mg4 -0.00395 0.00529 -0.00634
Mg5 0.00051 -0.00080 -0.00039
S1 -0.00147 -0.00408 -0.00383
S2 0.11884 0.03505 -0.00827
S3 -0.00159 0.00009 0.00249
S4 -0.00026 0.00042 -0.00166
S5 -0.02654 0.00236 -0.00054
S6 0.00015 0.00131 -0.00028
S7 -0.00302 0.01341 0.00367
S8 -0.00126 0.00000 0.00333
S9 -0.00114 -0.00225 -0.00227
S10 0.00115 -0.00018 0.00080
S11 0.00129 0.00078 -0.00138
S12 -0.00277 -0.03188 -0.00270
V1 -0.00186 0.00149 -0.00029
V2 -0.00196 -0.00068 -0.00323
V3 0.00116 0.00024 0.00013
V4 -0.00912 0.00484 0.00551
Se1 -0.06647 -0.02990 0.01308

S2 moved by 0.00717 0.01318 0.00011; energy -37651.975990
Mg1 -0.00102 -0.00065 -0.00511
Mg2 0.00223 0.00009 0.00045
Mg3 -0.00023 -0.00012 0.00058
Mg4 -0.00222 0.00197 -0.00285
Mg5 0.00049 0.00015 0.00030
S1 0.00251 0.00075 0.00235
S2 -0.09256 -0.12298 -0.00660
S3 0.00020 -0.00108 -0.00095
S4 -0.00060 -0.00009 -0.00078
S5 0.01307 -0.01923 -0.00091
S6 0.00070 -0.00132 -0.00118
S7 -0.00990 0.00929 0.00132
S8 -0.00181 0.00042 -0.00200
S9 0.00015 0.00008 -0.00185
S10 -0.00018 0.00094 0.00102
S11 0.00057 0.00326 -0.00428
S12 0.00213 0.02610 0.00081
V1 -0.00037 0.00000 0.00073
V2 0.00626 0.00277 0.00756
V3 0.00033 -0.00028 0.00060
V4 -0.00009 0.02760 0.02263
Se1 0.08031 0.07237 -0.01184

S2 moved by -0.00717 -0.01318 -0.00011; energy -37651.976025
Mg1 0.00124 0.00063 0.00507
Mg2 -0.00301 0.00030 -0.00075
Mg3 0.00109 -0.00019 -0.00104
Mg4 0.00180 -0.00207 0.00286
Mg5 -0.00031 0.00004 -0.00047
S1 -0.00174 -0.00056 -0.00102
S2 0.08843 0.11846 0.00685
S3 -0.00015 -0.00007 0.00006
S4 0.00007 0.00072 -0.00110
S5 -0.01593 0.01676 -0.00169
S6 -0.00015 0.00046 0.00253
S7 0.00961 -0.00677 -0.00101
S8 0.00055 -0.00008 0.00397
S9 -0.00048 -0.00131 0.00008
S10 0.00027 -0.00120 -0.00034
S11 0.00000 -0.00160 0.00291
S12 -0.00132 -0.02836 -0.00109
V1 0.00019 -0.00015 -0.00139
V2 -0.00589 -0.00203 -0.00460
V3 -0.00046 0.00039 -0.00053
V4 -0.00005 -0.02873 -0.02185
Se1 -0.07376 -0.06464 0.01255

S2 moved by 0.00268 0.00415 0.01416; energy -37651.976371
Mg1 -0.00197 -0.00150 0.00594
Mg2 -0.00129 -0.00122 0.00245
Mg3 0.00199 0.00009 -0.00161
Mg4 0.00476 -0.00447 0.00608
Mg5 -0.00162 0.00041 -0.00200
S1 0.00510 0.00497 0.00828
S2 -0.02347 -0.04906 -0.08665
S3 -0.00203 0.00023 0.00480
S4 -0.00048 0.00007 -0.00089
S5 0.00396 -0.00517 -0.00669
S6 -0.00083 -0.00329 0.00159
S7 -0.00392 -0.00041 -0.00333
S8 -0.00349 0.00151 0.00416
S9 0.00196 0.00135 0.00332
S10 -0.00075 0.00175 0.00292
S11 0.00003 -0.00188 0.00354
S12 0.00005 0.00289 -0.00185
V1 0.00033 -0.00191 -0.00308
V2 0.00236 0.00180 0.00517
V3 0.00016 0.00132 -0.00099
V4 -0.00190 0.03151 0.04287
Se1 0.02104 0.02103 0.01595

S2 moved by -0.00268 -0.00415 -0.01416; energy -37651.976380
Mg1 0.00226 0.00143 -0.00619
Mg2 0.00066 0.00144 -0.00263
Mg3 -0.00113 -0.00041 0.00114
Mg4 -0.00544 0.00464 -0.00622
Mg5 0.00180 -0.00023 0.00182
S1 -0.00448 -0.00491 -0.00709
S2 0.02578 0.05008 0.08731
S3 0.00201 -0.00140 -0.00559
S4 -0.00006 0.00055 -0.00100
S5 -0.00694 0.00285 0.00412
S6 0.00135 0.00248 -0.00031
S7 0.00354 0.00297 0.00364
S8 0.00229 -0.00122 -0.00236
S9 -0.00219 -0.00253 -0.00486
S10 0.00084 -0.00204 -0.00226
S11 0.00052 0.00355 -0.00495
S12 0.00072 -0.00511 0.00147
V1 -0.00050 0.00177 0.00242
V2 -0.00190 -0.00115 -0.00214
V3 -0.00028 -0.00118 0.00106
V4 0.00189 -0.03380 -0.04251
Se1 -0.02075 -0.01775 -0.01486

S3 moved by 0.01500 0.00000 -0.00001; energy -37651.976384
Mg1 0.00031 0.00035 0.00038
Mg2 -0.00145 0.00036 -0.00007
Mg3 0.00034 -0.00033 -0.00045
Mg4 -0.00015 -0.00007 -0.00133
Mg5 -0.00014 -0.00057 -0.00018
S1 0.00309 0.00202 0.00661
S2 0.00271 -0.00161 -0.00308
S3 -0.09910 0.00045 -0.00134
S4 0.00319 0.00813 -0.00148
S5 -0.00050 -0.00055 0.00126
S6 0.00074 -0.00034 0.00099
S7 0.00002 0.00192 0.00063
S8 0.00340 -0.00048 -0.00521
S9 0.02323 -0.00075 -0.00058
S10 0.01209 -0.00149 0.00053
S11 0.00363 -0.00711 -0.00032
S12 0.00014 -0.00128 -0.00030
V1 0.02468 -0.01488 0.01915
V2 0.00157 -0.00045 0.00198
V3 0.02447 0.01371 -0.01904
V4 -0.00180 0.00115 0.00174
Se1 -0.00048 0.00185 0.00011

S3 moved by -0.01500 0.00000 0.00001; energy -37651.976384
Mg1 0.00021 -0.00006 -0.00052
Mg2 0.00062 -0.00004 -0.00021
Mg3 0.00055 0.00002 0.00000
Mg4 -0.00021 0.00006 0.00133
Mg5 0.00033 0.00054 -0.00007
S1 -0.00244 -0.00184 -0.00522
S2 -0.00047 -0.00030 0.00142
S3 0.09908 0.00081 -0.00276
S4 -0.00373 -0.00751 -0.00040
S5 -0.00254 -0.00189 -0.00380
S6 -0.00025 -0.00052 0.00031
S7 -0.00019 0.00065 -0.00041
S8 -0.00464 0.00092 0.00714
S9 -0.02349 -0.00052 -0.00111
S10 -0.01203 0.00136 0.00031
S11 -0.00307 0.00877 -0.00109
S12 0.00082 -0.00044 -0.00014
V1 -0.02343 0.01350 -0.01830
V2 -0.00116 0.00104 0.00123
V3 -0.02608 -0.01479 0.02060
V4 0.00144 -0.00117 0.00039
Se1 0.00065 0.00144 0.00128

S3 moved by 0.00717 0.01318 0.00011; energy -37651.976095
Mg1 0.00062 0.03530 0.02560
Mg2 -0.00091 0.00018 -0.00078
Mg3 0.00025 -0.00149 0.00089
Mg4 0.00009 -0.00159 -0.00002
Mg5 -0.00058 0.02123 0.01477
S1 0.00753 0.00063 0.01000
S2 0.00127 -0.00145 -0.00089
S3 -0.04653 -0.13030 -0.01831
S4 0.01154 0.01717 -0.00412
S5 -0.00028 -0.00137 0.00042
S6 0.00140 0.00256 -0.00568
S7 0.00004 0.00078 -0.00008
S8 -0.00516 -0.00244 0.00419
S9 0.01103 -0.00253 0.00039
S10 0.00527 -0.00144 -0.00377
S11 -0.00804 0.00972 -0.00366
S12 -0.00037 -0.00146 0.00076
V1 -0.00481 0.01780 -0.00309
V2 0.00053 0.00167 0.00102
V3 0.02742 0.03000 -0.02009
V4 -0.00015 0.00500 0.00088
Se1 -0.00018 0.00205 0.00156

S3 moved by -0.00717 -0.01318 -0.00011; energy -37651.976102
Mg1 0.00009 -0.03687 -0.02754
Mg2 0.00010 0.00011 0.00051
Mg3 0.00061 0.00118 -0.00136
Mg4 -0.00045 0.00156 0.00007
Mg5 0.00056 -0.01958 -0.01395
S1 -0.00677 -0.00052 -0.00849
S2 0.00094 -0.00044 -0.00069
S3 0.04856 0.12991 0.01652
S4 -0.01220 -0.01660 0.00228
S5 -0.00277 -0.00106 -0.00294
S6 -0.00087 -0.00342 0.00701
S7 -0.00022 0.00179 0.00027
S8 0.00394 0.00284 -0.00233
S9 -0.01139 0.00125 -0.00213
S10 -0.00531 0.00134 0.00455
S11 0.00867 -0.00802 0.00224
S12 0.00130 -0.00029 -0.00120
V1 0.00447 -0.01761 0.00235
V2 -0.00011 -0.00107 0.00220
V3 -0.02931 -0.03075 0.02151
V4 -0.00021 -0.00498 0.00127
Se1 0.00034 0.00124 -0.00016

S3 moved by 0.00268 0.00415 0.01416; energy -37651.976130
Mg1 0.00085 0.03467 0.02401
Mg2 -0.00065 0.00072 -0.00100
Mg3 0.00029 -0.00172 0.00264
Mg4 0.00022 -0.00007 -0.00338
Mg5 -0.00005 0.02468 0.01856
S1 0.00946 0.00119 0.01184
S2 -0.00144 -0.00025 0.00451
S3 -0.01763 -0.05870 -0.11944
S4 0.00677 0.00797 -0.00573
S5 0.00132 -0.00007 0.00391
S6 -0.00078 -0.00551 0.00669
S7 0.00072 0.00100 0.00140
S8 -0.00987 -0.00078 0.00989
S9 0.00385 0.00054 -0.00304
S10 0.00313 -0.00479 0.00157
S11 -0.00553 0.00569 -0.00520
S12 -0.00011 -0.00112 0.00100
V1 0.02204 -0.00764 0.03046
V2 0.00025 -0.00080 -0.00079
V3 -0.01228 -0.00121 0.02262
V4 -0.00031 0.00310 -0.00193
Se1 -0.00026 0.00311 0.00142

S3 moved by -0.00268 -0.00415 -0.01416; energy -37651.976142
Mg1 -0.00027 -0.03718 -0.02582
Mg2 -0.00018 -0.00038 0.00069
Mg3 0.00059 0.00141 -0.00309
Mg4 -0.00057 0.00003 0.00343
Mg5 0.00015 -0.02305 -0.01823
S1 -0.00855 -0.00101 -0.01024
S2 0.00373 -0.00165 -0.00619
S3 0.01677 0.05941 0.11930
S4 -0.00738 -0.00741 0.00394
S5 -0.00445 -0.00237 -0.00655
S6 0.00123 0.00453 -0.00539
S7 -0.00087 0.00159 -0.00120
S8 0.00845 0.00118 -0.00792
S9 -0.00420 -0.00179 0.00134
S10 -0.00296 0.00467 -0.00080
S11 0.00612 -0.00407 0.00385
S12 0.00103 -0.00060 -0.00146
V1 -0.02137 0.00693 -0.03092
V2 0.00020 0.00138 0.00413
V3 0.01213 0.00127 -0.02295
V4 -0.00006 -0.00300 0.00411
Se1 0.00043 0.00014 -0.00006

S4 moved by 0.01500 0.00000 -0.00001; energy -37651.976059
Mg1 0.01974 0.01316 -0.01487
Mg2 0.01932 -0.00948 0.01658
Mg3 0.02274 -0.01487 0.01501
Mg4 0.00063 -0.00060 -0.00016
Mg5 0.01802 0.01037 -0.01360
S1 -0.00169 -0.00006 0.00069
S2 0.00111 -0.00133 -0.00093
S3 0.00345 0.01104 0.00305
S4 -0.14208 0.00318 -0.00358
S5 -0.00228 -0.00154 -0.00064
S6 0.00143 0.00485 0.00630
S7 0.00033 0.00155 0.00337
S8 -0.00208 0.00010 0.00054
S9 0.00394 -0.01299 -0.00469
S10 0.00214 -0.00610 -0.00559
S11 0.03759 0.00044 -0.00074
S12 0.00271 -0.00127 -0.00363
V1 -0.00195 -0.00021 -0.00046
V2 0.00199 -0.00122 0.00001
V3 0.01575 0.00007 0.00040
V4 -0.00070 0.00229 0.00231
Se1 -0.00013 0.00265 0.00063

S4 moved by -0.01500 0.00000 0.00001; energy -37651.976067
Mg1 -0.01817 -0.01223 0.01356
Mg2 -0.02129 0.01051 -0.01799
Mg3 -0.02075 0.01354 -0.01456
Mg4 -0.00099 0.00058 0.00020
Mg5 -0.01888 -0.01105 0.01431
S1 0.00233 0.00028 0.00060
S2 0.00113 -0.00056 -0.00072
S3 -0.00346 -0.01214 -0.00382
S4 0.14151 -0.00233 0.00203
S5 -0.00077 -0.00094 -0.00182
S6 -0.00095 -0.00566 -0.00498
S7 -0.00047 0.00104 -0.00320
S8 0.00081 0.00028 0.00132
S9 -0.00428 0.01189 0.00300
S10 -0.00204 0.00605 0.00643
S11 -0.03696 0.00124 -0.00061
S12 -0.00176 -0.00045 0.00312
V1 0.00173 -0.00003 -0.00027
V2 -0.00159 0.00179 0.00330
V3 -0.01582 -0.00012 -0.00051
V4 0.00037 -0.00226 -0.00016
Se1 0.00029 0.00064 0.00075

S4 moved by 0.00717 0.01318 0.00011; energy -37651.976284
Mg1 0.02095 0.01647 -0.01747
Mg2 0.00016 0.00248 -0.00125
Mg3 0.00021 0.00072 -0.00065
Mg4 -0.00037 -0.00003 0.00086
Mg5 0.01527 0.00914 -0.01201
S1 -0.00084 0.00518 -0.00598
S2 0.00103 -0.00147 -0.00098
S3 0.00854 0.01812 0.00327
S4 -0.06572 -0.09286 0.01513
S5 -0.00150 0.00145 -0.00476
S6 0.00162 0.00063 0.00358
S7 0.00071 0.00084 0.00275
S8 -0.00145 0.00267 0.00428
S9 -0.00578 0.00655 -0.00017
S10 0.00023 -0.00436 -0.00217
S11 0.01843 -0.00271 0.00064
S12 0.00189 -0.00061 -0.00233
V1 -0.00086 0.00077 -0.00050
V2 -0.00123 0.00044 0.00005
V3 0.00662 0.03512 0.01622
V4 0.00160 0.00041 0.00174
Se1 0.00050 0.00108 -0.00025

S4 moved by -0.00717 -0.01318 -0.00011; energy -37651.976288
Mg1 -0.01903 -0.01565 0.01597
Mg2 -0.00079 -0.00224 0.00112
Mg3 0.00052 -0.00087 0.00012
Mg4 0.00001 -0.00001 -0.00081
Mg5 -0.01635 -0.00964 0.01287
S1 0.00155 -0.00506 0.00740
S2 0.00123 -0.00043 -0.00066
S3 -0.00850 -0.01918 -0.00398
S4 0.06503 0.09158 -0.01831
S5 -0.00157 -0.00387 0.00219
S6 -0.00112 -0.00151 -0.00232
S7 -0.00087 0.00174 -0.00254
S8 0.00016 -0.00225 -0.00231
S9 0.00543 -0.00782 -0.00156
S10 -0.00013 0.00421 0.00288
S11 -0.01785 0.00439 -0.00204
S12 -0.00097 -0.00113 0.00194
V1 0.00062 -0.00089 -0.00017
V2 0.00163 0.00018 0.00319
V3 -0.00674 -0.03335 -0.01494
V4 -0.00195 -0.00038 0.00038
Se1 -0.00033 0.00219 0.00161

S4 moved by 0.00268 0.00415 0.01416; energy -37651.976405
Mg1 -0.00236 -0.00210 0.00377
Mg2 0.01201 -0.00590 0.01221
Mg3 0.01447 -0.01079 0.01231
Mg4 0.00076 -0.00016 -0.00293
Mg5 -0.00705 -0.00579 0.00807
S1 0.00044 -0.00578 0.00724
S2 0.00179 -0.00131 -0.00088
S3 0.00227 0.00249 -0.00298
S4 -0.02731 -0.00964 -0.09335
S5 -0.00248 -0.00414 0.00403
S6 0.00358 0.00660 0.00918
S7 0.00339 0.00136 0.00702
S8 -0.00100 0.00354 0.00399
S9 -0.00094 -0.00206 -0.00482
S10 -0.00308 0.00567 0.00781
S11 0.00720 0.00130 -0.00558
S12 -0.00184 -0.00105 0.00590
V1 -0.00050 0.00012 0.00208
V2 0.00083 -0.00171 -0.00444
V3 0.00235 0.02740 0.03296
V4 -0.00229 0.00045 -0.00258
Se1 -0.00025 0.00152 0.00098

S4 moved by -0.00268 -0.00415 -0.01416; energy -37651.976439
Mg1 0.00283 0.00219 -0.00407
Mg2 -0.01363 0.00676 -0.01296
Mg3 -0.01317 0.01007 -0.01263
Mg4 -0.00113 0.00013 0.00301
Mg5 0.00717 0.00587 -0.00834
S1 0.00022 0.00587 -0.00586
S2 0.00044 -0.00059 -0.00075
S3 -0.00226 -0.00368 0.00215
S4 0.02730 0.00792 0.09033
S5 -0.00054 0.00174 -0.00661
S6 -0.00300 -0.00732 -0.00776
S7 -0.00368 0.00118 -0.00692
S8 -0.00026 -0.00306 -0.00210
S9 0.00061 0.00080 0.00307
S10 0.00310 -0.00571 -0.00700
S11 -0.00665 0.00036 0.00419
S12 0.00283 -0.00072 -0.00638
V1 0.00029 -0.00027 -0.00269
V2 -0.00040 0.00234 0.00764
V3 -0.00247 -0.02517 -0.03146
V4 0.00196 -0.00047 0.00474
Se1 0.00043 0.00178 0.00040

S5 moved by 0.01500 0.00000 -0.00001; energy -37651.976255
Mg1 0.00133 0.00143 0.00544
Mg2 0.00020 0.00221 -0.00121
Mg3 0.00001 -0.00081 -0.00034
Mg4 0.00395 0.00483 -0.00601
Mg5 0.00049 -0.00038 0.00005
S1 0.00332 -0.00394 -0.00382
S2 0.02611 0.00203 -0.00063
S3 0.00103 0.00027 0.00223
S4 -0.00103 0.00078 -0.00198
S5 -0.11420 0.03253 -0.01127
S6 -0.00042 -0.00013 0.00271
S7 0.00236 0.01311 0.00365
S8 0.00036 -0.00015 0.00420
S9 0.00091 -0.00208 -0.00187
S10 0.00040 0.00131 -0.00075
S11 0.00014 0.00059 -0.00113
S12 0.00760 -0.03502 -0.00180
V1 0.00091 0.00164 -0.00022
V2 0.00634 0.00778 0.00365
V3 -0.00059 0.00007 -0.00037
V4 0.00204 -0.00014 -0.00319
Se1 0.05871 -0.02591 0.01262

S5 moved by -0.01500 0.00000 0.00001; energy -37651.976284
Mg1 -0.00058 -0.00147 -0.00552
Mg2 -0.00128 -0.00203 0.00116
Mg3 0.00086 0.00048 -0.00012
Mg4 -0.00374 -0.00444 0.00559
Mg5 -0.00031 0.00051 -0.00026
S1 -0.00262 0.00406 0.00506
S2 -0.02432 -0.00352 -0.00103
S3 -0.00102 -0.00141 -0.00301
S4 0.00048 -0.00012 0.00007
S5 0.11442 -0.03870 0.00916
S6 0.00091 -0.00071 -0.00141
S7 -0.00254 -0.01065 -0.00338
S8 -0.00165 0.00053 -0.00230
S9 -0.00125 0.00087 0.00016
S10 -0.00031 -0.00146 0.00153
S11 0.00043 0.00108 -0.00024
S12 -0.00658 0.03289 0.00149
V1 -0.00115 -0.00176 -0.00046
V2 -0.00587 -0.00691 -0.00045
V3 0.00053 0.00007 0.00038
V4 -0.00231 0.00019 0.00526
Se1 -0.06209 0.03251 -0.01171

S5 moved by 0.00717 0.01318 0.00011; energy -37651.976417
Mg1 0.00081 0.00072 -0.00145
Mg2 -0.00268 0.00004 -0.00067
Mg3 0.00058 -0.00168 -0.00004
Mg4 0.00608 0.00796 -0.00832
Mg5 -0.00013 -0.00064 0.00120
S1 0.00210 -0.00195 -0.00386
S2 0.00999 -0.01609 0.00082
S3 0.00110 -0.00067 0.00198
S4 -0.00090 0.00335 -0.00487
S5 -0.02508 -0.09163 -0.01976
S6 -0.00069 0.00325 0.00410
S7 0.00972 0.02042 0.00516
S8 0.00073 0.00119 0.00273
S9 0.00091 -0.00152 -0.00309
S10 -0.00031 0.00109 -0.00178
S11 0.00004 0.00054 -0.00045
S12 0.00015 0.00320 -0.00242
V1 0.00111 0.00197 -0.00006
V2 0.01280 0.03129 0.02644
V3 -0.00104 0.00061 0.00003
V4 -0.00360 0.00017 0.00333
Se1 -0.01173 0.03840 0.00097

S5 moved by -0.00717 -0.01318 -0.00011; energy -37651.976462
Mg1 -0.00033 -0.00061 0.00099
Mg2 0.00149 0.00003 0.00068
Mg3 0.00032 0.00138 -0.00040
Mg4 -0.00573 -0.00744 0.00765
Mg5 0.00031 0.00075 -0.00141
S1 -0.00149 0.00211 0.00522
S2 -0.00815 0.01399 -0.00252
S3 -0.00109 -0.00049 -0.00275
S4 0.00035 -0.00271 0.00304
S5 0.02184 0.09115 0.01953
S6 0.00119 -0.00416 -0.00288
S7 -0.00991 -0.01808 -0.00504
S8 -0.00200 -0.00071 -0.00079
S9 -0.00123 0.00028 0.00136
S10 0.00038 -0.00108 0.00254
S11 0.00053 0.00113 -0.00093
S12 0.00091 -0.00555 0.00204
V1 -0.00134 -0.00214 -0.00062
V2 -0.01242 -0.03198 -0.02473
V3 0.00098 -0.00049 -0.00001
V4 0.00318 -0.00024 -0.00130
Se1 0.01219 -0.03514 0.00032

S5 moved by 0.00268 0.00415 0.01416; energy -37651.976320
Mg1 0.00328 -0.00131 0.00856
Mg2 0.00157 -0.00074 0.00086
Mg3 -0.00035 -0.00064 -0.00237
Mg4 -0.00328 -0.00197 0.00409
Mg5 0.00099 -0.00016 -0.00131
S1 -0.00325 0.00309 0.00691
S2 0.00395 -0.00471 -0.00579
S3 0.00280 -0.00011 0.00511
S4 0.00006 -0.00281 0.00421
S5 -0.02208 -0.04225 -0.09495
S6 0.00082 0.00328 0.00456
S7 0.00278 0.00385 -0.00146
S8 0.00183 0.00291 0.00512
S9 -0.00158 0.00062 0.00234
S10 0.00107 -0.00153 0.00164
S11 0.00007 0.00095 -0.00053
S12 0.00171 -0.00346 -0.00323
V1 -0.00028 0.00097 -0.00205
V2 0.00802 0.03475 0.04552
V3 -0.00044 -0.00037 -0.00310
V4 -0.00213 0.00055 0.00400
Se1 0.00442 0.00910 0.02189

S5 moved by -0.00268 -0.00415 -0.01416; energy -37651.976361
Mg1 -0.00241 0.00108 -0.00858
Mg2 -0.00241 0.00104 -0.00116
Mg3 0.00125 0.00032 0.00192
Mg4 0.00288 0.00191 -0.00401
Mg5 -0.00081 0.00029 0.00110
S1 0.00399 -0.00298 -0.00560
S2 -0.00178 0.00290 0.00417
S3 -0.00272 -0.00103 -0.00579
S4 -0.00062 0.00342 -0.00604
S5 0.01855 0.04350 0.09425
S6 -0.00034 -0.00428 -0.00341
S7 -0.00296 -0.00127 0.00168
S8 -0.00321 -0.00252 -0.00338
S9 0.00119 -0.00184 -0.00399
S10 -0.00097 0.00148 -0.00089
S11 0.00051 0.00072 -0.00086
S12 -0.00057 0.00128 0.00282
V1 0.00007 -0.00113 0.00138
V2 -0.00779 -0.03673 -0.04433
V3 0.00037 0.00050 0.00314
V4 0.00180 -0.00061 -0.00193
Se1 -0.00402 -0.00603 -0.02049

S6 moved by 0.01500 0.00000 -0.00001; energy -37651.976375
Mg1 0.00077 0.00012 0.00027
Mg2 -0.00080 0.00108 0.00138
Mg3 0.00107 -0.00010 -0.00037
Mg4 0.00470 0.00245 -0.00501
Mg5 -0.00040 -0.00044 -0.00083
S1 0.00360 0.00999 0.00301
S2 0.00121 -0.00048 -0.00214
S3 0.00048 0.00045 -0.00187
S4 0.00090 0.00120 0.00205
S5 -0.00220 -0.00193 -0.00032
S6 -0.10036 0.00080 0.01295
S7 0.00245 -0.00487 -0.00692
S8 0.00222 -0.00572 0.00170
S9 0.01254 -0.00035 -0.00161
S10 0.02606 -0.00303 0.00426
S11 0.00207 -0.00007 -0.00426
S12 0.00186 0.00065 0.00231
V1 0.01167 0.01103 -0.01567
V2 0.01008 -0.00105 -0.00530
V3 0.02179 -0.01102 0.01332
V4 -0.00150 -0.00040 0.00079
Se1 0.00175 0.00171 0.00225

S6 moved by -0.01500 0.00000 0.00001; energy -37651.976365
Mg1 -0.00028 -0.00007 -0.00054
Mg2 -0.00002 -0.00080 -0.00162
Mg3 -0.00021 -0.00019 -0.00008
Mg4 -0.00558 -0.00286 0.00555
Mg5 0.00060 0.00057 0.00060
S1 -0.00293 -0.00978 -0.00166
S2 0.00101 -0.00140 0.00047
S3 -0.00050 -0.00160 0.00110
S4 -0.00146 -0.00058 -0.00391
S5 -0.00085 -0.00048 -0.00222
S6 0.10141 -0.00292 -0.00947
S7 -0.00260 0.00742 0.00727
S8 -0.00344 0.00614 0.00027
S9 -0.01282 -0.00081 -0.00018
S10 -0.02604 0.00298 -0.00350
S11 -0.00153 0.00172 0.00290
S12 -0.00091 -0.00234 -0.00269
V1 -0.01079 -0.01035 0.01379
V2 -0.00954 0.00143 0.00829
V3 -0.02313 0.01204 -0.01475
V4 0.00111 0.00035 0.00127
Se1 -0.00153 0.00155 -0.00087

S6 moved by 0.00717 0.01318 0.00011; energy -37651.976338
Mg1 0.00008 0.00167 -0.00185
Mg2 0.00018 0.00333 -0.00048
Mg3 0.00108 -0.00865 -0.00495
Mg4 0.00106 0.00064 -0.00168
Mg5 -0.00060 -0.00159 0.00034
S1 0.01025 0.01890 0.00056
S2 -0.00035 -0.00082 -0.00380
S3 0.00030 0.00284 -0.00664
S4 0.00491 -0.00072 0.00654
S5 -0.00157 0.00203 0.00169
S6 -0.04659 -0.09464 0.00905
S7 0.00106 -0.00455 -0.00348
S8 -0.00641 0.00754 -0.00128
S9 0.00722 -0.00180 -0.00481
S10 0.01506 -0.00436 0.00438
S11 -0.00329 -0.00106 0.00307
S12 0.00341 -0.00011 0.00190
V1 0.01641 0.02054 -0.01851
V2 0.00159 0.04072 0.01869
V3 -0.00238 0.01648 -0.00386
V4 -0.00189 -0.00014 0.00290
Se1 0.00045 0.00379 0.00223

S6 moved by -0.00717 -0.01318 -0.00011; energy -37651.976356
Mg1 0.00041 -0.00163 0.00149
Mg2 -0.00099 -0.00303 0.00016
Mg3 -0.00024 0.00825 0.00446
Mg4 -0.00196 -0.00095 0.00229
Mg5 0.00081 0.00172 -0.00051
S1 -0.00962 -0.01879 0.00076
S2 0.00262 -0.00112 0.00221
S3 -0.00031 -0.00401 0.00577
S4 -0.00552 0.00141 -0.00850
S5 -0.00147 -0.00439 -0.00413
S6 0.04646 0.09158 -0.00857
S7 -0.00124 0.00699 0.00365
S8 0.00513 -0.00715 0.00322
S9 -0.00741 0.00050 0.00303
S10 -0.01508 0.00434 -0.00365
S11 0.00379 0.00274 -0.00436
S12 -0.00240 -0.00165 -0.00227
V1 -0.01521 -0.01989 0.01675
V2 -0.00132 -0.03796 -0.01417
V3 0.00230 -0.01656 0.00401
V4 0.00153 0.00012 -0.00077
Se1 -0.00029 -0.00050 -0.00088

S6 moved by 0.00268 0.00415 0.01416; energy -37651.976379
Mg1 0.00054 0.00063 -0.00624
Mg2 -0.00113 0.00107 -0.00767
Mg3 0.00063 -0.00505 0.00057
Mg4 -0.00169 -0.00191 0.00577
Mg5 -0.00016 -0.00082 0.00388
S1 0.00571 0.00578 -0.00612
S2 0.00153 -0.00338 -0.00027
S3 0.00044 -0.00647 0.00564
S4 0.00662 0.00021 0.00881
S5 0.00042 0.00251 0.00255
S6 -0.00621 -0.02656 -0.09750
S7 -0.00746 0.00461 0.00795
S8 -0.00435 0.00452 -0.00493
S9 0.00248 -0.00511 0.00022
S10 0.00210 0.00087 -0.00538
S11 -0.00581 0.00054 0.00747
S12 0.00498 0.00096 0.00438
V1 -0.00649 -0.00212 0.01696
V2 -0.00468 0.03067 0.02409
V3 0.01208 -0.00337 0.02679
V4 -0.00092 0.00017 0.00796
Se1 0.00137 0.00228 0.00508

S6 moved by -0.00268 -0.00415 -0.01416; energy -37651.976366
Mg1 -0.00002 -0.00059 0.00587
Mg2 0.00030 -0.00079 0.00736
Mg3 0.00024 0.00449 -0.00121
Mg4 0.00120 0.00182 -0.00565
Mg5 0.00033 0.00098 -0.00407
S1 -0.00499 -0.00554 0.00743
S2 0.00072 0.00153 -0.00131
S3 -0.00043 0.00542 -0.00645
S4 -0.00734 0.00041 -0.01085
S5 -0.00339 -0.00480 -0.00500
S6 0.00788 0.02284 0.09854
S7 0.00700 -0.00211 -0.00763
S8 0.00309 -0.00416 0.00682
S9 -0.00284 0.00398 -0.00193
S10 -0.00197 -0.00110 0.00612
S11 0.00651 0.00112 -0.00896
S12 -0.00401 -0.00278 -0.00460
V1 0.00649 0.00209 -0.01768
V2 0.00483 -0.02782 -0.02000
V3 -0.01316 0.00414 -0.02751
V4 0.00070 -0.00012 -0.00566
Se1 -0.00116 0.00103 -0.00364

S7 moved by 0.01500 0.00000 -0.00001; energy -37651.976465
Mg1 -0.00114 -0.00024 -0.00033
Mg2 0.00118 -0.00084 -0.00060
Mg3 -0.00006 0.00050 0.00058
Mg4 0.00098 0.00003 0.00084
Mg5 0.00055 -0.00116 -0.00208
S1 0.00507 -0.00112 0.00105
S2 0.00408 -0.01383 -0.00172
S3 0.00010 -0.00053 0.00034
S4 0.00007 0.00102 0.00256
S5 0.00083 0.00874 -0.00152
S6 0.00279 -0.00053 -0.00778
S7 -0.08791 0.01097 -0.00912
S8 -0.00354 0.00181 0.00203
S9 -0.00044 -0.00101 -0.00123
S10 0.00145 0.00337 0.00964
S11 0.00249 0.00028 -0.00298
S12 0.02188 0.00537 -0.00307
V1 -0.00398 0.00049 -0.00012
V2 0.02547 0.00659 -0.00895
V3 0.00384 -0.00038 -0.00058
V4 0.02635 -0.01916 0.02245
Se1 -0.00007 -0.00035 0.00058

S7 moved by -0.01500 0.00000 0.00001; energy -37651.976467
Mg1 0.00159 0.00027 -0.00001
Mg2 -0.00197 0.00108 0.00017
Mg3 0.00093 -0.00079 -0.00096
Mg4 -0.00133 0.00012 -0.00076
Mg5 -0.00032 0.00123 0.00188
S1 -0.00456 0.00131 0.00025
S2 -0.00183 0.01179 0.00001
S3 -0.00009 -0.00066 -0.00122
S4 -0.00069 -0.00036 -0.00443
S5 -0.00397 -0.01103 -0.00092
S6 -0.00233 -0.00047 0.00881
S7 0.08836 -0.01089 0.01226
S8 0.00215 -0.00141 -0.00001
S9 0.00008 -0.00031 -0.00058
S10 -0.00140 -0.00335 -0.00870
S11 -0.00186 0.00141 0.00155
S12 -0.02075 -0.00682 0.00257
V1 0.00365 -0.00056 -0.00047
V2 -0.02398 -0.00516 0.01123
V3 -0.00377 0.00055 0.00069
V4 -0.02818 0.02040 -0.02215
Se1 0.00025 0.00368 0.00075

S7 moved by 0.00717 0.01318 0.00011; energy -37651.976325
Mg1 -0.00058 -0.00043 -0.00144
Mg2 0.00033 0.01767 0.01959
Mg3 0.00047 -0.00033 0.00097
Mg4 -0.00024 0.02389 0.01597
Mg5 0.00043 -0.00154 -0.00019
S1 0.00170 0.00025 -0.00294
S2 -0.00821 0.00694 -0.00483
S3 0.00064 -0.00137 -0.00024
S4 0.00016 0.00006 0.00093
S5 0.01014 0.01729 -0.00503
S6 -0.00400 -0.00339 0.00171
S7 -0.03378 -0.10449 -0.01823
S8 -0.00150 0.00321 -0.00487
S9 -0.00112 -0.00153 -0.00074
S10 0.00593 -0.00092 0.01118
S11 0.00106 0.00039 -0.00078
S12 0.01043 0.00045 0.00005
V1 -0.00194 0.00316 -0.00065
V2 0.02474 0.02384 -0.01083
V3 0.00202 0.00132 0.00013
V4 -0.00617 0.01742 -0.00083
Se1 -0.00050 -0.00188 0.00108

S7 moved by -0.00717 -0.01318 -0.00011; energy -37651.976297
Mg1 0.00107 0.00055 0.00109
Mg2 -0.00126 -0.01673 -0.01889
Mg3 0.00040 0.00003 -0.00142
Mg4 0.00014 -0.02556 -0.01708
Mg5 -0.00025 0.00172 -0.00002
S1 -0.00094 -0.00008 0.00432
S2 0.01037 -0.00876 0.00322
S3 -0.00062 0.00019 -0.00065
S4 -0.00073 0.00055 -0.00286
S5 -0.01308 -0.01943 0.00249
S6 0.00445 0.00246 -0.00045
S7 0.03173 0.10744 0.01981
S8 0.00019 -0.00292 0.00668
S9 0.00078 0.00024 -0.00104
S10 -0.00587 0.00076 -0.01061
S11 -0.00044 0.00129 -0.00071
S12 -0.00947 -0.00234 -0.00042
V1 0.00175 -0.00329 0.00005
V2 -0.02291 -0.02247 0.01293
V3 -0.00210 -0.00114 0.00003
V4 0.00603 -0.01763 0.00323
Se1 0.00077 0.00515 0.00027

S7 moved by 0.00268 0.00415 0.01416; energy -37651.976063
Mg1 -0.00009 -0.00055 -0.00047
Mg2 -0.00013 0.02063 0.02583
Mg3 -0.00028 0.00117 -0.00220
Mg4 -0.00051 0.02772 0.02174
Mg5 0.00056 -0.00004 -0.00332
S1 0.00162 -0.00346 0.00068
S2 -0.00510 0.00439 -0.00588
S3 0.00068 -0.00128 0.00104
S4 0.00302 0.00136 0.00587
S5 0.00558 0.00857 -0.00576
S6 -0.00762 -0.00159 0.00987
S7 -0.02276 -0.04632 -0.13298
S8 -0.00104 -0.00253 0.00506
S9 -0.00095 -0.00073 0.00041
S10 0.00915 -0.00012 0.01401
S11 -0.00233 0.00172 0.00643
S12 0.00381 0.00163 -0.00470
V1 -0.00163 0.00302 -0.00283
V2 -0.00840 -0.00208 0.02823
V3 0.00148 -0.00051 -0.00258
V4 0.02504 -0.00951 0.04091
Se1 -0.00011 -0.00148 0.00063

S7 moved by -0.00268 -0.00415 -0.01416; energy -37651.976053
Mg1 0.00060 0.00061 0.00016
Mg2 -0.00078 -0.01838 -0.02414
Mg3 0.00115 -0.00148 0.00170
Mg4 0.00027 -0.02950 -0.02237
Mg5 -0.00038 0.00022 0.00310
S1 -0.00096 0.00366 0.00069
S2 0.00733 -0.00610 0.00422
S3 -0.00069 0.00012 -0.00185
S4 -0.00350 -0.00071 -0.00762
S5 -0.00855 -0.01089 0.00316
S6 0.00824 0.00076 -0.00861
S7 0.02327 0.04750 0.13271
S8 -0.00021 0.00293 -0.00317
S9 0.00063 -0.00050 -0.00212
S10 -0.00929 -0.00008 -0.01355
S11 0.00285 -0.00005 -0.00776
S12 -0.00287 -0.00350 0.00427
V1 0.00147 -0.00323 0.00214
V2 0.00909 0.00296 -0.02512
V3 -0.00159 0.00064 0.00257
V4 -0.02638 0.01029 -0.03918
Se1 0.00028 0.00475 0.00075

S8 moved by 0.01500 0.00000 -0.00001; energy -37651.976220
Mg1 0.00079 0.00162 0.00014
Mg2 0.00032 -0.00081 -0.00112
Mg3 0.00385 -0.00068 0.00401
Mg4 -0.00075 -0.00016 0.00017
Mg5 0.00602 0.00287 -0.00671
S1 0.02817 0.00052 0.00028
S2 0.00175 -0.00261 -0.00351
S3 0.00401 -0.00791 -0.00878
S4 -0.00173 0.00021 -0.00099
S5 -0.00052 -0.00022 0.00093
S6 0.00307 -0.00853 -0.00148
S7 -0.00291 0.00187 -0.00001
S8 -0.12033 0.00231 0.00364
S9 0.00275 0.00638 0.00623
S10 0.00298 0.00837 0.00235
S11 -0.00129 0.00064 0.00002
S12 0.01016 -0.00208 0.00156
V1 -0.00325 -0.00049 -0.00043
V2 0.02886 -0.01954 0.01638
V3 0.01645 -0.00145 0.00046
V4 0.02081 0.01772 -0.01429
Se1 0.00077 0.00198 0.00114

S8 moved by -0.01500 0.00000 0.00001; energy -37651.976239
Mg1 -0.00031 -0.00157 -0.00055
Mg2 -0.00113 0.00114 0.00080
Mg3 -0.00347 0.00067 -0.00497
Mg4 0.00039 0.00010 -0.00012
Mg5 -0.00525 -0.00230 0.00594
S1 -0.02759 -0.00043 0.00115
S2 0.00049 0.00072 0.00187
S3 -0.00402 0.00670 0.00789
S4 0.00116 0.00046 -0.00082
S5 -0.00252 -0.00221 -0.00344
S6 -0.00260 0.00764 0.00270
S7 0.00273 0.00075 0.00013
S8 0.11894 -0.00024 -0.00347
S9 -0.00308 -0.00766 -0.00804
S10 -0.00287 -0.00850 -0.00163
S11 0.00188 0.00091 -0.00126
S12 -0.00921 0.00033 -0.00183
V1 0.00304 0.00034 -0.00021
V2 -0.02696 0.01906 -0.01178
V3 -0.01654 0.00156 -0.00037
V4 -0.02250 -0.01878 0.01777
Se1 -0.00061 0.00135 0.00024

S8 moved by 0.00717 0.01318 0.00011; energy -37651.976347
Mg1 0.00245 0.00135 0.00196
Mg2 -0.00196 -0.00021 0.00079
Mg3 0.00504 -0.00165 0.00277
Mg4 -0.00031 -0.00108 -0.00096
Mg5 0.00218 0.00036 -0.00465
S1 0.01256 -0.00282 0.00299
S2 0.00160 -0.00147 -0.00091
S3 0.00125 -0.00630 -0.00441
S4 -0.00102 0.00274 0.00137
S5 -0.00130 0.00033 0.00208
S6 -0.00359 0.00587 0.00164
S7 -0.00025 0.00390 -0.00336
S8 -0.05609 -0.08745 0.02260
S9 0.00216 0.00086 0.00269
S10 0.00651 0.01619 0.00456
S11 -0.00050 0.00623 -0.00720
S12 0.00569 0.00092 -0.00463
V1 -0.00195 -0.00015 -0.00191
V2 -0.00231 0.00790 -0.00787
V3 0.00675 0.03228 0.01201
V4 0.02221 0.02218 -0.02248
Se1 0.00086 0.00002 0.00292

S8 moved by -0.00717 -0.01318 -0.00011; energy -37651.976342
Mg1 -0.00194 -0.00126 -0.00230
Mg2 0.00113 0.00059 -0.00105
Mg3 -0.00409 0.00135 -0.00317
Mg4 -0.00008 0.00102 0.00099
Mg5 -0.00144 0.00013 0.00388
S1 -0.01172 0.00294 -0.00153
S2 0.00068 -0.00018 -0.00076
S3 -0.00126 0.00518 0.00363
S4 0.00052 -0.00215 -0.00332
S5 -0.00172 -0.00279 -0.00460
S6 0.00410 -0.00667 -0.00035
S7 -0.00021 -0.00134 0.00361
S8 0.05598 0.08954 -0.02054
S9 -0.00249 -0.00213 -0.00445
S10 -0.00640 -0.01654 -0.00398
S11 0.00103 -0.00452 0.00573
S12 -0.00503 -0.00305 0.00434
V1 0.00179 -0.00004 0.00128
V2 0.00256 -0.00687 0.01081
V3 -0.00684 -0.03376 -0.01305
V4 -0.02386 -0.02278 0.02633
Se1 -0.00071 0.00338 -0.00149

S8 moved by 0.00268 0.00415 0.01416; energy -37651.976398
Mg1 -0.00112 -0.00088 -0.00631
Mg2 0.00100 -0.00181 -0.00690
Mg3 0.00229 -0.00188 0.00656
Mg4 -0.00036 0.00024 0.00402
Mg5 -0.00112 -0.00320 0.00471
S1 0.00530 0.00356 -0.00740
S2 -0.00098 -0.00318 0.00335
S3 -0.00527 0.00395 0.00611
S4 -0.00095 0.00480 0.00184
S5 0.00172 -0.00051 0.00354
S6 -0.00022 -0.00137 -0.00428
S7 0.00063 -0.00465 0.00498
S8 -0.01862 -0.00423 -0.09882
S9 0.00536 0.00605 0.00729
S10 0.00119 0.00421 -0.00205
S11 0.00032 -0.00379 0.00568
S12 0.00378 0.00099 0.00249
V1 -0.00139 0.00075 0.00464
V2 0.01165 -0.01257 0.02185
V3 0.00310 0.01819 0.02460
V4 -0.00695 -0.00925 0.01943
Se1 0.00062 0.00458 0.00466

S8 moved by -0.00268 -0.00415 -0.01416; energy -37651.976366
Mg1 0.00165 0.00096 0.00596
Mg2 -0.00185 0.00213 0.00662
Mg3 -0.00184 0.00188 -0.00734
Mg4 -0.00001 -0.00026 -0.00394
Mg5 0.00136 0.00346 -0.00489
S1 -0.00461 -0.00334 0.00875
S2 0.00313 0.00145 -0.00487
S3 0.00537 -0.00516 -0.00701
S4 0.00041 -0.00423 -0.00374
S5 -0.00461 -0.00192 -0.00591
S6 0.00073 0.00058 0.00560
S7 -0.00105 0.00709 -0.00471
S8 0.01698 0.00682 0.10165
S9 -0.00578 -0.00741 -0.00919
S10 -0.00106 -0.00444 0.00274
S11 0.00025 0.00553 -0.00713
S12 -0.00291 -0.00302 -0.00279
V1 0.00121 -0.00093 -0.00534
V2 -0.01050 0.01268 -0.01834
V3 -0.00318 -0.01992 -0.02579
V4 0.00677 0.00925 -0.01718
Se1 -0.00046 -0.00117 -0.00317

S9 moved by 0.01500 0.00000 -0.00001; energy -37651.976303
Mg1 -0.00122 -0.00019 -0.00049
Mg2 0.00162 0.00037 -0.00017
Mg3 0.00031 -0.00047 -0.00064
Mg4 -0.00107 -0.00006 0.00150
Mg5 0.00020 0.00023 0.00014
S1 0.00254 -0.00217 -0.00419
S2 0.00209 -0.00115 0.00123
S3 0.02333 -0.00054 -0.00055
S4 0.00383 -0.00833 0.00000
S5 -0.00043 -0.00058 -0.00314
S6 0.01294 0.00099 0.00067
S7 -0.00035 0.00035 -0.00041
S8 0.00226 0.00124 0.00600
S9 -0.10975 0.00113 -0.00285
S10 -0.00025 0.00044 -0.00002
S11 0.00416 0.00971 -0.00139
S12 0.00101 -0.00089 0.00007
V1 0.02818 0.01500 -0.02213
V2 -0.00172 0.00041 -0.00013
V3 0.03101 -0.01674 0.02496
V4 0.00086 -0.00060 0.00096
Se1 0.00044 0.00185 0.00055

S9 moved by -0.01500 0.00000 0.00001; energy -37651.976307
Mg1 0.00171 0.00024 0.00014
Mg2 -0.00245 0.00002 -0.00004
Mg3 0.00058 -0.00006 0.00013
Mg4 0.00070 0.00004 -0.00149
Mg5 -0.00002 -0.00009 -0.00034
S1 -0.00187 0.00235 0.00556
S2 0.00014 -0.00079 -0.00289
S3 -0.02339 -0.00063 -0.00019
S4 -0.00440 0.00893 -0.00186
S5 -0.00260 -0.00187 0.00059
S6 -0.01243 -0.00188 0.00065
S7 0.00020 0.00222 0.00063
S8 -0.00356 -0.00079 -0.00409
S9 0.10942 0.00029 -0.00260
S10 0.00033 -0.00054 0.00081
S11 -0.00356 -0.00806 -0.00001
S12 -0.00004 -0.00081 -0.00052
V1 -0.03007 -0.01636 0.02325
V2 0.00214 0.00019 0.00337
V3 -0.02930 0.01566 -0.02315
V4 -0.00123 0.00058 0.00115
Se1 -0.00028 0.00143 0.00089

S9 moved by 0.00717 0.01318 0.00011; energy -37651.976186
Mg1 -0.00043 0.00002 -0.00097
Mg2 0.00053 0.01497 0.00979
Mg3 -0.00011 0.02781 0.01745
Mg4 -0.00078 -0.00164 0.00050
Mg5 0.00015 -0.00102 0.00122
S1 -0.00361 -0.00047 0.00449
S2 0.00306 -0.00116 0.00178
S3 0.01106 -0.00239 0.00115
S4 -0.00924 0.00938 -0.00366
S5 -0.00233 -0.00110 -0.00067
S6 0.00646 -0.00100 -0.00324
S7 -0.00048 0.00014 0.00001
S8 0.00704 -0.00129 0.00915
S9 -0.05106 -0.11429 -0.00058
S10 -0.00096 0.00304 -0.00664
S11 0.01317 0.01858 -0.00439
S12 0.00087 -0.00185 0.00080
V1 0.02896 0.02934 -0.02272
V2 -0.00132 0.00443 -0.00032
V3 -0.00163 0.01404 -0.00029
V4 0.00039 0.00164 0.00022
Se1 0.00029 0.00285 -0.00309

S9 moved by -0.00717 -0.01318 -0.00011; energy -37651.976202
Mg1 0.00095 0.00003 0.00063
Mg2 -0.00128 -0.01559 -0.01092
Mg3 0.00079 -0.02618 -0.01667
Mg4 0.00042 0.00164 -0.00047
Mg5 0.00001 0.00115 -0.00143
S1 0.00431 0.00062 -0.00316
S2 -0.00082 -0.00072 -0.00342
S3 -0.01107 0.00122 -0.00192
S4 0.00872 -0.00872 0.00176
S5 -0.00075 -0.00134 -0.00183
S6 -0.00607 0.00011 0.00452
S7 0.00028 0.00244 0.00020
S8 -0.00821 0.00161 -0.00712
S9 0.05298 0.11247 -0.00298
S10 0.00110 -0.00317 0.00749
S11 -0.01278 -0.01708 0.00305
S12 0.00005 0.00009 -0.00123
V1 -0.03081 -0.03009 0.02338
V2 0.00173 -0.00383 0.00354
V3 0.00130 -0.01345 0.00014
V4 -0.00072 -0.00162 0.00195
Se1 -0.00014 0.00044 0.00446

S9 moved by 0.00268 0.00415 0.01416; energy -37651.976175
Mg1 -0.00010 0.00039 -0.00147
Mg2 -0.00012 0.01223 0.00698
Mg3 -0.00034 0.02845 0.02041
Mg4 -0.00083 0.00000 -0.00232
Mg5 0.00033 -0.00132 0.00319
S1 -0.00616 0.00157 0.00865
S2 0.00306 -0.00282 0.00434
S3 0.00440 0.00012 -0.00250
S4 -0.00660 0.00564 -0.00579
S5 -0.00267 -0.00303 0.00271
S6 0.00193 -0.00442 0.00179
S7 -0.00051 0.00121 0.00127
S8 0.00869 -0.00011 0.01067
S9 -0.02032 -0.03349 -0.11975
S10 0.00093 -0.00585 0.00617
S11 0.00805 0.00959 -0.00571
S12 0.00098 -0.00117 0.00114
V1 -0.01802 -0.00407 0.02788
V2 -0.00152 0.00282 -0.00214
V3 0.02820 -0.00894 0.03628
V4 0.00022 0.00039 -0.00128
Se1 0.00040 0.00285 0.00946

S9 moved by -0.00268 -0.00415 -0.01416; energy -37651.976205
Mg1 0.00060 -0.00033 0.00110
Mg2 -0.00065 -0.01328 -0.00805
Mg3 0.00115 -0.02708 -0.02032
Mg4 0.00046 -0.00004 0.00236
Mg5 -0.00015 0.00147 -0.00338
S1 0.00673 -0.00139 -0.00722
S2 -0.00092 0.00094 -0.00614
S3 -0.00439 -0.00123 0.00174
S4 0.00606 -0.00508 0.00399
S5 -0.00032 0.00061 -0.00532
S6 -0.00141 0.00354 -0.00045
S7 0.00031 0.00134 -0.00107
S8 -0.00974 0.00055 -0.00859
S9 0.01906 0.03315 0.11799
S10 -0.00082 0.00561 -0.00536
S11 -0.00751 -0.00802 0.00440
S12 -0.00005 -0.00058 -0.00156
V1 0.01748 0.00363 -0.02885
V2 0.00193 -0.00218 0.00533
V3 -0.02703 0.00831 -0.03584
V4 -0.00056 -0.00035 0.00347
Se1 -0.00022 0.00043 -0.00824

S10 moved by 0.01500 0.00000 -0.00001; energy -37651.976371
Mg1 -0.00116 0.00011 -0.00073
Mg2 0.00101 -0.00069 -0.00176
Mg3 -0.00065 0.00031 0.00063
Mg4 0.00390 -0.00237 0.00406
Mg5 0.00143 0.00006 0.00059
S1 0.00389 -0.01001 -0.00151
S2 0.00002 -0.00058 -0.00153
S3 0.01204 -0.00108 0.00069
S4 0.00182 -0.00060 -0.00435
S5 -0.00117 -0.00177 -0.00011
S6 0.02635 0.00262 -0.00301
S7 0.00133 0.00711 0.00789
S8 0.00229 0.00593 -0.00005
S9 -0.00044 -0.00163 0.00043
S10 -0.10095 -0.00353 -0.00546
S11 0.00228 0.00186 0.00350
S12 0.00089 -0.00343 -0.00148
V1 0.01038 -0.00821 0.01450
V2 -0.00020 0.00082 0.00177
V3 0.02614 0.01186 -0.01783
V4 0.00910 0.00091 0.00400
Se1 0.00169 0.00231 -0.00023

S10 moved by -0.01500 0.00000 0.00001; energy -37651.976373
Mg1 0.00168 -0.00003 0.00042
Mg2 -0.00186 0.00102 0.00152
Mg3 0.00154 -0.00063 -0.00111
Mg4 -0.00376 0.00198 -0.00355
Mg5 -0.00124 0.00016 -0.00077
S1 -0.00319 0.01018 0.00291
S2 0.00223 -0.00127 -0.00009
S3 -0.01208 0.00001 -0.00151
S4 -0.00238 0.00121 0.00249
S5 -0.00188 -0.00061 -0.00247
S6 -0.02577 -0.00343 0.00426
S7 -0.00162 -0.00454 -0.00762
S8 -0.00357 -0.00556 0.00195
S9 0.00013 0.00040 -0.00212
S10 0.10038 0.00185 0.00842
S11 -0.00168 -0.00023 -0.00486
S12 -0.00001 0.00162 0.00109
V1 -0.01173 0.00888 -0.01637
V2 0.00066 -0.00025 0.00137
V3 -0.02487 -0.01073 0.01636
V4 -0.00944 -0.00097 -0.00197
Se1 -0.00156 0.00097 0.00164

S10 moved by 0.00717 0.01318 0.00011; energy -37651.976366
Mg1 -0.00011 0.00262 -0.00091
Mg2 -0.00047 0.00011 -0.00207
Mg3 0.00025 -0.00158 0.00093
Mg4 0.00317 -0.00079 0.00270
Mg5 0.00038 -0.00224 0.00113
S1 -0.00742 0.00965 -0.00229
S2 0.00071 0.00031 0.00030
S3 0.00455 -0.00156 -0.00386
S4 -0.00467 -0.00152 0.00426
S5 -0.00015 -0.00105 -0.00244
S6 0.01013 -0.00188 0.00114
S7 0.00339 0.00170 0.00407
S8 0.00821 0.01535 -0.00060
S9 0.00013 0.00174 -0.00650
S10 -0.05132 -0.08801 0.00373
S11 0.00589 -0.00052 0.00670
S12 0.00116 0.00122 0.00059
V1 -0.00469 0.01094 -0.00316
V2 -0.00023 -0.00015 0.00266
V3 0.02596 0.02825 -0.02147
V4 0.00410 0.02420 0.01502
Se1 0.00101 0.00324 0.00006

S10 moved by -0.00717 -0.01318 -0.00011; energy -37651.976380
Mg1 0.00064 -0.00253 0.00058
Mg2 -0.00039 0.00023 0.00177
Mg3 0.00062 0.00128 -0.00138
Mg4 -0.00360 0.00082 -0.00270
Mg5 -0.00016 0.00187 -0.00180
S1 0.00817 -0.00946 0.00364
S2 0.00152 -0.00200 -0.00187
S3 -0.00444 0.00037 0.00294
S4 0.00409 0.00218 -0.00610
S5 -0.00290 -0.00137 -0.00008
S6 -0.00958 0.00107 0.00022
S7 -0.00380 0.00072 -0.00383
S8 -0.00941 -0.01498 0.00253
S9 -0.00046 -0.00300 0.00469
S10 0.04977 0.08604 -0.00240
S11 -0.00536 0.00224 -0.00818
S12 -0.00036 -0.00328 -0.00095
V1 0.00468 -0.01124 0.00272
V2 0.00071 0.00083 0.00027
V3 -0.02459 -0.02732 0.02018
V4 -0.00429 -0.02249 -0.01161
Se1 -0.00087 0.00004 0.00136

S10 moved by 0.00268 0.00415 0.01416; energy -37651.976317
Mg1 -0.00035 0.00082 -0.00625
Mg2 0.00052 -0.00094 -0.00731
Mg3 -0.00001 -0.00115 0.00435
Mg4 0.00188 -0.00144 0.00563
Mg5 0.00078 0.00261 0.00796
S1 -0.00487 0.00197 -0.00717
S2 0.00058 0.00041 0.00187
S3 0.00180 -0.00541 0.00106
S4 -0.00719 0.00003 0.00895
S5 -0.00216 -0.00290 0.00037
S6 0.00777 0.00157 -0.00644
S7 0.00973 0.00860 0.01184
S8 0.00408 0.00876 -0.00339
S9 -0.00044 -0.00728 0.00539
S10 -0.02529 -0.02058 -0.10402
S11 0.00747 0.00079 0.00888
S12 -0.00026 0.00483 0.00276
V1 0.01007 -0.00483 0.02328
V2 0.00035 0.00046 0.00710
V3 -0.00586 -0.00116 0.02287
V4 0.00233 0.01463 0.01989
Se1 -0.00094 0.00023 0.00235

S10 moved by -0.00268 -0.00415 -0.01416; energy -37651.976310
Mg1 0.00087 -0.00078 0.00589
Mg2 -0.00135 0.00123 0.00694
Mg3 0.00087 0.00084 -0.00482
Mg4 -0.00189 0.00119 -0.00524
Mg5 -0.00060 -0.00334 -0.00876
S1 0.00554 -0.00167 0.00839
S2 0.00164 -0.00212 -0.00348
S3 -0.00189 0.00431 -0.00189
S4 0.00678 0.00062 -0.01092
S5 -0.00088 0.00049 -0.00291
S6 -0.00722 -0.00242 0.00778
S7 -0.00983 -0.00601 -0.01130
S8 -0.00533 -0.00840 0.00528
S9 0.00015 0.00616 -0.00717
S10 0.02552 0.01884 0.10464
S11 -0.00709 0.00087 -0.01046
S12 0.00099 -0.00677 -0.00304
V1 -0.01110 0.00516 -0.02445
V2 0.00016 0.00017 -0.00405
V3 0.00605 0.00149 -0.02289
V4 -0.00247 -0.01291 -0.01664
Se1 0.00107 0.00306 -0.00093

S11 moved by 0.01500 0.00000 -0.00001; energy -37651.976065
Mg1 0.01735 -0.01133 0.01265
Mg2 0.01896 0.00973 -0.01693
Mg3 0.02302 0.01447 -0.01528
Mg4 -0.00090 0.00057 0.00016
Mg5 0.02031 -0.01187 0.01536
S1 -0.00071 0.00001 0.00079
S2 0.00012 -0.00009 -0.00112
S3 0.00336 -0.01184 -0.00387
S4 0.03697 0.00068 -0.00074
S5 -0.00168 -0.00140 -0.00142
S6 0.00203 -0.00538 -0.00477
S7 0.00210 0.00100 -0.00299
S8 -0.00222 0.00024 0.00121
S9 0.00369 0.01209 0.00297
S10 0.00203 0.00524 0.00619
S11 -0.14182 -0.00188 0.00180
S12 0.00186 -0.00062 0.00295
V1 0.01598 -0.00024 -0.00088
V2 -0.00035 0.00170 0.00268
V3 -0.00183 0.00026 0.00022
V4 0.00161 -0.00202 0.00025
Se1 0.00012 0.00074 0.00077

S11 moved by -0.01500 0.00000 0.00001; energy -37651.976057
Mg1 -0.01786 0.01222 -0.01391
Mg2 -0.01872 -0.00874 0.01559
Mg3 -0.02327 -0.01585 0.01576
Mg4 0.00052 -0.00060 -0.00013
Mg5 -0.01904 0.01115 -0.01461
S1 0.00137 0.00010 0.00057
S2 0.00213 -0.00184 -0.00045
S3 -0.00332 0.01073 0.00309
S4 -0.03758 -0.00005 -0.00110
S5 -0.00139 -0.00100 -0.00113
S6 -0.00155 0.00457 0.00610
S7 -0.00224 0.00159 0.00315
S8 0.00095 0.00023 0.00057
S9 -0.00404 -0.01317 -0.00466
S10 -0.00193 -0.00531 -0.00536
S11 0.14247 0.00399 -0.00304
S12 -0.00095 -0.00110 -0.00346
V1 -0.01621 -0.00014 0.00003
V2 0.00081 -0.00115 0.00066
V3 0.00178 -0.00019 -0.00023
V4 -0.00199 0.00206 0.00192
Se1 0.00005 0.00254 0.00062

S11 moved by 0.00717 0.01318 0.00011; energy -37651.976251
Mg1 -0.00158 0.00403 -0.00302
Mg2 0.01769 0.01180 -0.01728
Mg3 0.02174 0.01456 -0.01479
Mg4 0.00003 -0.00057 -0.00052
Mg5 0.00214 -0.00076 0.00075
S1 -0.00027 0.00268 0.00307
S2 0.00070 0.00187 -0.00421
S3 -0.00537 0.00663 0.00007
S4 0.01716 -0.00287 0.00061
S5 -0.00182 -0.00150 -0.00113
S6 0.00028 -0.00426 -0.00162
S7 0.00041 0.00098 -0.00030
S8 -0.00149 0.00561 -0.00474
S9 0.00952 0.01907 0.00373
S10 0.00195 0.00061 0.00353
S11 -0.06985 -0.09627 0.01570
S12 0.00128 -0.00057 0.00089
V1 0.00820 0.03729 0.01675
V2 0.00257 0.00102 0.00237
V3 -0.00091 0.00093 -0.00056
V4 -0.00225 -0.00065 0.00114
Se1 -0.00015 0.00040 -0.00045

S11 moved by -0.00717 -0.01318 -0.00011; energy -37651.976229
Mg1 0.00220 -0.00413 0.00277
Mg2 -0.01747 -0.01112 0.01603
Mg3 -0.02251 -0.01584 0.01558
Mg4 -0.00040 0.00051 0.00054
Mg5 -0.00216 0.00100 -0.00107
S1 0.00091 -0.00251 -0.00166
S2 0.00154 -0.00376 0.00253
S3 0.00537 -0.00782 -0.00086
S4 -0.01777 0.00350 -0.00247
S5 -0.00124 -0.00093 -0.00140
S6 0.00021 0.00337 0.00284
S7 -0.00060 0.00160 0.00056
S8 0.00026 -0.00526 0.00671
S9 -0.00978 -0.02008 -0.00535
S10 -0.00185 -0.00074 -0.00277
S11 0.07115 0.09670 -0.01886
S12 -0.00032 -0.00115 -0.00133
V1 -0.00844 -0.03572 -0.01611
V2 -0.00214 -0.00039 0.00090
V3 0.00084 -0.00078 0.00059
V4 0.00188 0.00072 0.00100
Se1 0.00032 0.00288 0.00183

S11 moved by 0.00268 0.00415 0.01416; energy -37651.976407
Mg1 0.00845 -0.00555 0.00838
Mg2 -0.00522 -0.00218 0.00597
Mg3 -0.00595 -0.00553 0.00672
Mg4 -0.00119 0.00047 -0.00318
Mg5 0.01493 -0.00996 0.01382
S1 0.00014 0.00344 0.00304
S2 0.00159 -0.00425 0.00345
S3 -0.00124 -0.00197 -0.00397
S4 0.00621 0.00082 -0.00573
S5 -0.00204 -0.00082 -0.00112
S6 -0.00308 0.00401 0.00693
S7 -0.00197 0.00228 0.00701
S8 -0.00035 -0.00545 0.00756
S9 0.00233 0.00229 -0.00320
S10 0.00469 0.00613 0.00880
S11 -0.02389 -0.01278 -0.09341
S12 0.00439 -0.00133 0.00628
V1 0.00330 0.03004 0.03468
V2 -0.00287 0.00044 -0.00123
V3 -0.00052 0.00023 0.00210
V4 0.00175 -0.00141 -0.00384
Se1 0.00052 0.00109 0.00095

S11 moved by -0.00268 -0.00415 -0.01416; energy -37651.976429
Mg1 -0.00840 0.00604 -0.00896
Mg2 0.00453 0.00264 -0.00625
Mg3 0.00690 0.00526 -0.00728
Mg4 0.00083 -0.00050 0.00323
Mg5 -0.01418 0.00963 -0.01378
S1 0.00053 -0.00324 -0.00168
S2 0.00065 0.00239 -0.00513
S3 0.00124 0.00077 0.00314
S4 -0.00676 -0.00022 0.00390
S5 -0.00100 -0.00162 -0.00141
S6 0.00351 -0.00481 -0.00563
S7 0.00185 0.00030 -0.00687
S8 -0.00093 0.00580 -0.00566
S9 -0.00267 -0.00355 0.00145
S10 -0.00451 -0.00612 -0.00789
S11 0.02414 0.01193 0.09051
S12 -0.00351 -0.00040 -0.00684
V1 -0.00352 -0.02797 -0.03381
V2 0.00329 0.00016 0.00452
V3 0.00046 -0.00010 -0.00200
V4 -0.00207 0.00143 0.00602
Se1 -0.00037 0.00221 0.00042

S12 moved by 0.01500 0.00000 -0.00001; energy -37651.976116
Mg1 0.00183 -0.00065 -0.00115
Mg2 -0.00256 -0.00120 -0.00104
Mg3 0.00030 -0.00061 -0.00132
Mg4 0.00004 0.00057 0.00094
Mg5 -0.00074 -0.00079 0.00094
S1 -0.00390 0.00162 -0.00159
S2 0.00451 -0.00056 -0.00182
S3 -0.00034 -0.00136 -0.00076
S4 0.00198 0.00078 -0.00397
S5 0.00545 -0.00540 -0.00010
S6 0.00167 0.00209 0.00436
S7 0.02108 0.00104 -0.00028
S8 0.00906 0.00105 0.00228
S9 0.00037 -0.00046 -0.00048
S10 0.00050 0.00046 -0.00066
S11 0.00167 0.00097 0.00317
S12 -0.13531 0.00292 0.00132
V1 0.00105 0.00004 -0.00060
V2 0.04518 -0.01277 0.03273
V3 -0.00079 0.00086 -0.00082
V4 0.04465 0.01039 -0.03150
Se1 0.00428 0.00104 0.00035

S12 moved by -0.01500 0.00000 0.00001; energy -37651.976105
Mg1 -0.00128 0.00064 0.00077
Mg2 0.00171 0.00149 0.00079
Mg3 0.00057 0.00029 0.00094
Mg4 -0.00041 -0.00050 -0.00100
Mg5 0.00090 0.00098 -0.00103
S1 0.00462 -0.00138 0.00301
S2 -0.00202 -0.00093 0.00030
S3 0.00037 0.00017 -0.00017
S4 -0.00247 -0.00013 0.00203
S5 -0.00878 0.00326 -0.00237
S6 -0.00113 -0.00293 -0.00307
S7 -0.02141 0.00139 0.00058
S8 -0.01026 -0.00072 -0.00058
S9 -0.00069 -0.00080 -0.00128
S10 -0.00037 -0.00085 0.00118
S11 -0.00113 0.00073 -0.00461
S12 0.13580 -0.00694 0.00326
V1 -0.00122 -0.00020 0.00003
V2 -0.04710 0.01408 -0.03226
V3 0.00066 -0.00071 0.00102
V4 -0.04225 -0.00936 0.03159
Se1 -0.00411 0.00245 0.00086

S12 moved by 0.00717 0.01318 0.00011; energy -37651.976491
Mg1 0.00072 0.01270 0.02900
Mg2 -0.00118 -0.00142 -0.00015
Mg3 0.00006 -0.00077 -0.00002
Mg4 0.00040 0.00114 -0.00032
Mg5 0.00042 -0.00212 0.00014
S1 -0.00335 0.00375 -0.00879
S2 0.02963 0.01168 -0.00649
S3 -0.00057 -0.00134 -0.00062
S4 0.00041 0.00105 -0.00251
S5 -0.02750 0.01720 -0.00333
S6 0.00231 0.00083 0.00385
S7 0.01532 -0.00034 0.00183
S8 0.00289 0.00320 0.00310
S9 0.00009 -0.00153 -0.00068
S10 -0.00202 0.00379 0.00479
S11 0.00118 0.00110 0.00069
S12 -0.06081 -0.06294 -0.00611
V1 -0.00058 0.00122 -0.00065
V2 0.00921 -0.00157 0.01062
V3 0.00075 0.00177 -0.00143
V4 0.02998 0.01033 -0.02425
Se1 0.00263 0.00231 0.00132

S12 moved by -0.00717 -0.01318 -0.00011; energy -37651.976516
Mg1 -0.00042 -0.01235 -0.02854
Mg2 0.00037 0.00175 -0.00026
Mg3 0.00076 0.00045 -0.00039
Mg4 -0.00081 -0.00118 0.00049
Mg5 -0.00020 0.00230 -0.00026
S1 0.00401 -0.00349 0.00997
S2 -0.02779 -0.01330 0.00490
S3 0.00056 0.00019 -0.00024
S4 -0.00089 -0.00039 0.00059
S5 0.02545 -0.01998 0.00080
S6 -0.00176 -0.00165 -0.00253
S7 -0.01564 0.00262 -0.00144
S8 -0.00417 -0.00296 -0.00108
S9 -0.00039 0.00031 -0.00107
S10 0.00212 -0.00404 -0.00411
S11 -0.00065 0.00057 -0.00211
S12 0.06003 0.06055 0.00614
V1 0.00040 -0.00132 0.00001
V2 -0.00878 0.00248 -0.00773
V3 -0.00087 -0.00165 0.00152
V4 -0.02896 -0.01022 0.02539
Se1 -0.00239 0.00134 -0.00007

S12 moved by 0.00268 0.00415 0.01416; energy -37651.976035
Mg1 0.00083 0.02789 0.04765
Mg2 -0.00105 0.00047 -0.00081
Mg3 0.00029 0.00104 -0.00403
Mg4 -0.00012 -0.00038 0.00238
Mg5 0.00006 0.00161 -0.00332
S1 0.00006 -0.00656 0.01015
S2 0.01260 0.00287 -0.00460
S3 -0.00024 0.00027 0.00048
S4 -0.00320 -0.00010 0.00542
S5 -0.01122 0.00301 -0.00408
S6 0.00320 0.00091 0.00546
S7 0.00261 0.00254 -0.00390
S8 0.00229 -0.00460 0.00554
S9 0.00019 0.00007 0.00025
S10 -0.00174 0.00250 0.00435
S11 0.00368 0.00040 0.00604
S12 -0.02278 -0.02672 -0.14215
V1 0.00064 -0.00103 -0.00258
V2 0.03610 -0.00758 0.04485
V3 -0.00105 -0.00045 -0.00267
V4 -0.02271 -0.00395 0.03388
Se1 0.00156 0.00780 0.00168

S12 moved by -0.00268 -0.00415 -0.01416; energy -37651.976057
Mg1 -0.00046 -0.02559 -0.04479
Mg2 0.00022 -0.00014 0.00054
Mg3 0.00060 -0.00132 0.00354
Mg4 -0.00025 0.00038 -0.00235
Mg5 0.00008 -0.00140 0.00309
S1 0.00069 0.00683 -0.00880
S2 -0.01029 -0.00463 0.00307
S3 0.00027 -0.00141 -0.00130
S4 0.00261 0.00072 -0.00724
S5 0.00814 -0.00534 0.00172
S6 -0.00281 -0.00185 -0.00434
S7 -0.00306 -0.00004 0.00415
S8 -0.00369 0.00494 -0.00371
S9 -0.00053 -0.00131 -0.00198
S10 0.00191 -0.00275 -0.00373
S11 -0.00304 0.00128 -0.00733
S12 0.02510 0.02176 0.14001
V1 -0.00083 0.00083 0.00190
V2 -0.03756 0.00891 -0.04305
V3 0.00096 0.00055 0.00277
V4 0.02326 0.00427 -0.03172
Se1 -0.00133 -0.00465 -0.00045

V1 moved by 0.01500 0.00000 -0.00001; energy -37651.975940
Mg1 0.00186 0.00729 0.00675
Mg2 -0.00127 -0.00610 -0.00513
Mg3 0.00120 0.01134 0.00690
Mg4 0.01191 0.00039 0.00069
Mg5 0.00031 -0.01220 -0.00803
S1 0.00914 0.00033 0.00087
S2 0.00289 -0.00223 -0.00032
S3 0.02333 -0.01859 0.02279
S4 -0.00212 0.00045 -0.00105
S5 -0.00052 -0.00036 -0.00189
S6 0.01089 0.01117 -0.01134
S7 -0.00379 0.00127 -0.00080
S8 -0.00377 -0.00023 0.00029
S9 0.02979 0.01837 -0.03141
S10 0.01170 -0.01191 0.01342
S11 0.01641 0.00164 -0.00028
S12 0.00158 -0.00195 0.00064
V1 -0.15825 -0.00273 0.00273
V2 -0.00041 -0.00823 -0.00627
V3 0.04837 0.00193 0.00101
V4 0.00158 0.00840 0.00845
Se1 -0.00085 0.00198 0.00198

V1 moved by -0.01500 0.00000 0.00001; energy -37651.975944
Mg1 -0.00132 -0.00725 -0.00715
Mg2 0.00041 0.00641 0.00484
Mg3 -0.00027 -0.01161 -0.00736
Mg4 -0.01229 -0.00044 -0.00078
Mg5 -0.00018 0.01239 0.00783
S1 -0.00848 -0.00025 0.00051
S2 -0.00065 0.00041 -0.00129
S3 -0.02479 0.01859 -0.02491
S4 0.00157 0.00012 -0.00081
S5 -0.00256 -0.00206 -0.00064
S6 -0.01158 -0.01285 0.01370
S7 0.00363 0.00138 0.00104
S8 0.00252 0.00058 0.00152
S9 -0.02846 -0.01849 0.02808
S10 -0.01039 0.01092 -0.01158
S11 -0.01579 0.00023 -0.00093
S12 -0.00074 0.00016 -0.00112
V1 0.15777 0.00164 -0.00273
V2 0.00089 0.00884 0.00964
V3 -0.04840 -0.00177 -0.00104
V4 -0.00190 -0.00822 -0.00622
Se1 0.00101 0.00130 -0.00061

V1 moved by 0.00717 0.01318 0.00011; energy -37651.975989
Mg1 0.00708 -0.00386 0.00622
Mg2 -0.00657 -0.00982 -0.00017
Mg3 0.01154 0.01816 -0.00038
Mg4 0.00541 0.01018 0.00168
Mg5 -0.01032 0.00697 -0.00694
S1 0.00425 0.01448 0.00164
S2 0.00061 -0.00073 -0.00231
S3 -0.00065 0.01484 -0.00027
S4 -0.00125 0.00128 -0.00103
S5 0.00046 0.00040 -0.00125
S6 0.01425 0.02003 -0.01280
S7 -0.00145 0.00425 0.00162
S8 -0.00251 0.00014 0.00149
S9 0.02819 0.03071 -0.02828
S10 -0.00219 0.00973 -0.00127
S11 0.00798 0.03678 0.01528
S12 0.00111 -0.00023 -0.00103
V1 -0.07790 -0.13017 0.00390
V2 -0.00651 -0.01239 -0.00104
V3 0.02209 -0.00855 0.01691
V4 0.00690 -0.00504 0.00721
Se1 -0.00053 0.00285 0.00081

V1 moved by -0.00717 -0.01318 -0.00011; energy -37651.975992
Mg1 -0.00656 0.00396 -0.00659
Mg2 0.00571 0.01010 -0.00014
Mg3 -0.01057 -0.01842 -0.00013
Mg4 -0.00578 -0.01018 -0.00173
Mg5 0.01049 -0.00684 0.00671
S1 -0.00359 -0.01300 0.00059
S2 0.00167 -0.00123 0.00068
S3 0.00100 -0.01635 -0.00030
S4 0.00068 -0.00063 -0.00083
S5 -0.00354 -0.00283 -0.00129
S6 -0.01504 -0.02163 0.01515
S7 0.00139 -0.00164 -0.00139
S8 0.00123 0.00029 0.00046
S9 -0.02684 -0.03134 0.02504
S10 0.00204 -0.00958 0.00186
S11 -0.00734 -0.03697 -0.01815
S12 -0.00014 -0.00140 0.00053
V1 0.07696 0.13061 -0.00343
V2 0.00699 0.01301 0.00435
V3 -0.02214 0.00876 -0.01685
V4 -0.00734 0.00493 -0.00513
Se1 0.00070 0.00040 0.00056

V1 moved by 0.00268 0.00415 0.01416; energy -37651.975971
Mg1 0.00904 0.00156 0.01420
Mg2 -0.00704 -0.00109 0.01024
Mg3 0.01003 0.00303 -0.01344
Mg4 0.00200 0.00231 0.00997
Mg5 -0.00935 -0.00123 -0.01623
S1 0.00149 0.01266 0.01367
S2 0.00096 0.00027 -0.00435
S3 0.01767 -0.00868 0.03117
S4 -0.00074 0.00046 0.00150
S5 -0.00075 -0.00046 -0.00307
S6 -0.00879 -0.00514 0.01918
S7 -0.00049 0.00177 -0.00177
S8 -0.00141 -0.00149 0.00655
S9 -0.01196 -0.00363 0.02632
S10 0.01468 -0.00889 0.02491
S11 0.00277 0.02892 0.03292
S12 0.00043 -0.00088 -0.00254
V1 -0.02653 -0.03691 -0.14701
V2 -0.00737 -0.00012 0.00699
V3 0.00757 0.01518 -0.02026
V4 0.00812 0.00170 0.00961
Se1 -0.00035 0.00070 0.00143

V1 moved by -0.00268 -0.00415 -0.01416; energy -37651.975979
Mg1 -0.00872 -0.00159 -0.01477
Mg2 0.00629 0.00135 -0.01063
Mg3 -0.00920 -0.00337 0.01301
Mg4 -0.00235 -0.00232 -0.01000
Mg5 0.00957 0.00140 0.01608
S1 -0.00080 -0.01111 -0.01139
S2 0.00131 -0.00217 0.00276
S3 -0.01847 0.00810 -0.03222
S4 0.00017 0.00014 -0.00332
S5 -0.00232 -0.00197 0.00056
S6 0.00910 0.00419 -0.01788
S7 0.00031 0.00086 0.00205
S8 0.00016 0.00192 -0.00472
S9 0.01175 0.00258 -0.02774
S10 -0.01371 0.00818 -0.02355
S11 -0.00218 -0.02957 -0.03580
S12 0.00053 -0.00085 0.00210
V1 0.02631 0.03777 0.14645
V2 0.00775 0.00070 -0.00377
V3 -0.00762 -0.01511 0.02021
V4 -0.00841 -0.00167 -0.00739
Se1 0.00052 0.00256 -0.00002

V2 moved by 0.01500 0.00000 -0.00001; energy -37651.975801
Mg1 0.00061 0.00401 0.00707
Mg2 -0.00149 -0.00412 -0.00243
Mg3 0.01226 -0.00049 0.00052
Mg4 0.00010 0.01126 0.00446
Mg5 -0.00846 -0.00060 0.00059
S1 0.01524 0.00621 -0.00390
S2 0.00327 0.00486 -0.00064
S3 0.00138 -0.00096 -0.00053
S4 0.00151 -0.00230 0.00013
S5 0.00449 0.00969 0.00256
S6 0.00999 -0.00387 -0.00511
S7 0.02394 0.01461 -0.01728
S8 0.02657 -0.01736 0.01202
S9 -0.00210 -0.00131 -0.00215
S10 -0.00037 -0.00042 0.00060
S11 -0.00029 0.00387 -0.00474
S12 0.04781 -0.01645 0.03555
V1 -0.00078 -0.00736 -0.00606
V2 -0.17719 0.00515 -0.02281
V3 0.00045 0.01040 0.00795
V4 0.03927 0.00023 -0.00243
Se1 0.00378 -0.01502 -0.00338

V2 moved by -0.01500 0.00000 0.00001; energy -37651.975796
Mg1 -0.00011 -0.00389 -0.00729
Mg2 0.00066 0.00448 0.00221
Mg3 -0.01137 0.00020 -0.00087
Mg4 -0.00045 -0.01131 -0.00450
Mg5 0.00866 0.00076 -0.00079
S1 -0.01339 -0.00536 0.00445
S2 -0.00100 -0.00662 -0.00098
S3 -0.00135 -0.00018 -0.00026
S4 -0.00207 0.00290 -0.00202
S5 -0.00771 -0.01229 -0.00534
S6 -0.00965 0.00341 0.00654
S7 -0.02557 -0.01295 0.01873
S8 -0.02924 0.01875 -0.01153
S9 0.00176 0.00008 0.00041
S10 0.00051 0.00014 0.00004
S11 0.00087 -0.00221 0.00335
S12 -0.04451 0.01378 -0.03379
V1 0.00052 0.00718 0.00540
V2 0.17718 -0.00470 0.02465
V3 -0.00045 -0.01038 -0.00793
V4 -0.03969 0.00000 0.00477
Se1 -0.00361 0.01823 0.00475

V2 moved by 0.00717 0.01318 0.00011; energy -37651.976028
Mg1 0.00391 -0.00179 0.00480
Mg2 -0.00462 -0.00722 -0.00006
Mg3 0.00676 0.00833 -0.00149
Mg4 0.00966 0.01819 -0.00099
Mg5 -0.00416 0.00365 -0.00560
S1 0.01052 0.01297 -0.00311
S2 0.00304 0.00381 -0.00005
S3 0.00003 0.00097 -0.00188
S4 -0.00077 -0.00009 -0.00240
S5 0.00791 0.03285 0.02554
S6 0.00387 0.03677 0.01306
S7 0.01612 0.02780 -0.01704
S8 -0.00396 0.00788 -0.00667
S9 -0.00103 0.00312 -0.00038
S10 0.00033 -0.00107 0.00078
S11 0.00127 0.00231 -0.00277
S12 0.01081 -0.00381 0.00976
V1 -0.00790 -0.01223 0.00055
V2 -0.08030 -0.12315 -0.02412
V3 0.00949 -0.00472 0.00820
V4 0.02364 -0.00798 0.00831
Se1 -0.00465 0.00340 -0.00444

V2 moved by -0.00717 -0.01318 -0.00011; energy -37651.976012
Mg1 -0.00339 0.00189 -0.00517
Mg2 0.00379 0.00767 -0.00015
Mg3 -0.00584 -0.00859 0.00113
Mg4 -0.01005 -0.01833 0.00104
Mg5 0.00429 -0.00344 0.00536
S1 -0.00855 -0.01213 0.00364
S2 -0.00081 -0.00553 -0.00155
S3 0.00002 -0.00213 0.00109
S4 0.00019 0.00069 0.00045
S5 -0.01094 -0.03382 -0.02649
S6 -0.00324 -0.03967 -0.01321
S7 -0.01784 -0.02605 0.01836
S8 0.00306 -0.00801 0.00857
S9 0.00065 -0.00437 -0.00135
S10 -0.00021 0.00069 -0.00018
S11 -0.00068 -0.00063 0.00136
S12 -0.01027 0.00171 -0.01055
V1 0.00774 0.01209 -0.00121
V2 0.08083 0.12477 0.02707
V3 -0.00963 0.00494 -0.00813
V4 -0.02395 0.00827 -0.00590
Se1 0.00482 0.00001 0.00581

V2 moved by 0.00268 0.00415 0.01416; energy -37651.975762
Mg1 0.00214 0.00018 0.01196
Mg2 -0.00426 -0.00116 0.01205
Mg3 0.00509 0.00354 0.00833
Mg4 0.00811 0.00432 -0.01593
Mg5 -0.00292 -0.00360 0.00244
S1 -0.00647 -0.00449 0.01848
S2 0.00634 0.00490 0.00107
S3 0.00045 -0.00089 -0.00323
S4 -0.00192 -0.00070 -0.00693
S5 0.00358 0.03707 0.04495
S6 -0.00462 0.03117 0.02082
S7 -0.00366 0.00245 0.02466
S8 0.01189 -0.01513 0.02116
S9 -0.00214 -0.00068 -0.00387
S10 0.00038 0.00062 0.00558
S11 0.00153 0.00169 -0.00467
S12 0.03654 -0.00982 0.04470
V1 -0.01008 -0.00300 0.00625
V2 -0.05319 -0.05271 -0.16909
V3 0.01190 0.00352 0.01418
V4 0.00968 0.00972 -0.02819
Se1 -0.00837 -0.00699 -0.00475

V2 moved by -0.00268 -0.00415 -0.01416; energy -37651.975722
Mg1 -0.00161 -0.00005 -0.01229
Mg2 0.00338 0.00160 -0.01219
Mg3 -0.00411 -0.00374 -0.00871
Mg4 -0.00845 -0.00439 0.01589
Mg5 0.00303 0.00386 -0.00267
S1 0.00707 0.00460 -0.01687
S2 -0.00409 -0.00661 -0.00267
S3 -0.00039 -0.00025 0.00237
S4 0.00134 0.00129 0.00497
S5 -0.00656 -0.03673 -0.04526
S6 0.00528 -0.03446 -0.02099
S7 0.00357 0.00024 -0.02454
S8 -0.01409 0.01592 -0.01988
S9 0.00178 -0.00060 0.00208
S10 -0.00023 -0.00095 -0.00491
S11 -0.00089 0.00000 0.00321
S12 -0.03380 0.00739 -0.04379
V1 0.00987 0.00274 -0.00692
V2 0.05245 0.05291 0.17109
V3 -0.01214 -0.00339 -0.01421
V4 -0.00995 -0.00949 0.03026
Se1 0.00851 0.01014 0.00603

V3 moved by 0.01500 0.00000 -0.00001; energy -37651.975817
Mg1 0.00103 -0.00698 -0.00697
Mg2 0.00033 0.00617 0.00468
Mg3 0.00096 -0.01056 -0.00708
Mg4 -0.00909 -0.00022 -0.00066
Mg5 0.00057 0.01161 0.00726
S1 -0.00147 0.00012 0.00080
S2 -0.00009 0.00024 -0.00067
S3 0.02606 0.01877 -0.02429
S4 0.01551 -0.00060 -0.00103
S5 -0.00206 -0.00206 -0.00134
S6 0.02336 -0.01578 0.01469
S7 0.00357 0.00155 0.00094
S8 0.01589 -0.00117 0.00136
S9 0.02913 -0.01837 0.02720
S10 0.02489 0.01452 -0.01467
S11 -0.00153 0.00079 -0.00087
S12 -0.00031 0.00027 -0.00150
V1 0.04827 -0.00128 -0.00106
V2 0.00066 0.01090 0.01110
V3 -0.17451 -0.00037 -0.00166
V4 -0.00209 -0.00883 -0.00573
Se1 0.00091 0.00129 -0.00050

V3 moved by -0.01500 0.00000 0.00001; energy -37651.975818
Mg1 -0.00053 0.00701 0.00657
Mg2 -0.00115 -0.00587 -0.00500
Mg3 -0.00011 0.01027 0.00664
Mg4 0.00872 0.00014 0.00075
Mg5 -0.00039 -0.01141 -0.00741
S1 0.00221 0.00010 0.00053
S2 0.00232 -0.00199 -0.00093
S3 -0.02449 -0.01874 0.02212
S4 -0.01605 0.00143 -0.00070
S5 -0.00093 -0.00036 -0.00120
S6 -0.02152 0.01427 -0.01220
S7 -0.00400 0.00089 -0.00071
S8 -0.01711 0.00134 0.00041
S9 -0.03119 0.01824 -0.03060
S10 -0.02614 -0.01553 0.01651
S11 0.00209 0.00084 -0.00054
S12 0.00117 -0.00228 0.00117
V1 -0.04848 0.00105 0.00051
V2 -0.00025 -0.01019 -0.00818
V3 0.17466 -0.00019 0.00231
V4 0.00196 0.00897 0.00801
Se1 -0.00076 0.00205 0.00192

V3 moved by 0.00717 0.01318 0.00011; energy -37651.975853
Mg1 -0.00553 -0.01010 -0.00052
Mg2 0.00569 -0.00244 0.00499
Mg3 -0.00924 0.00650 -0.00690
Mg4 -0.00501 0.00298 -0.00402
Mg5 0.01018 0.01796 0.00036
S1 -0.00035 -0.00145 0.00104
S2 0.00040 -0.00066 0.00050
S3 0.02536 0.03242 -0.02243
S4 0.00741 0.03316 0.01299
S5 -0.00178 -0.00107 -0.00188
S6 0.00084 0.01449 -0.00088
S7 0.00121 0.00286 -0.00038
S8 0.00595 0.03422 0.01009
S9 0.00040 0.01188 0.00171
S10 0.02127 0.02910 -0.01589
S11 -0.00038 0.00157 -0.00087
S12 0.00082 0.00102 -0.00183
V1 0.02467 -0.01013 0.01574
V2 0.00958 -0.00442 0.01057
V3 -0.08388 -0.14787 -0.00248
V4 -0.00836 -0.01255 0.00064
Se1 0.00076 0.00253 -0.00057

V3 moved by -0.00717 -0.01318 -0.00011; energy -37651.975853
Mg1 0.00600 0.01016 0.00017
Mg2 -0.00652 0.00277 -0.00533
Mg3 0.01006 -0.00681 0.00646
Mg4 0.00470 -0.00301 0.00413
Mg5 -0.00998 -0.01782 -0.00055
S1 0.00105 0.00167 0.00028
S2 0.00186 -0.00118 -0.00211
S3 -0.02352 -0.03260 0.02020
S4 -0.00787 -0.03428 -0.01620
S5 -0.00124 -0.00134 -0.00064
S6 -0.00055 -0.01513 0.00195
S7 -0.00157 -0.00036 0.00061
S8 -0.00719 -0.03218 -0.00693
S9 -0.00032 -0.01355 -0.00315
S10 -0.02268 -0.03002 0.01791
S11 0.00094 0.00010 -0.00053
S12 0.00011 -0.00289 0.00145
V1 -0.02485 0.01005 -0.01634
V2 -0.00919 0.00507 -0.00755
V3 0.08320 0.14804 0.00270
V4 0.00813 0.01255 0.00153
Se1 -0.00059 0.00077 0.00193

V3 moved by 0.00268 0.00415 0.01416; energy -37651.975802
Mg1 -0.00801 -0.00048 0.01119
Mg2 0.00613 0.00204 0.01185
Mg3 -0.00848 -0.00079 -0.01535
Mg4 -0.00228 -0.00325 0.00332
Mg5 0.00908 0.00355 -0.01295
S1 0.00048 0.00025 0.00626
S2 0.00072 -0.00017 -0.00160
S3 -0.01024 -0.00219 0.02233
S4 0.00303 0.02608 0.03026
S5 -0.00198 -0.00099 -0.00457
S6 0.01478 -0.00810 0.02891
S7 -0.00014 0.00214 -0.00258
S8 0.00231 0.02465 0.02559
S9 0.02292 -0.00962 0.03594
S10 -0.00842 -0.00413 0.02461
S11 0.00025 0.00031 0.00149
S12 -0.00028 -0.00126 -0.00300
V1 0.00997 0.01445 -0.02094
V2 0.01073 0.00372 0.01614
V3 -0.03316 -0.04683 -0.16720
V4 -0.00779 -0.00003 0.00904
Se1 0.00037 0.00069 0.00127

V3 moved by -0.00268 -0.00415 -0.01416; energy -37651.975804
Mg1 0.00866 0.00048 -0.01167
Mg2 -0.00706 -0.00181 -0.01228
Mg3 0.00941 0.00047 0.01492
Mg4 0.00189 0.00320 -0.00327
Mg5 -0.00893 -0.00343 0.01275
S1 0.00021 -0.00008 -0.00499
S2 0.00151 -0.00173 -0.00002
S3 0.01021 0.00109 -0.02268
S4 -0.00356 -0.02759 -0.03350
S5 -0.00107 -0.00145 0.00206
S6 -0.01337 0.00676 -0.02694
S7 -0.00006 0.00043 0.00280
S8 -0.00359 -0.02230 -0.02235
S9 -0.02436 0.00914 -0.03811
S10 0.00845 0.00398 -0.02380
S11 0.00033 0.00133 -0.00283
S12 0.00121 -0.00050 0.00257
V1 -0.01025 -0.01470 0.02015
V2 -0.01017 -0.00304 -0.01277
V3 0.03330 0.04708 0.16669
V4 0.00742 0.00009 -0.00687
Se1 -0.00019 0.00260 0.00013

V4 moved by 0.01500 0.00000 -0.00001; energy -37651.975841
Mg1 -0.00184 -0.00322 -0.00583
Mg2 0.00142 0.00702 0.00487
Mg3 -0.00915 -0.00003 -0.00091
Mg4 0.00041 -0.01354 -0.00755
Mg5 0.01227 0.00176 0.00062
S1 0.01418 -0.00726 0.00863
S2 0.01002 -0.00557 -0.00310
S3 -0.00158 0.00032 -0.00059
S4 -0.00075 0.00262 -0.00385
S5 0.00068 -0.00621 -0.00225
S6 -0.00104 -0.00166 0.00051
S7 0.02766 -0.02151 0.02931
S8 0.02171 0.01500 -0.01547
S9 0.00088 -0.00053 -0.00068
S10 0.00937 -0.00052 0.00112
S11 0.00206 -0.00254 0.00191
S12 0.04246 0.00863 -0.03467
V1 0.00178 0.00693 0.00604
V2 0.03968 0.00605 0.00248
V3 -0.00216 -0.00814 -0.00510
V4 -0.17108 0.00405 0.01952
Se1 0.00303 0.01840 0.00498

V4 moved by -0.01500 0.00000 0.00001; energy -37651.975837
Mg1 0.00239 0.00340 0.00567
Mg2 -0.00227 -0.00663 -0.00508
Mg3 0.00997 -0.00028 0.00044
Mg4 -0.00079 0.01351 0.00751
Mg5 -0.01211 -0.00152 -0.00061
S1 -0.01453 0.00821 -0.00807
S2 -0.00768 0.00401 0.00140
S3 0.00163 -0.00153 -0.00038
S4 0.00028 -0.00198 0.00189
S5 -0.00372 0.00395 -0.00021
S6 0.00162 0.00080 0.00089
S7 -0.02702 0.02274 -0.02757
S8 -0.02165 -0.01397 0.01588
S9 -0.00119 -0.00071 -0.00108
S10 -0.00924 0.00025 -0.00055
S11 -0.00154 0.00420 -0.00340
S12 -0.04438 -0.01194 0.03661
V1 -0.00185 -0.00709 -0.00664
V2 -0.03934 -0.00525 0.00007
V3 0.00194 0.00832 0.00532
V4 0.17238 -0.00331 -0.01841
Se1 -0.00290 -0.01515 -0.00368

V4 moved by 0.00717 0.01318 0.00011; energy -37651.976088
Mg1 -0.00341 -0.00516 -0.00258
Mg2 0.00357 -0.00134 0.00281
Mg3 -0.00402 0.00342 -0.00675
Mg4 -0.00932 0.00612 -0.00531
Mg5 0.00483 0.01187 -0.00114
S1 0.00525 0.00549 0.00398
S2 0.00108 0.02799 0.02136
S3 0.00027 0.00426 0.00085
S4 0.00152 0.00072 -0.00212
S5 -0.00063 -0.00327 -0.00121
S6 -0.00068 -0.00094 0.00083
S7 -0.00430 0.01766 0.00004
S8 0.02644 0.02113 -0.02279
S9 -0.00017 0.00134 -0.00090
S10 0.00540 0.02193 0.00632
S11 -0.00067 -0.00048 -0.00055
S12 0.02908 0.00969 -0.02364
V1 0.00813 -0.00569 0.00557
V2 0.01918 -0.00523 0.01314
V3 -0.00888 -0.01209 0.00151
V4 -0.07891 -0.11513 0.01112
Se1 0.00624 0.01773 -0.00054

V4 moved by -0.00717 -0.01318 -0.00011; energy -37651.976095
Mg1 0.00388 0.00517 0.00236
Mg2 -0.00439 0.00144 -0.00319
Mg3 0.00476 -0.00374 0.00637
Mg4 0.00902 -0.00608 0.00544
Mg5 -0.00456 -0.01184 0.00109
S1 -0.00460 -0.00519 -0.00278
S2 0.00102 -0.02848 -0.02182
S3 -0.00032 -0.00550 -0.00169
S4 -0.00207 0.00001 0.00027
S5 -0.00237 0.00099 -0.00122
S6 0.00127 0.00013 0.00051
S7 0.00395 -0.01499 0.00005
S8 -0.02619 -0.01995 0.02324
S9 -0.00012 -0.00262 -0.00085
S10 -0.00533 -0.02334 -0.00649
S11 0.00122 0.00219 -0.00083
S12 -0.02920 -0.01126 0.02418
V1 -0.00846 0.00569 -0.00624
V2 -0.01888 0.00565 -0.01004
V3 0.00896 0.01236 -0.00149
V4 0.07850 0.11379 -0.00889
Se1 -0.00611 -0.01441 0.00199

V4 moved by 0.00268 0.00415 0.01416; energy -37651.975860
Mg1 -0.00203 -0.00078 0.00796
Mg2 0.00394 0.00157 0.01288
Mg3 -0.00096 -0.00348 0.00295
Mg4 -0.00765 -0.00215 -0.01757
Mg5 0.00166 0.00454 0.01010
S1 0.01223 -0.00514 0.02045
S2 -0.00284 0.03497 0.04276
S3 0.00068 0.00044 -0.00303
S4 0.00145 0.00064 -0.00532
S5 -0.00514 0.00261 0.00105
S6 -0.00031 0.00144 0.00702
S7 0.02090 -0.00869 0.04125
S8 -0.00686 -0.01118 0.01985
S9 -0.00023 -0.00085 -0.00297
S10 0.00476 0.01874 0.01593
S11 -0.00076 0.00087 -0.00555
S12 -0.01902 -0.00821 0.03268
V1 0.00949 0.00111 0.00805
V2 0.00393 0.00860 -0.02633
V3 -0.00932 -0.00102 0.00860
V4 -0.01172 -0.03385 -0.16803
Se1 0.00784 -0.00015 -0.00272

V4 moved by -0.00268 -0.00415 -0.01416; energy -37651.975835
Mg1 0.00248 0.00079 -0.00827
Mg2 -0.00467 -0.00137 -0.01319
Mg3 0.00173 0.00317 -0.00333
Mg4 0.00732 0.00214 0.01771
Mg5 -0.00135 -0.00454 -0.01024
S1 -0.01241 0.00598 -0.01990
S2 0.00495 -0.03442 -0.04249
S3 -0.00074 -0.00168 0.00216
S4 -0.00202 0.00012 0.00350
S5 0.00210 -0.00493 -0.00358
S6 0.00088 -0.00222 -0.00564
S7 -0.02008 0.01033 -0.04037
S8 0.00539 0.01169 -0.01749
S9 -0.00006 -0.00045 0.00121
S10 -0.00493 -0.02042 -0.01595
S11 0.00132 0.00087 0.00411
S12 0.01965 0.00633 -0.03317
V1 -0.00985 -0.00109 -0.00873
V2 -0.00353 -0.00790 0.02920
V3 0.00945 0.00117 -0.00878
V4 0.01202 0.03295 0.16912
Se1 -0.00766 0.00352 0.00412

Se1 moved by 0.01500 0.00000 -0.00001; energy -37651.975980
Mg1 0.00430 -0.00038 -0.00035
Mg2 -0.00800 -0.00003 -0.00015
Mg3 0.00082 -0.00002 0.00007
Mg4 0.01403 0.00057 -0.00023
Mg5 -0.00017 -0.00022 -0.00025
S1 -0.00025 0.00045 0.00024
S2 0.06765 0.04769 -0.00616
S3 -0.00056 -0.00055 -0.00066
S4 -0.00050 0.00091 -0.00141
S5 0.06066 -0.04942 0.00563
S6 0.00186 -0.00093 0.00176
S7 -0.00027 0.00070 0.00018
S8 0.00005 0.00077 0.00123
S9 0.00019 -0.00055 -0.00069
S10 0.00169 0.00015 -0.00108
S11 0.00033 0.00055 -0.00013
S12 0.00467 -0.00018 0.00035
V1 -0.00105 -0.00027 -0.00058
V2 0.00399 -0.00698 -0.00591
V3 0.00082 0.00036 0.00005
V4 0.00270 0.00540 0.00713
Se1 -0.15295 0.00201 0.00095

Se1 moved by -0.01500 0.00000 0.00001; energy -37651.975975
Mg1 -0.00378 0.00044 -0.00011
Mg2 0.00717 0.00031 -0.00003
Mg3 0.00006 -0.00029 -0.00052
Mg4 -0.01438 -0.00063 0.00008
Mg5 0.00036 0.00035 0.00004
S1 0.00093 -0.00028 0.00110
S2 -0.06945 -0.05318 0.00507
S3 0.00057 -0.00059 -0.00013
S4 -0.00008 -0.00027 -0.00043
S5 -0.06014 0.04372 -0.00768
S6 -0.00142 0.00005 -0.00056
S7 0.00011 0.00193 0.00015
S8 -0.00133 -0.00027 0.00071
S9 -0.00053 -0.00065 -0.00116
S10 -0.00156 -0.00022 0.00181
S11 0.00026 0.00112 -0.00123
S12 -0.00370 -0.00123 -0.00081
V1 0.00081 0.00011 -0.00012
V2 -0.00339 0.00765 0.00904
V3 -0.00086 -0.00025 -0.00004
V4 -0.00327 -0.00540 -0.00509
Se1 0.15360 0.00760 -0.00010

Se1 moved by 0.00717 0.01318 0.00011; energy -37651.976030
Mg1 0.00198 0.00925 -0.00109
Mg2 -0.00360 0.00990 -0.00911
Mg3 0.00048 -0.00079 -0.00125
Mg4 0.00601 -0.00721 0.00945
Mg5 0.00000 -0.00034 -0.00102
S1 0.00024 -0.00241 0.00134
S2 0.05997 0.07319 -0.00588
S3 -0.00008 -0.00025 0.00076
S4 0.00050 -0.00046 -0.00113
S5 0.00221 0.02679 -0.00084
S6 0.00111 0.00142 0.00120
S7 -0.00188 -0.00153 -0.00170
S8 -0.00003 -0.00142 0.00428
S9 0.00018 0.00050 0.00009
S10 0.00143 0.00134 -0.00212
S11 -0.00048 -0.00013 -0.00055
S12 0.00197 -0.00013 0.00578
V1 -0.00024 0.00089 -0.00169
V2 -0.01273 0.00653 -0.01001
V3 0.00004 0.00128 -0.00112
V4 0.01592 0.01067 -0.00301
Se1 -0.07300 -0.12706 0.01762

Se1 moved by -0.00717 -0.01318 -0.00011; energy -37651.975945
Mg1 -0.00149 -0.00907 0.00067
Mg2 0.00287 -0.00960 0.00891
Mg3 0.00040 0.00048 0.00077
Mg4 -0.00650 0.00718 -0.00945
Mg5 0.00019 0.00048 0.00079
S1 0.00042 0.00253 0.00002
S2 -0.06390 -0.08010 0.00496
S3 0.00010 -0.00088 -0.00153
S4 -0.00106 0.00107 -0.00071
S5 -0.00441 -0.03012 -0.00156
S6 -0.00061 -0.00234 0.00011
S7 0.00171 0.00413 0.00198
S8 -0.00126 0.00179 -0.00240
S9 -0.00053 -0.00169 -0.00184
S10 -0.00128 -0.00143 0.00279
S11 0.00107 0.00179 -0.00082
S12 -0.00080 -0.00232 -0.00611
V1 0.00003 -0.00104 0.00100
V2 0.01301 -0.00575 0.01322
V3 -0.00011 -0.00116 0.00111
V4 -0.01636 -0.01060 0.00505
Se1 0.07852 0.13667 -0.01697

Se1 moved by 0.00268 0.00415 0.01416; energy -37651.976724
Mg1 0.00099 0.00573 -0.00622
Mg2 -0.00171 0.00054 -0.00147
Mg3 0.00060 0.00030 -0.00075
Mg4 0.00168 -0.00014 0.00194
Mg5 -0.00012 0.00052 -0.00081
S1 0.00041 -0.00088 0.00270
S2 0.01073 0.01800 0.01708
S3 -0.00060 0.00075 0.00043
S4 -0.00010 -0.00089 -0.00042
S5 0.01244 0.00071 0.01981
S6 0.00203 0.00098 0.00468
S7 -0.00070 0.00084 -0.00067
S8 0.00002 0.00172 0.00511
S9 -0.00022 -0.00439 0.00967
S10 -0.00039 0.00014 0.00147
S11 0.00012 -0.00074 -0.00002
S12 0.00078 0.00061 0.00256
V1 0.00106 -0.00031 -0.00012
V2 -0.00757 -0.00140 -0.00582
V3 -0.00113 -0.00023 0.00065
V4 0.00906 -0.00008 -0.00312
Se1 -0.02740 -0.02174 -0.04669

Se1 moved by -0.00268 -0.00415 -0.01416; energy -37651.976696
Mg1 -0.00051 -0.00565 0.00580
Mg2 0.00090 -0.00023 0.00110
Mg3 0.00030 -0.00061 0.00032
Mg4 -0.00210 0.00009 -0.00177
Mg5 0.00030 -0.00040 0.00061
S1 0.00025 0.00106 -0.00133
S2 -0.00828 -0.01956 -0.01841
S3 0.00059 -0.00189 -0.00124
S4 -0.00046 0.00150 -0.00142
S5 -0.01598 -0.00248 -0.02228
S6 -0.00154 -0.00185 -0.00340
S7 0.00055 0.00171 0.00086
S8 -0.00127 -0.00149 -0.00345
S9 -0.00016 0.00301 -0.01103
S10 0.00043 -0.00029 -0.00067
S11 0.00046 0.00241 -0.00138
S12 0.00014 -0.00189 -0.00289
V1 -0.00125 0.00017 -0.00057
V2 0.00798 0.00195 0.00923
V3 0.00105 0.00043 -0.00064
V4 -0.00939 0.00004 0.00541
Se1 0.02799 0.02399 0.04713
```

The force constants are Φ(iα, jβ) = −ΔF(jβ)/Δu(iα), with the forces at rest taken off. In the first cell the force on Mg1 changes by -0.05952 eV/Å along its shift, so its spring that way is 0.05952/0.015 = 3.968 eV/Å² from this one sense. The two senses are averaged, and symmetry supplies the other atoms.

An exact Φ is symmetric, and each row sums to zero over the atoms, since moving the whole crystal costs nothing. The raw one is asymmetric by 0.0019 eV/Å² in root mean square and 0.013 at most, and its sums miss zero by up to 0.001. Both faults were taken out. That repair, weighted by the masses and applied to a mode's eigenvector, measures the mode's noise, which is taken as no less than the root-mean-square asymmetry divided by the mode's mean mass, weighted by the squared displacements. For the lowest mode its size is 9.21e-05 eV/Å²/amu, which is worth 521.47 × √9.21e-05 = 5.0 cm⁻¹. A mode whose frequency is under its own noise can't be told from zero.

Each site's own block of Φ gives the springs that hold it when all other atoms stand still, and the frequencies at which it would rattle alone:

| Site | Atoms | Principal springs (eV/Å²) | Lone frequencies (cm⁻¹) |
| --- | --- | --- | --- |
| Mg1 | 1 | 3.97 4.06 9.39 | 211 213 324 |
| Mg2 | 1 | 3.62 4.32 6.11 | 201 220 262 |
| Mg3 | 1 | 3.07 5.21 6.11 | 185 241 261 |
| Mg4 | 1 | 2.65 3.37 5.30 | 172 194 244 |
| Mg5 | 1 | 3.64 4.97 5.40 | 202 236 246 |
| S1 | 1 | 5.25 6.01 7.32 | 211 226 249 |
| S2 | 1 | 4.73 6.63 10.42 | 200 237 297 |
| S3 | 1 | 6.60 7.40 10.52 | 237 251 299 |
| S4 | 1 | 5.55 8.36 9.52 | 217 266 284 |
| S5 | 1 | 4.60 7.13 10.34 | 198 246 296 |
| S6 | 1 | 6.09 7.16 7.77 | 227 246 257 |
| S7 | 1 | 5.42 8.13 9.71 | 214 263 287 |
| S8 | 1 | 5.53 7.97 8.82 | 217 260 274 |
| S9 | 1 | 7.31 8.34 8.72 | 249 266 272 |
| S10 | 1 | 6.04 6.81 7.81 | 226 240 257 |
| S11 | 1 | 5.77 8.30 9.53 | 221 265 284 |
| S12 | 1 | 4.81 9.06 9.87 | 202 277 289 |
| V1 | 1 | 9.71 10.34 10.77 | 228 235 240 |
| V2 | 1 | 8.79 10.75 13.27 | 217 240 266 |
| V3 | 1 | 11.22 11.54 11.85 | 245 248 252 |
| V4 | 1 | 8.77 10.56 13.13 | 216 237 265 |
| Se1 | 1 | 3.44 10.01 10.40 | 109 186 189 |

### The modes

Dividing Φ by the square roots of the two masses gives the dynamical matrix, whose eigenvalues are the squared frequencies. Three are the crystal's rigid translations, which leaves 63 optical modes. The matrix was first split by the point group's representations, so that each mode has a label however close two frequencies lie. By symmetry the optical modes are 63A, allowed in both Raman and infrared spectra.

For the highest mode the eigenvalue is 0.5800 eV/Å²/amu, and 521.47 × √0.5800 = 397.1 cm⁻¹. These are transverse frequencies, without the field of a long polar wave. The number of atoms that take part is the inverse of the sum of the squares of their shares of the kinetic energy.

| Mode | cm⁻¹ | THz | Symmetry | Allowed in | Atoms taking part | Kinetic energy and motion |
| --- | --- | --- | --- | --- | --- | --- |
| 1 | 75.2 | 2.25 | A | Raman and infrared | 5.6 | Se 38%, S 35%, Mg 19% |
| 2 | 85.9 | 2.58 | A | Raman and infrared | 8.2 | S 35%, Se 24%, Mg 21% |
| 3 | 96.9 | 2.90 | A | Raman and infrared | 4.1 | Se 47%, S 32% |
| 4 | 99.2 | 2.97 | A | Raman and infrared | 10.7 | S 37%, Mg 24%, Se 21% |
| 5 | 106.3 | 3.19 | A | Raman and infrared | 13.9 | Mg 38%, S 37% |
| 6 | 115.1 | 3.45 | A | Raman and infrared | 15.3 | S 44%, Mg 31%, V 22% |
| 7 | 116.2 | 3.49 | A | Raman and infrared | 11.2 | S 46%, Se 18%, Mg 18% |
| 8 | 124.1 | 3.72 | A | Raman and infrared | 12.9 | V 37%, S 36%, Mg 23% |
| 9 | 127.1 | 3.81 | A | Raman and infrared | 11.7 | S 47%, V 30%, Mg 23% |
| 10 | 129.5 | 3.88 | A | Raman and infrared | 10.5 | S 43%, Mg 28%, V 26% |
| 11 | 139.6 | 4.19 | A | Raman and infrared | 11.2 | S 51%, V 39% |
| 12 | 142.7 | 4.28 | A | Raman and infrared | 10.7 | S 49%, V 33% |
| 13 | 146.0 | 4.38 | A | Raman and infrared | 9.3 | S 42%, V 37%, Mg 20% |
| 14 | 154.0 | 4.62 | A | Raman and infrared | 8.8 | Mg 61%, S 27% |
| 15 | 162.4 | 4.87 | A | Raman and infrared | 13.0 | Mg 39%, S 30%, V 27% |
| 16 | 166.9 | 5.00 | A | Raman and infrared | 10.2 | Mg 47%, V 27%, S 24% |
| 17 | 171.9 | 5.15 | A | Raman and infrared | 8.4 | Mg 45%, S 33% |
| 18 | 173.7 | 5.21 | A | Raman and infrared | 8.5 | S 60%, Mg 21%, V 16% |
| 19 | 178.0 | 5.34 | A | Raman and infrared | 16.8 | S 53%, Mg 25%, V 17% |
| 20 | 182.7 | 5.48 | A | Raman and infrared | 14.4 | S 45%, V 26%, Mg 24% |
| 21 | 187.0 | 5.61 | A | Raman and infrared | 10.6 | Mg 54%, S 32% |
| 22 | 188.0 | 5.64 | A | Raman and infrared | 11.2 | Mg 47%, S 39% |
| 23 | 191.9 | 5.75 | A | Raman and infrared | 8.5 | Mg 50%, S 36% |
| 24 | 199.2 | 5.97 | A | Raman and infrared | 14.1 | S 52%, Mg 33% |
| 25 | 206.8 | 6.20 | A | Raman and infrared | 8.1 | S 50%, Mg 45% |
| 26 | 207.8 | 6.23 | A | Raman and infrared | 7.2 | S 80%, Mg 16% |
| 27 | 214.5 | 6.43 | A | Raman and infrared | 12.9 | S 53%, Mg 37% |
| 28 | 219.1 | 6.57 | A | Raman and infrared | 4.0 | S 88%; stretches V–S |
| 29 | 226.0 | 6.77 | A | Raman and infrared | 6.2 | S 89%; stretches V–S |
| 30 | 230.1 | 6.90 | A | Raman and infrared | 5.9 | S 77%, Mg 17% |
| 31 | 236.5 | 7.09 | A | Raman and infrared | 8.3 | S 80%, Mg 17% |
| 32 | 239.3 | 7.18 | A | Raman and infrared | 3.9 | S 88%; stretches V–S |
| 33 | 241.0 | 7.22 | A | Raman and infrared | 10.4 | S 46%, Mg 44% |
| 34 | 246.4 | 7.39 | A | Raman and infrared | 10.0 | S 72%, Mg 21% |
| 35 | 252.2 | 7.56 | A | Raman and infrared | 11.8 | S 57%, Mg 25%, V 17%; stretches V–S |
| 36 | 257.3 | 7.71 | A | Raman and infrared | 14.1 | S 45%, Mg 37%, V 17%; stretches V–S |
| 37 | 257.7 | 7.73 | A | Raman and infrared | 8.4 | S 53%, V 25%, Mg 21%; stretches V–S |
| 38 | 261.7 | 7.85 | A | Raman and infrared | 4.9 | S 54%, V 44%; stretches V–S |
| 39 | 263.3 | 7.89 | A | Raman and infrared | 12.8 | S 58%, Mg 22%, V 18%; stretches V–S |
| 40 | 273.8 | 8.21 | A | Raman and infrared | 15.3 | S 66%, Mg 23% |
| 41 | 278.6 | 8.35 | A | Raman and infrared | 8.9 | S 82%; stretches V–S |
| 42 | 281.8 | 8.45 | A | Raman and infrared | 5.8 | S 63%, V 34%; stretches V–S |
| 43 | 287.5 | 8.62 | A | Raman and infrared | 11.9 | S 78%; stretches V–S |
| 44 | 290.5 | 8.71 | A | Raman and infrared | 11.1 | S 68%, Mg 21% |
| 45 | 292.0 | 8.76 | A | Raman and infrared | 9.9 | S 70%, V 17%; stretches V–S |
| 46 | 294.6 | 8.83 | A | Raman and infrared | 13.2 | S 65%, Mg 19%, V 16%; stretches V–S |
| 47 | 299.1 | 8.97 | A | Raman and infrared | 6.7 | S 76%, V 20%; stretches V–S |
| 48 | 300.0 | 8.99 | A | Raman and infrared | 10.2 | S 59%, V 26%; stretches V–S |
| 49 | 306.2 | 9.18 | A | Raman and infrared | 7.6 | S 59%, Mg 36% |
| 50 | 309.8 | 9.29 | A | Raman and infrared | 10.9 | S 67%, V 16%; stretches V–S |
| 51 | 311.4 | 9.33 | A | Raman and infrared | 11.2 | S 70% |
| 52 | 315.9 | 9.47 | A | Raman and infrared | 7.3 | S 69%, Mg 26% |
| 53 | 320.5 | 9.61 | A | Raman and infrared | 10.0 | S 63% |
| 54 | 325.2 | 9.75 | A | Raman and infrared | 9.1 | S 59%, V 27%; stretches V–S |
| 55 | 328.7 | 9.85 | A | Raman and infrared | 6.0 | S 62%, V 27%; stretches V–S |
| 56 | 331.8 | 9.95 | A | Raman and infrared | 11.3 | S 51%, V 26%, Mg 23%; stretches V–S |
| 57 | 339.8 | 10.19 | A | Raman and infrared | 10.7 | V 47%, S 36%, Mg 17%; stretches V–S |
| 58 | 343.8 | 10.31 | A | Raman and infrared | 16.3 | S 52%, Mg 27%, V 18% |
| 59 | 352.8 | 10.58 | A | Raman and infrared | 14.0 | S 62%, V 28%; stretches V–S |
| 60 | 356.9 | 10.70 | A | Raman and infrared | 9.3 | S 73%, Mg 15% |
| 61 | 360.8 | 10.82 | A | Raman and infrared | 13.0 | S 54%, V 27%, Mg 17%; stretches V–S |
| 62 | 380.2 | 11.40 | A | Raman and infrared | 8.5 | S 50%, V 42%; stretches V–S |
| 63 | 397.1 | 11.91 | A | Raman and infrared | 3.6 | Mg 50%, S 44% |

The eigenvectors of the lowest and highest modes follow, weighted by mass and of unit length, with one partner of any degenerate set:

| Atom | 75 cm⁻¹ (A) | 86 cm⁻¹ (A) | 97 cm⁻¹ (A) | 380 cm⁻¹ (A) | 397 cm⁻¹ (A) |
| --- | --- | --- | --- | --- | --- |
| Mg1 | 0.225 -0.002 -0.018 | -0.009 0.038 -0.035 | 0.087 0.078 -0.173 | 0.018 -0.056 -0.066 | 0.007 0.340 0.603 |
| Mg2 | 0.237 0.014 0.000 | -0.029 -0.131 -0.045 | 0.081 0.085 -0.037 | -0.015 -0.019 0.036 | -0.002 0.011 0.113 |
| Mg3 | 0.180 0.008 0.031 | -0.043 -0.300 -0.308 | 0.054 0.128 0.042 | 0.028 -0.037 0.144 | 0.009 0.019 -0.047 |
| Mg4 | -0.127 0.012 -0.005 | 0.052 0.024 0.000 | -0.127 0.024 -0.073 | 0.009 -0.040 -0.125 | 0.007 -0.003 -0.034 |
| Mg5 | 0.166 -0.021 -0.044 | 0.000 -0.038 -0.023 | 0.036 0.058 -0.133 | -0.022 -0.037 0.119 | -0.002 0.033 -0.023 |
| S1 | 0.001 0.003 -0.007 | 0.045 -0.003 -0.092 | -0.066 -0.008 0.010 | -0.003 -0.029 0.030 | 0.033 -0.029 0.118 |
| S2 | -0.291 -0.111 -0.032 | 0.030 0.122 0.032 | -0.105 0.148 0.051 | 0.109 0.166 0.112 | 0.124 0.104 -0.040 |
| S3 | 0.130 -0.012 -0.011 | 0.019 -0.114 0.073 | 0.005 0.025 -0.046 | 0.012 -0.002 -0.089 | -0.005 -0.391 -0.158 |
| S4 | 0.235 -0.001 0.004 | 0.018 -0.118 -0.057 | 0.085 0.028 -0.105 | -0.041 0.035 -0.150 | 0.059 0.065 -0.035 |
| S5 | -0.272 0.098 0.042 | 0.006 0.186 0.027 | 0.083 -0.232 0.076 | -0.106 0.190 0.138 | -0.129 0.126 -0.031 |
| S6 | 0.084 0.046 0.027 | 0.021 0.073 0.146 | -0.005 -0.108 -0.073 | -0.011 0.101 -0.002 | -0.016 -0.003 0.085 |
| S7 | -0.039 0.014 -0.002 | 0.007 0.102 -0.080 | -0.208 0.012 -0.048 | 0.058 0.010 0.222 | 0.006 -0.028 -0.030 |
| S8 | -0.011 0.008 -0.009 | -0.050 0.017 -0.119 | 0.019 -0.015 -0.031 | 0.005 -0.155 0.141 | -0.041 -0.077 0.151 |
| S9 | 0.132 -0.001 0.013 | -0.006 -0.338 -0.041 | 0.017 0.086 0.059 | -0.017 -0.040 -0.144 | 0.005 -0.042 0.028 |
| S10 | 0.088 -0.039 -0.016 | 0.014 -0.068 0.061 | -0.007 0.000 -0.087 | 0.000 0.060 -0.017 | 0.009 -0.014 0.111 |
| S11 | 0.217 -0.001 -0.011 | -0.056 -0.158 -0.045 | 0.045 0.062 -0.119 | 0.035 0.072 -0.153 | -0.062 0.064 -0.039 |
| S12 | -0.093 -0.004 -0.014 | -0.011 0.174 -0.068 | -0.083 -0.283 -0.059 | 0.028 -0.096 0.416 | 0.024 -0.217 -0.262 |
| V1 | 0.150 -0.005 0.000 | -0.026 -0.250 0.068 | 0.005 0.024 -0.078 | -0.018 -0.028 0.130 | -0.045 0.057 -0.115 |
| V2 | -0.083 0.074 0.009 | -0.028 0.242 -0.072 | -0.096 -0.157 -0.073 | -0.200 -0.014 -0.390 | -0.034 0.005 -0.069 |
| V3 | 0.178 -0.006 0.001 | 0.033 -0.191 0.049 | 0.026 -0.009 -0.069 | 0.025 0.027 0.182 | 0.051 0.068 -0.123 |
| V4 | -0.090 -0.060 -0.023 | 0.019 0.145 -0.058 | -0.112 0.134 -0.038 | 0.135 0.048 -0.393 | 0.011 0.034 -0.065 |
| Se1 | -0.617 -0.009 0.041 | -0.005 0.349 0.342 | 0.210 -0.019 0.652 | -0.007 -0.119 -0.003 | 0.000 -0.072 0.024 |

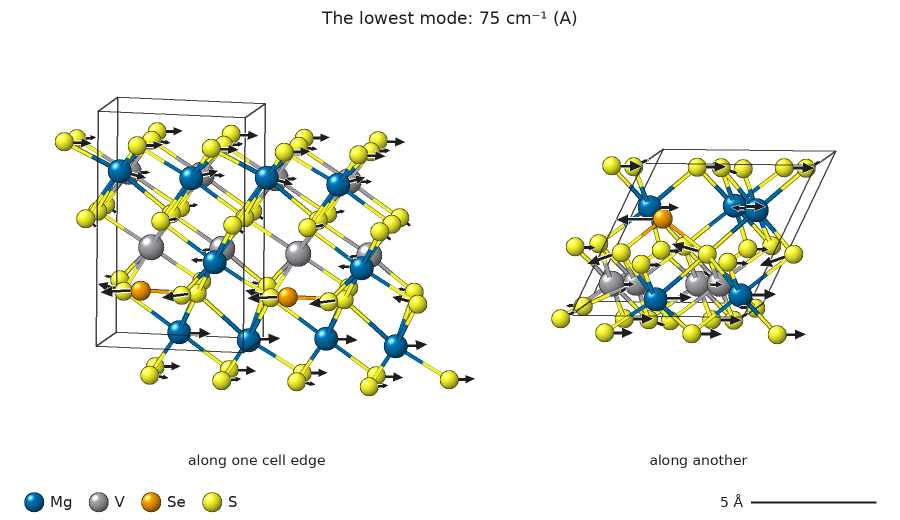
The lowest mode of polymorph S721 of Mg5V4SeS12, at 75 cm⁻¹ (A). Its kinetic energy and motion: Se 38%, S 35%, Mg 19%. The arrows give the atoms' displacements, much enlarged and seen along two edges of the cell. Those under 15% of the largest are left out.

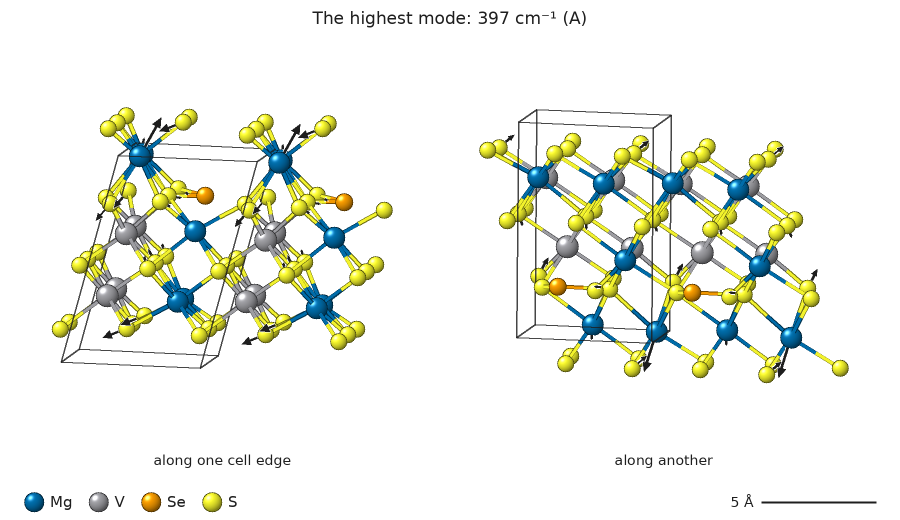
The highest mode of polymorph S721 of Mg5V4SeS12, at 397 cm⁻¹ (A). Its kinetic energy and motion: Mg 50%, S 44%. The arrows give the atoms' displacements, much enlarged and seen along two edges of the cell. Those under 15% of the largest are left out.

### Convergence and error bars

To test the settings, a mode was frozen in, by 0.03 Å for the atom that moves most, in both senses. The table has its normal coordinate Q in Å √amu, and the returned forces projected on it, in eV/(Å √amu). The frequency is 521.47 times the root of (F₋ − F₊)/2Q.

| Mode | k-mesh | Cutoff (eV) | Q | F₊ | F₋ | cm⁻¹ |
| --- | --- | --- | --- | --- | --- | --- |
| 115 cm⁻¹ (A) | 5×5×3 | 500 | 0.39299 | -0.019231 | 0.019042 | 115.07 |
| 115 cm⁻¹ (A) | 7×7×5 | 500 | 0.39299 | -0.019336 | 0.018937 | 115.07 |
| 115 cm⁻¹ (A) | 5×5×3 | 650 | 0.39299 | -0.019221 | 0.019008 | 115.01 |
| 397 cm⁻¹ (A) | 5×5×3 | 500 | 0.21366 | -0.124242 | 0.124318 | 397.71 |
| 397 cm⁻¹ (A) | 7×7×5 | 500 | 0.21366 | -0.124167 | 0.124404 | 397.72 |
| 397 cm⁻¹ (A) | 5×5×3 | 650 | 0.21366 | -0.124289 | 0.124284 | 397.72 |

So the mode at 115 cm⁻¹ (A) moves by 0.00 for the finer mesh, 0.07 for the higher cutoff, 0.06 for freezing the mode in place of single atoms and 0.43 for the noise in the force constants, which add in quadrature to ±0.5 cm⁻¹.

So the mode at 397 cm⁻¹ (A) moves by 0.01 for the finer mesh, 0.01 for the higher cutoff, 0.57 for freezing the mode in place of single atoms and 0.07 for the noise in the force constants, which add in quadrature to ±0.6 cm⁻¹.

The error bars are numerical, and rounded up. They leave out the functional's own error, which is usually the larger, and all effects of temperature.

### Against the learned potential

The search for structures calculated the same modes in its learned interatomic potential, which is neither PET-MAD nor PET-OMat, and returned the frequencies in the last column.

| Place | DFT (cm⁻¹) | Potential (cm⁻¹) |
| --- | --- | --- |
| 1 | 75 | 78 |
| 2 | 86 | 87 |
| 3 | 97 | 96 |
| 4 | 99 | 98 |
| 5 | 106 | 102 |
| 6 | 115 | 111 |
| 7 | 116 | 119 |
| 8 | 124 | 120 |
| 9 | 127 | 122 |
| 10 | 130 | 124 |
| 11 | 140 | 130 |
| 12 | 143 | 136 |
| 13 | 146 | 141 |
| 14 | 154 | 146 |
| 15 | 162 | 154 |
| 16 | 167 | 160 |
| 17 | 172 | 169 |
| 18 | 174 | 172 |
| 19 | 178 | 182 |
| 20 | 183 | 186 |
| 21 | 187 | 187 |
| 22 | 188 | 193 |
| 23 | 192 | 204 |
| 24 | 199 | 207 |
| 25 | 207 | 214 |
| 26 | 208 | 218 |
| 27 | 214 | 223 |
| 28 | 219 | 225 |
| 29 | 226 | 228 |
| 30 | 230 | 232 |
| 31 | 236 | 239 |
| 32 | 239 | 240 |
| 33 | 241 | 247 |
| 34 | 246 | 249 |
| 35 | 252 | 256 |
| 36 | 257 | 259 |
| 37 | 258 | 262 |
| 38 | 262 | 265 |
| 39 | 263 | 271 |
| 40 | 274 | 282 |
| 41 | 279 | 286 |
| 42 | 282 | 288 |
| 43 | 288 | 293 |
| 44 | 291 | 298 |
| 45 | 292 | 300 |
| 46 | 295 | 304 |
| 47 | 299 | 305 |
| 48 | 300 | 310 |
| 49 | 306 | 315 |
| 50 | 310 | 318 |
| 51 | 311 | 319 |
| 52 | 316 | 325 |
| 53 | 320 | 329 |
| 54 | 325 | 333 |
| 55 | 329 | 336 |
| 56 | 332 | 340 |
| 57 | 340 | 353 |
| 58 | 344 | 355 |
| 59 | 353 | 361 |
| 60 | 357 | 370 |
| 61 | 361 | 372 |
| 62 | 380 | 382 |
| 63 | 397 | 406 |

Paired in order of frequency, the learned potential's 63 optical modes differ from DFT's by 7 cm⁻¹ in root mean square, and by 13 at most. Above 100 cm⁻¹ the potential is 2.2% higher at the median. Its lowest is 78 cm⁻¹ and its highest 406. Each method is on its own relaxed cell.

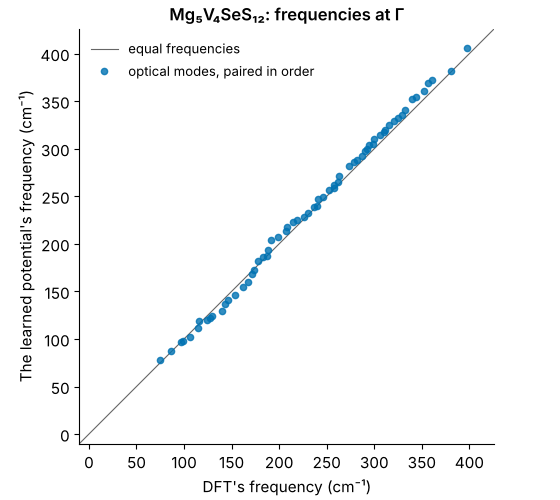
The optical frequencies at Γ of polymorph S721 of Mg5V4SeS12, in the learned potential against DFT, paired in order of frequency and not by symmetry. An imaginary frequency is drawn as negative.


```
Our DFT code, r²SCAN+rVV10+U with spin, the search for a lower electronic state: 22 atoms (P1 at rest), 3×3×2 k-points, 500 eV, 66 s on one NVIDIA GB200 GPU
Our DFT code, r²SCAN+rVV10+U with spin, a relaxation of the cell and the atoms: 22 atoms (P1 at rest), 5×5×3 k-points, 500 eV, 120 s on one NVIDIA GB200 GPU
Our DFT code, r²SCAN+rVV10+U with spin, the forces and stress at rest: 22 atoms (P1 at rest), 5×5×3 k-points, 500 eV, 14 s on one NVIDIA GB200 GPU
Our DFT code, r²SCAN+rVV10+U with spin, the forces of a displaced cell: 22 atoms (P1 at rest), 5×5×3 k-points, 500 eV, 13 s (median of 132 runs) on one NVIDIA GB200 GPU
Our DFT code, r²SCAN+rVV10+U with spin, the forces of a frozen mode: 22 atoms (P1 at rest), 5×5×3 k-points, 500 eV, 14 s (median of 4 runs) on one NVIDIA GB200 GPU
Our DFT code, r²SCAN+rVV10+U with spin, the forces of a frozen mode: 22 atoms (P1 at rest), 7×7×5 k-points, 500 eV, 29 s (median of 4 runs) on one NVIDIA GB200 GPU
Our DFT code, r²SCAN+rVV10+U with spin, the forces of a frozen mode: 22 atoms (P1 at rest), 5×5×3 k-points, 650 eV, 19 s (median of 4 runs) on one NVIDIA GB200 GPU
```

### Limits

Only Γ was calculated, so these modes say nothing of distortions that enlarge the cell. They are harmonic, at 0 K.

## The vibrations under pressure: polymorph S721 of Mg5V4SeS12

The modes are from r²SCAN+rVV10 with a Hubbard U of 4.3 eV on V, in our DFT code. The log of the vibrations tells of the spins and the U.

Pressure shortens bonds and usually raises their frequencies, and a mode that falls instead may point to a coming distortion. The elastic constants and the atoms' shifts under strain, from strained cells, gave the cell and the atoms for a small pressure of each sign. Each of those cells then had its force constants calculated as the relaxed one had, by displacements of 0.015 Å in r²SCAN+rVV10 with a Hubbard U of 4.3 eV on V, in our DFT code.

### The squeezed cell

Its vectors, as rows in Å, are:

```
 7.1308  -0.0028  -0.0048
 3.5293   6.4816   0.0581
 1.7388   2.6925   9.1718
```

It returned this stress in GPa, positive in tension:

```
-0.7354   0.0003   0.0011
 0.0003  -0.7369   0.0008
 0.0011   0.0008  -0.7330
```

So its pressure is +0.7322 GPa from the relaxed cell's 0.0029, at a volume -1.20% from it. The largest force left on an atom is 3.0 meV/Å. Its displaced cells returned these forces in eV/Å, with the shifts in Å:

```
at rest
Mg1 -0.00005 -0.00064 0.00064
Mg2 -0.00089 -0.00042 0.00028
Mg3 0.00014 -0.00088 -0.00079
Mg4 -0.00040 0.00045 -0.00019
Mg5 0.00009 -0.00049 -0.00020
S1 0.00046 0.00004 0.00042
S2 0.00120 -0.00070 -0.00161
S3 -0.00006 -0.00068 -0.00039
S4 0.00005 -0.00014 -0.00111
S5 -0.00026 -0.00152 -0.00251
S6 0.00047 0.00113 0.00113
S7 -0.00041 0.00122 0.00070
S8 -0.00037 -0.00051 0.00126
S9 -0.00015 -0.00028 -0.00021
S10 -0.00006 0.00119 0.00064
S11 0.00016 0.00026 -0.00078
S12 0.00021 -0.00037 0.00075
V1 -0.00015 -0.00044 -0.00046
V2 -0.00028 0.00046 0.00113
V3 -0.00003 0.00034 0.00046
V4 0.00040 0.00008 0.00101
Se1 -0.00007 0.00190 -0.00015

Mg1 moved by 0.01500 -0.00001 -0.00001
Mg1 -0.06226 0.00002 -0.00046
Mg2 0.02038 -0.00050 0.00039
Mg3 -0.00876 -0.00089 -0.00083
Mg4 -0.00391 0.00007 -0.00052
Mg5 0.00947 -0.00026 -0.00012
S1 0.00183 -0.00198 0.00237
S2 0.00130 -0.00120 -0.00443
S3 -0.00028 -0.00068 -0.00006
S4 0.01922 0.01265 -0.01124
S5 0.00119 -0.00169 0.00098
S6 0.00100 0.00066 0.00151
S7 -0.00174 0.00099 0.00068
S8 0.00016 0.00171 -0.00093
S9 -0.00160 -0.00026 -0.00033
S10 -0.00149 0.00155 0.00019
S11 0.01921 -0.01283 0.00949
S12 0.00146 -0.00034 0.00149
V1 0.00147 0.00645 0.00679
V2 0.00011 0.00443 0.00181
V3 0.00083 -0.00660 -0.00658
V4 -0.00175 -0.00297 -0.00014
Se1 0.00415 0.00166 -0.00007

Mg1 moved by -0.01500 0.00001 0.00001
Mg1 0.06225 0.00029 0.00019
Mg2 -0.02216 -0.00042 0.00016
Mg3 0.00903 -0.00084 -0.00076
Mg4 0.00312 0.00085 0.00012
Mg5 -0.00929 -0.00073 -0.00033
S1 -0.00090 0.00208 -0.00154
S2 0.00137 -0.00014 0.00099
S3 0.00013 -0.00107 -0.00096
S4 -0.02020 -0.01382 0.01001
S5 -0.00199 -0.00120 -0.00626
S6 -0.00008 0.00158 0.00072
S7 0.00100 0.00144 0.00074
S8 -0.00093 -0.00267 0.00348
S9 0.00131 -0.00028 -0.00013
S10 0.00136 0.00090 0.00117
S11 -0.01787 0.01250 -0.01010
S12 -0.00103 -0.00009 0.00037
V1 -0.00184 -0.00730 -0.00767
V2 -0.00063 -0.00355 0.00048
V3 -0.00082 0.00730 0.00751
V4 0.00244 0.00304 0.00207
Se1 -0.00428 0.00216 -0.00026

Mg1 moved by 0.00717 0.01317 0.00012
Mg1 -0.02931 -0.07486 -0.03194
Mg2 0.00926 -0.00595 0.00538
Mg3 -0.00397 0.00447 -0.00710
Mg4 -0.00224 0.00187 -0.00323
Mg5 0.00430 0.00717 -0.00203
S1 0.00018 -0.00061 0.00107
S2 -0.00027 -0.00041 -0.00446
S3 -0.00010 0.03781 0.02489
S4 0.02042 0.01605 -0.01302
S5 0.00156 -0.00162 -0.00232
S6 0.00079 0.00251 0.00134
S7 -0.00126 0.00069 0.00032
S8 0.00129 0.00110 -0.00111
S9 -0.00103 -0.00018 0.00004
S10 -0.00067 0.00388 0.00036
S11 -0.00205 0.00435 -0.00290
S12 0.00037 0.01300 0.02332
V1 0.00712 -0.00459 0.00560
V2 0.00349 -0.00141 0.00205
V3 -0.00584 -0.00981 -0.00006
V4 -0.00361 -0.00501 0.00141
Se1 0.00158 0.01156 0.00237

Mg1 moved by -0.00717 -0.01317 -0.00012
Mg1 0.03059 0.07272 0.03149
Mg2 -0.01108 0.00508 -0.00484
Mg3 0.00427 -0.00624 0.00560
Mg4 0.00143 -0.00095 0.00282
Mg5 -0.00412 -0.00819 0.00160
S1 0.00077 0.00071 -0.00025
S2 0.00290 -0.00092 0.00103
S3 -0.00027 -0.03754 -0.02406
S4 -0.02174 -0.01713 0.01198
S5 -0.00202 -0.00144 -0.00258
S6 0.00014 -0.00024 0.00090
S7 0.00051 0.00170 0.00111
S8 -0.00206 -0.00208 0.00369
S9 0.00074 -0.00038 -0.00048
S10 0.00054 -0.00142 0.00097
S11 0.00217 -0.00366 0.00122
S12 0.00018 -0.01381 -0.02253
V1 -0.00743 0.00368 -0.00651
V2 -0.00403 0.00231 0.00018
V3 0.00583 0.01046 0.00089
V4 0.00434 0.00509 0.00052
Se1 -0.00167 -0.00774 -0.00275

Mg1 moved by 0.00268 0.00416 0.01416
Mg1 -0.01181 -0.05677 -0.12691
Mg2 0.00291 0.00338 -0.01118
Mg3 -0.00140 -0.00510 0.00607
Mg4 -0.00104 -0.00231 0.00612
Mg5 0.00165 0.00108 0.00958
S1 -0.00038 0.00032 -0.00552
S2 -0.00399 -0.00431 0.00601
S3 0.00033 0.04188 0.02529
S4 -0.00659 -0.00566 0.00435
S5 0.00608 -0.00600 0.00698
S6 0.00101 -0.00037 -0.00433
S7 -0.00088 -0.00020 0.00066
S8 0.00047 0.00219 -0.00630
S9 -0.00077 -0.00094 -0.00118
S10 -0.00085 0.00166 -0.00526
S11 0.01336 -0.00952 0.00844
S12 -0.00050 0.03499 0.04424
V1 0.00896 0.00172 0.01419
V2 0.00763 0.00157 0.01184
V3 -0.00841 -0.00004 0.01199
V4 -0.00620 -0.00135 0.01013
Se1 0.00041 0.00378 -0.00518

Mg1 moved by -0.00268 -0.00416 -0.01416
Mg1 0.01137 0.05531 0.13013
Mg2 -0.00470 -0.00425 0.01175
Mg3 0.00164 0.00332 -0.00766
Mg4 0.00026 0.00324 -0.00651
Mg5 -0.00144 -0.00208 -0.00999
S1 0.00132 -0.00024 0.00634
S2 0.00653 0.00293 -0.00928
S3 -0.00055 -0.04074 -0.02453
S4 0.00674 0.00540 -0.00667
S5 -0.00693 0.00322 -0.01232
S6 -0.00006 0.00265 0.00659
S7 0.00014 0.00259 0.00076
S8 -0.00124 -0.00316 0.00891
S9 0.00047 0.00039 0.00076
S10 0.00070 0.00083 0.00663
S11 -0.01263 0.00967 -0.00980
S12 0.00103 -0.03791 -0.04598
V1 -0.00912 -0.00254 -0.01495
V2 -0.00820 -0.00069 -0.00966
V3 0.00826 0.00071 -0.01106
V4 0.00697 0.00142 -0.00828
Se1 -0.00056 -0.00004 0.00484

Mg2 moved by 0.01500 -0.00001 -0.00001
Mg1 0.02122 -0.00064 0.00068
Mg2 -0.06851 0.00130 -0.00299
Mg3 0.00946 -0.00075 -0.00072
Mg4 0.00595 0.00105 0.00016
Mg5 -0.00860 -0.00070 -0.00035
S1 -0.00037 0.00203 -0.00141
S2 0.00375 0.00093 -0.00328
S3 -0.00110 -0.00069 -0.00044
S4 0.02190 -0.01186 0.01324
S5 0.00135 -0.00368 -0.00059
S6 0.00005 0.00203 0.00015
S7 0.00096 0.00144 0.00089
S8 0.00036 -0.00266 0.00328
S9 0.00180 -0.00047 -0.00035
S10 0.00136 0.00037 0.00162
S11 0.01951 0.01051 -0.01278
S12 -0.00186 -0.00010 0.00041
V1 -0.00096 -0.00695 -0.00553
V2 -0.00138 -0.00381 -0.00149
V3 0.00073 0.00686 0.00543
V4 0.00229 0.00357 0.00419
Se1 -0.00788 0.00224 -0.00013

Mg2 moved by -0.01500 0.00001 0.00001
Mg1 -0.02132 -0.00063 0.00066
Mg2 0.06668 -0.00115 0.00157
Mg3 -0.00918 -0.00100 -0.00088
Mg4 -0.00673 -0.00012 -0.00053
Mg5 0.00878 -0.00026 -0.00009
S1 0.00127 -0.00195 0.00224
S2 -0.00163 -0.00211 -0.00024
S3 0.00097 -0.00067 -0.00034
S4 -0.02065 0.01083 -0.01429
S5 -0.00161 0.00087 -0.00467
S6 0.00089 0.00026 0.00211
S7 -0.00174 0.00119 0.00072
S8 -0.00108 0.00166 -0.00073
S9 -0.00208 -0.00024 -0.00017
S10 -0.00150 0.00203 -0.00033
S11 -0.02028 -0.01068 0.01232
S12 0.00230 -0.00061 0.00111
V1 0.00069 0.00610 0.00461
V2 0.00076 0.00468 0.00374
V3 -0.00081 -0.00616 -0.00452
V4 -0.00148 -0.00347 -0.00223
Se1 0.00775 0.00142 -0.00007

Mg2 moved by 0.00717 0.01317 0.00012
Mg1 0.01009 -0.00616 0.00571
Mg2 -0.03175 -0.05147 -0.00671
Mg3 0.00502 0.00657 -0.00208
Mg4 0.00233 0.00623 -0.00124
Mg5 -0.00437 0.00353 -0.00703
S1 0.00061 0.00193 0.00001
S2 -0.00003 0.00123 -0.00379
S3 -0.00038 -0.00075 0.00004
S4 0.00084 0.00176 -0.00137
S5 0.00300 -0.00321 -0.00306
S6 0.00108 0.00425 0.00049
S7 -0.00034 0.01956 0.01447
S8 -0.00087 -0.00147 0.00047
S9 0.00086 0.01608 0.00824
S10 -0.00017 0.00118 0.00009
S11 0.01775 0.01230 -0.01256
S12 -0.00191 -0.00117 0.00136
V1 -0.00607 -0.01056 -0.00081
V2 -0.00462 -0.00703 0.00109
V3 0.00570 -0.00203 0.00542
V4 0.00725 -0.00297 0.00420
Se1 -0.00400 0.01219 -0.00295

Mg2 moved by -0.00717 -0.01317 -0.00012
Mg1 -0.01016 0.00483 -0.00441
Mg2 0.03082 0.05036 0.00686
Mg3 -0.00475 -0.00832 0.00049
Mg4 -0.00310 -0.00531 0.00087
Mg5 0.00460 -0.00452 0.00667
S1 0.00027 -0.00186 0.00080
S2 0.00242 -0.00273 0.00054
S3 0.00023 -0.00060 -0.00081
S4 -0.00100 -0.00192 -0.00102
S5 -0.00315 0.00042 -0.00233
S6 -0.00013 -0.00196 0.00176
S7 -0.00025 -0.01772 -0.01395
S8 0.00015 0.00050 0.00212
S9 -0.00124 -0.01571 -0.00781
S10 0.00001 0.00128 0.00123
S11 -0.01844 -0.01216 0.01197
S12 0.00237 0.00056 0.00014
V1 0.00579 0.00967 -0.00015
V2 0.00404 0.00788 0.00122
V3 -0.00573 0.00267 -0.00452
V4 -0.00655 0.00308 -0.00228
Se1 0.00382 -0.00842 0.00261

Mg2 moved by 0.00268 0.00416 0.01416
Mg1 0.00384 0.00315 -0.01086
Mg2 -0.01513 -0.02120 -0.08971
Mg3 0.00216 -0.00010 0.00853
Mg4 0.00060 0.00222 0.00889
Mg5 -0.00162 -0.00547 0.00831
S1 0.00069 0.00077 -0.00636
S2 0.00312 -0.00074 0.00017
S3 -0.00012 -0.00142 -0.00087
S4 0.01837 -0.01091 0.01235
S5 -0.00105 -0.00268 -0.00076
S6 0.00204 0.00107 -0.00659
S7 -0.00048 0.02764 0.02346
S8 -0.00141 0.00065 -0.00590
S9 0.00014 0.01713 0.00726
S10 -0.00161 0.00007 -0.00591
S11 -0.00971 -0.00577 0.00720
S12 -0.00133 0.00015 0.00022
V1 -0.00684 -0.00136 0.00996
V2 -0.00382 -0.00083 0.01337
V3 0.00649 0.00279 0.01261
V4 0.00719 -0.00023 0.01400
Se1 -0.00151 -0.00491 0.00064

Mg2 moved by -0.00268 -0.00416 -0.01416
Mg1 -0.00393 -0.00446 0.01213
Mg2 0.01282 0.02148 0.09115
Mg3 -0.00188 -0.00163 -0.01009
Mg4 -0.00139 -0.00132 -0.00929
Mg5 0.00180 0.00441 -0.00872
S1 0.00022 -0.00070 0.00717
S2 -0.00091 -0.00056 -0.00355
S3 -0.00003 0.00006 0.00013
S4 -0.01753 0.01009 -0.01411
S5 0.00056 -0.00027 -0.00426
S6 -0.00110 0.00123 0.00885
S7 -0.00016 -0.02723 -0.02406
S8 0.00067 -0.00163 0.00850
S9 -0.00047 -0.01637 -0.00686
S10 0.00145 0.00241 0.00727
S11 0.00992 0.00618 -0.00879
S12 0.00180 -0.00077 0.00127
V1 0.00644 0.00049 -0.01085
V2 0.00330 0.00171 -0.01114
V3 -0.00641 -0.00209 -0.01164
V4 -0.00657 0.00030 -0.01219
Se1 0.00140 0.00867 -0.00092

Mg3 moved by 0.01500 -0.00001 -0.00001
Mg1 -0.00895 -0.00052 0.00067
Mg2 0.00843 0.00006 0.00053
Mg3 -0.08266 -0.00416 0.00521
Mg4 -0.00070 -0.00247 -0.00323
Mg5 0.02153 -0.00045 -0.00022
S1 0.00769 -0.00003 -0.00461
S2 0.00167 -0.00179 0.00027
S3 -0.00013 -0.00080 -0.00048
S4 0.02220 -0.01241 0.01344
S5 -0.00071 -0.00108 -0.00341
S6 0.00105 0.00153 0.00106
S7 -0.00083 0.00154 -0.00006
S8 0.00423 0.00215 0.00277
S9 -0.00044 -0.00058 -0.00079
S10 -0.00115 0.00161 0.00029
S11 0.02485 0.01415 -0.01719
S12 0.00013 -0.00059 0.00065
V1 0.00062 0.01177 0.00606
V2 0.01162 0.00111 0.00358
V3 0.00053 -0.01097 -0.00582
V4 -0.00933 0.00020 0.00129
Se1 0.00034 0.00173 -0.00001

Mg3 moved by -0.01500 0.00001 0.00001
Mg1 0.00885 -0.00082 0.00062
Mg2 -0.01021 -0.00089 0.00009
Mg3 0.08298 0.00061 -0.00608
Mg4 -0.00007 0.00340 0.00286
Mg5 -0.02135 -0.00049 -0.00017
S1 -0.00738 -0.00024 0.00604
S2 0.00073 0.00034 -0.00351
S3 0.00000 -0.00054 -0.00030
S4 -0.02321 0.01313 -0.01660
S5 0.00019 -0.00194 -0.00161
S6 -0.00012 0.00073 0.00119
S7 0.00005 0.00089 0.00145
S8 -0.00452 -0.00338 0.00022
S9 0.00014 0.00035 0.00054
S10 0.00101 0.00081 0.00103
S11 -0.02338 -0.01258 0.01464
S12 0.00034 -0.00007 0.00085
V1 -0.00088 -0.01266 -0.00698
V2 -0.01216 -0.00021 -0.00137
V3 -0.00062 0.01162 0.00671
V4 0.01007 -0.00010 0.00069
Se1 -0.00047 0.00205 -0.00029

Mg3 moved by 0.00717 0.01317 0.00012
Mg1 -0.00436 0.00476 -0.00481
Mg2 0.00369 0.00718 -0.00099
Mg3 -0.04229 -0.07402 0.01846
Mg4 -0.00224 -0.00345 -0.00100
Mg5 0.01053 -0.00577 0.00484
S1 0.00675 0.00193 -0.00489
S2 0.00138 -0.00121 -0.00052
S3 -0.00024 -0.00196 -0.00144
S4 -0.00194 0.00138 -0.00389
S5 -0.00106 -0.00254 -0.00297
S6 0.00081 -0.00662 -0.00039
S7 0.00010 0.00086 0.00155
S8 0.00075 -0.00025 0.00026
S9 -0.00037 0.02597 0.01748
S10 -0.00016 -0.00018 0.00004
S11 0.02630 0.01526 -0.01941
S12 -0.00020 -0.00079 0.00191
V1 0.01046 0.01840 -0.00015
V2 0.00513 0.00954 0.00344
V3 -0.00905 0.00672 -0.00496
V4 -0.00425 0.00367 -0.00313
Se1 0.00026 0.00109 0.00055

Mg3 moved by -0.00717 -0.01317 -0.00012
Mg1 0.00422 -0.00607 0.00604
Mg2 -0.00546 -0.00802 0.00160
Mg3 0.04106 0.07339 -0.01826
Mg4 0.00146 0.00435 0.00064
Mg5 -0.01033 0.00479 -0.00524
S1 -0.00640 -0.00212 0.00627
S2 0.00102 -0.00023 -0.00273
S3 0.00012 0.00061 0.00068
S4 0.00224 -0.00185 0.00180
S5 0.00055 -0.00048 -0.00207
S6 0.00014 0.00901 0.00274
S7 -0.00088 0.00154 -0.00016
S8 -0.00156 -0.00072 0.00221
S9 0.00027 -0.02840 -0.01908
S10 0.00002 0.00259 0.00127
S11 -0.02430 -0.01373 0.01655
S12 0.00065 0.00009 -0.00040
V1 -0.01077 -0.01930 -0.00077
V2 -0.00567 -0.00857 -0.00121
V3 0.00899 -0.00605 0.00585
V4 0.00503 -0.00354 0.00512
Se1 -0.00039 0.00270 -0.00084

Mg3 moved by 0.00268 0.00416 0.01416
Mg1 -0.00167 -0.00580 0.00782
Mg2 0.00089 0.00047 0.00962
Mg3 -0.00995 -0.00620 -0.04971
Mg4 -0.00323 0.00158 0.00281
Mg5 0.00379 0.00307 -0.00997
S1 -0.00458 -0.00120 0.00845
S2 0.00111 0.00013 -0.00285
S3 -0.00034 0.00019 0.00183
S4 0.01466 -0.00845 0.01103
S5 -0.00063 -0.00158 -0.00492
S6 0.00046 -0.00572 0.00351
S7 0.00044 0.00200 -0.00142
S8 0.00533 -0.00012 0.00759
S9 -0.00055 0.02634 0.02053
S10 0.00071 0.00150 0.00464
S11 -0.00679 -0.00384 0.00592
S12 -0.00104 0.00028 -0.00263
V1 0.01000 0.00230 -0.01371
V2 0.00245 0.00161 0.01093
V3 -0.00938 -0.00141 -0.01439
V4 -0.00197 -0.00557 0.00500
Se1 0.00031 0.00039 -0.00012

Mg3 moved by -0.00268 -0.00416 -0.01416
Mg1 0.00158 0.00452 -0.00650
Mg2 -0.00267 -0.00133 -0.00899
Mg3 0.01043 0.00588 0.04790
Mg4 0.00239 -0.00068 -0.00315
Mg5 -0.00360 -0.00405 0.00952
S1 0.00529 0.00114 -0.00752
S2 0.00129 -0.00155 -0.00039
S3 0.00020 -0.00154 -0.00258
S4 -0.01493 0.00852 -0.01335
S5 0.00012 -0.00145 -0.00011
S6 0.00047 0.00818 -0.00107
S7 -0.00122 0.00042 0.00280
S8 -0.00563 -0.00119 -0.00472
S9 0.00033 -0.02847 -0.02152
S10 -0.00084 0.00091 -0.00334
S11 0.00698 0.00429 -0.00731
S12 0.00147 -0.00098 0.00414
V1 -0.01028 -0.00315 0.01273
V2 -0.00299 -0.00064 -0.00860
V3 0.00932 0.00211 0.01523
V4 0.00273 0.00567 -0.00300
Se1 -0.00044 0.00339 -0.00018

Mg4 moved by 0.01500 -0.00001 -0.00001
Mg1 -0.00357 -0.00082 0.00068
Mg2 0.00545 -0.00079 0.00021
Mg3 -0.00019 -0.00280 -0.00316
Mg4 -0.04288 0.00087 0.00080
Mg5 0.00088 0.00194 0.00282
S1 0.00219 0.00001 0.00061
S2 0.00571 -0.00599 0.00551
S3 -0.00004 -0.00041 -0.00005
S4 0.00088 -0.00082 -0.00002
S5 0.00403 0.00370 -0.00838
S6 0.00648 0.00071 -0.00200
S7 0.00062 0.00015 0.00014
S8 -0.00093 -0.00030 0.00114
S9 -0.00102 -0.00047 -0.00068
S10 0.00414 0.00270 0.00181
S11 -0.00057 0.00091 -0.00192
S12 0.00049 0.00029 0.00061
V1 0.01196 -0.00060 -0.00034
V2 0.00001 0.01161 0.00667
V3 -0.00897 -0.00033 0.00011
V4 0.00100 -0.01078 -0.00390
Se1 0.01434 0.00121 -0.00065

Mg4 moved by -0.01500 0.00001 0.00001
Mg1 0.00347 -0.00046 0.00062
Mg2 -0.00723 -0.00004 0.00031
Mg3 0.00044 0.00103 0.00156
Mg4 0.04202 0.00051 -0.00129
Mg5 -0.00068 -0.00293 -0.00325
S1 -0.00126 0.00016 0.00031
S2 -0.00281 0.00413 -0.00818
S3 -0.00011 -0.00096 -0.00073
S4 -0.00077 0.00054 -0.00220
S5 -0.00502 -0.00722 0.00387
S6 -0.00508 0.00193 0.00374
S7 -0.00143 0.00200 0.00108
S8 0.00020 -0.00072 0.00138
S9 0.00076 -0.00008 0.00025
S10 -0.00471 -0.00001 -0.00100
S11 0.00088 -0.00041 0.00036
S12 -0.00010 -0.00105 0.00091
V1 -0.01226 -0.00025 -0.00052
V2 -0.00058 -0.01069 -0.00442
V3 0.00892 0.00100 0.00079
V4 -0.00017 0.01096 0.00593
Se1 -0.01448 0.00256 0.00047

Mg4 moved by 0.00717 0.01317 0.00012
Mg1 -0.00206 0.00087 -0.00226
Mg2 0.00266 0.00489 0.00024
Mg3 -0.00262 -0.00431 0.00038
Mg4 -0.02035 -0.07013 -0.00868
Mg5 0.00303 -0.00201 0.00345
S1 0.00213 0.00384 0.00663
S2 -0.00175 0.00163 -0.00358
S3 -0.00015 -0.00208 0.00018
S4 -0.00007 -0.00019 -0.00070
S5 0.00604 0.00653 -0.00974
S6 0.00621 0.00069 -0.00281
S7 -0.00014 0.02744 0.02166
S8 -0.00075 -0.00136 0.00182
S9 -0.00057 -0.00197 0.00004
S10 -0.00019 0.00221 0.00014
S11 0.00031 -0.00029 -0.00075
S12 0.00077 0.00104 0.00000
V1 0.00601 0.00957 -0.00112
V2 0.00993 0.01884 0.00203
V3 -0.00448 0.00315 -0.00364
V4 -0.01133 0.00761 -0.00492
Se1 0.00737 -0.00596 0.00163

Mg4 moved by -0.00717 -0.01317 -0.00012
Mg1 0.00199 -0.00215 0.00357
Mg2 -0.00445 -0.00570 0.00026
Mg3 0.00289 0.00255 -0.00197
Mg4 0.01999 0.07017 0.00764
Mg5 -0.00285 0.00104 -0.00388
S1 -0.00116 -0.00445 -0.00642
S2 0.00411 -0.00297 0.00031
S3 0.00000 0.00072 -0.00095
S4 0.00018 -0.00010 -0.00151
S5 -0.00736 -0.01008 0.00542
S6 -0.00471 0.00189 0.00453
S7 -0.00089 -0.02339 -0.01910
S8 0.00002 0.00037 0.00075
S9 0.00031 0.00143 -0.00046
S10 0.00012 0.00016 0.00123
S11 -0.00001 0.00079 -0.00081
S12 -0.00035 -0.00174 0.00151
V1 -0.00629 -0.01038 0.00026
V2 -0.01050 -0.01792 0.00018
V3 0.00439 -0.00247 0.00450
V4 0.01210 -0.00748 0.00688
Se1 -0.00750 0.00969 -0.00195

Mg4 moved by 0.00268 0.00416 0.01416
Mg1 -0.00108 -0.00335 0.00701
Mg2 0.00074 -0.00015 0.00966
Mg3 -0.00359 -0.00138 0.00282
Mg4 -0.00699 -0.03076 -0.05615
Mg5 0.00423 0.00059 0.00518
S1 0.00192 0.00486 0.01188
S2 0.00697 -0.00710 0.00540
S3 -0.00136 -0.00043 -0.00356
S4 -0.00015 0.00086 -0.00416
S5 -0.00406 -0.00488 0.00200
S6 -0.00318 0.00114 0.00674
S7 0.00043 0.02825 0.02485
S8 -0.00037 -0.00188 0.00576
S9 0.00111 -0.00103 -0.00265
S10 0.00399 0.00229 0.00526
S11 0.00033 -0.00049 -0.00387
S12 0.00136 -0.00107 0.00299
V1 0.00279 0.00396 0.00880
V2 0.00710 0.00331 -0.01422
V3 -0.00232 -0.00288 0.00377
V4 -0.01042 0.00035 -0.01679
Se1 0.00254 0.00981 -0.00073

Mg4 moved by -0.00268 -0.00416 -0.01416
Mg1 0.00098 0.00202 -0.00572
Mg2 -0.00252 -0.00068 -0.00915
Mg3 0.00390 -0.00039 -0.00444
Mg4 0.00624 0.03108 0.05611
Mg5 -0.00410 -0.00162 -0.00569
S1 -0.00099 -0.00584 -0.01183
S2 -0.00428 0.00536 -0.00847
S3 0.00120 -0.00091 0.00279
S4 0.00024 -0.00117 0.00198
S5 0.00354 0.00187 -0.00706
S6 0.00419 0.00118 -0.00452
S7 -0.00125 -0.02419 -0.02275
S8 -0.00038 0.00094 -0.00318
S9 -0.00139 0.00051 0.00224
S10 -0.00446 0.00042 -0.00414
S11 -0.00001 0.00100 0.00232
S12 -0.00089 0.00046 -0.00153
V1 -0.00312 -0.00483 -0.00974
V2 -0.00768 -0.00245 0.01656
V3 0.00230 0.00358 -0.00293
V4 0.01110 -0.00029 0.01873
Se1 -0.00262 -0.00607 0.00042

Mg5 moved by 0.01500 -0.00001 -0.00001
Mg1 0.00934 -0.00097 0.00062
Mg2 -0.00958 -0.00081 0.00022
Mg3 0.02158 -0.00068 -0.00101
Mg4 0.00037 0.00336 0.00323
Mg5 -0.07740 -0.00081 -0.00163
S1 0.00491 0.00045 0.00361
S2 0.00081 -0.00002 -0.00357
S3 -0.00055 -0.00115 -0.00027
S4 0.02010 0.00903 -0.01596
S5 0.00014 -0.00201 -0.00146
S6 -0.00003 0.00059 0.00111
S7 0.00005 0.00138 0.00107
S8 0.00557 -0.00123 -0.00116
S9 0.00000 -0.00026 0.00001
S10 0.00111 0.00074 0.00123
S11 0.02022 -0.00827 0.01378
S12 -0.00061 0.00046 0.00069
V1 0.00012 -0.01244 -0.00704
V2 -0.00890 0.00036 -0.00037
V3 0.00051 0.01158 0.00662
V4 0.01259 -0.00120 0.00063
Se1 -0.00034 0.00191 -0.00035

Mg5 moved by -0.01500 0.00001 0.00001
Mg1 -0.00943 -0.00032 0.00071
Mg2 0.00781 -0.00006 0.00035
Mg3 -0.02130 -0.00107 -0.00060
Mg4 -0.00118 -0.00243 -0.00359
Mg5 0.07764 -0.00132 0.00212
S1 -0.00341 -0.00073 -0.00227
S2 0.00160 -0.00139 0.00035
S3 0.00041 0.00007 -0.00034
S4 -0.01895 -0.00849 0.01278
S5 -0.00067 -0.00104 -0.00357
S6 0.00096 0.00165 0.00114
S7 -0.00081 0.00106 0.00034
S8 -0.00688 -0.00013 0.00420
S9 -0.00029 -0.00028 -0.00045
S10 -0.00124 0.00158 0.00002
S11 -0.02101 0.00966 -0.01635
S12 0.00101 -0.00115 0.00079
V1 -0.00044 0.01156 0.00612
V2 0.00835 0.00057 0.00264
V3 -0.00054 -0.01091 -0.00572
V4 -0.01182 0.00131 0.00128
Se1 0.00021 0.00187 0.00004

Mg5 moved by 0.00717 0.01317 0.00012
Mg1 0.00464 0.00675 -0.00007
Mg2 -0.00526 0.00352 -0.00546
Mg3 0.01040 -0.00605 0.00389
Mg4 0.00215 -0.00086 0.00290
Mg5 -0.03726 -0.06836 0.00832
S1 0.00047 0.00156 -0.00035
S2 0.00177 -0.00071 -0.00232
S3 -0.00070 0.02041 0.01664
S4 0.01987 0.00881 -0.01739
S5 -0.00046 -0.00224 -0.00203
S6 -0.00023 -0.00053 0.00083
S7 -0.00123 0.00020 0.00122
S8 0.00491 -0.00198 -0.00327
S9 0.00006 -0.00138 -0.00105
S10 0.00042 0.00040 0.00565
S11 -0.00037 0.00067 -0.00241
S12 -0.00097 -0.00180 0.00275
V1 -0.01099 0.00676 -0.00666
V2 -0.00494 0.00434 -0.00410
V3 0.01053 0.01830 0.00100
V4 0.00762 0.01057 0.00158
Se1 -0.00046 0.00163 0.00034

Mg5 moved by -0.00717 -0.01317 -0.00012
Mg1 -0.00473 -0.00807 0.00140
Mg2 0.00344 -0.00439 0.00598
Mg3 -0.01016 0.00430 -0.00547
Mg4 -0.00293 0.00174 -0.00326
Mg5 0.03650 0.06815 -0.00776
S1 0.00040 -0.00142 0.00110
S2 0.00063 -0.00070 -0.00091
S3 0.00076 -0.02330 -0.01843
S4 -0.01852 -0.00845 0.01410
S5 -0.00007 -0.00079 -0.00300
S6 0.00116 0.00280 0.00142
S7 0.00045 0.00221 0.00018
S8 -0.00627 0.00067 0.00638
S9 -0.00034 0.00085 0.00063
S10 -0.00058 0.00258 -0.00384
S11 0.00090 -0.00029 0.00101
S12 0.00135 0.00107 -0.00124
V1 0.01067 -0.00765 0.00573
V2 0.00443 -0.00343 0.00639
V3 -0.01055 -0.01762 -0.00011
V4 -0.00687 -0.01042 0.00035
Se1 0.00033 0.00217 -0.00064

Mg5 moved by 0.00268 0.00416 0.01416
Mg1 0.00180 -0.00043 0.01077
Mg2 -0.00262 -0.00651 0.00915
Mg3 0.00395 0.00303 -0.01066
Mg4 0.00333 0.00246 0.00512
Mg5 -0.01548 -0.01167 -0.05864
S1 0.00527 -0.00033 0.00695
S2 0.00165 -0.00034 -0.00394
S3 -0.00034 0.02194 0.01925
S4 -0.00739 -0.00398 0.00664
S5 -0.00014 -0.00044 -0.00398
S6 -0.00044 0.00140 0.00497
S7 -0.00261 0.00180 -0.00223
S8 -0.00501 -0.00278 0.00635
S9 0.00015 0.00063 0.00242
S10 0.00077 0.00347 0.01105
S11 0.01524 -0.00691 0.01261
S12 0.00067 -0.00112 -0.00183
V1 -0.01104 -0.00159 -0.01648
V2 -0.00134 -0.00460 0.00361
V3 0.01024 0.00324 -0.01245
V4 0.00369 0.00180 0.01171
Se1 -0.00036 0.00092 -0.00039

Mg5 moved by -0.00268 -0.00416 -0.01416
Mg1 -0.00190 -0.00091 -0.00947
Mg2 0.00085 0.00573 -0.00861
Mg3 -0.00369 -0.00478 0.00908
Mg4 -0.00404 -0.00154 -0.00540
Mg5 0.01575 0.01110 0.05798
S1 -0.00396 0.00015 -0.00586
S2 0.00076 -0.00110 0.00070
S3 0.00029 -0.02472 -0.02059
S4 0.00746 0.00372 -0.00873
S5 -0.00037 -0.00259 -0.00106
S6 0.00138 0.00086 -0.00274
S7 0.00185 0.00060 0.00365
S8 0.00417 0.00172 -0.00379
S9 -0.00045 -0.00118 -0.00282
S10 -0.00091 -0.00019 -0.00911
S11 -0.01543 0.00788 -0.01439
S12 -0.00025 0.00043 0.00333
V1 0.01074 0.00071 0.01553
V2 0.00076 0.00548 -0.00133
V3 -0.01029 -0.00257 0.01330
V4 -0.00294 -0.00166 -0.00976
Se1 0.00022 0.00288 0.00009

S1 moved by 0.01500 -0.00001 -0.00001
Mg1 0.00132 -0.00171 -0.00022
Mg2 -0.00172 0.00023 0.00049
Mg3 0.00803 0.00280 -0.00883
Mg4 0.00134 0.00133 0.00071
Mg5 0.00394 -0.00257 0.00426
S1 -0.09320 0.00090 -0.00084
S2 0.00300 0.00080 0.00273
S3 0.00276 0.00590 0.00680
S4 -0.00191 -0.00049 -0.00046
S5 0.00279 -0.00112 -0.00713
S6 0.00379 0.01090 0.00349
S7 0.00462 0.00003 0.00156
S8 0.02789 -0.00196 0.00171
S9 0.00209 -0.00599 -0.00592
S10 0.00354 -0.00974 -0.00238
S11 -0.00091 0.00015 -0.00076
S12 -0.00411 -0.00226 0.00169
V1 0.00862 -0.00074 -0.00081
V2 0.01459 0.00394 -0.01012
V3 -0.00184 0.00057 0.00091
V4 0.01607 -0.00316 0.01313
Se1 -0.00069 0.00216 -0.00001

S1 moved by -0.01500 0.00001 0.00001
Mg1 -0.00139 0.00042 0.00148
Mg2 -0.00009 -0.00109 0.00002
Mg3 -0.00707 -0.00417 0.00655
Mg4 -0.00213 -0.00050 -0.00114
Mg5 -0.00438 0.00196 -0.00523
S1 0.09395 0.00005 0.00107
S2 -0.00061 -0.00222 -0.00596
S3 -0.00290 -0.00731 -0.00763
S4 0.00202 0.00005 -0.00158
S5 -0.00333 -0.00189 0.00214
S6 -0.00283 -0.00863 -0.00126
S7 -0.00534 0.00233 -0.00008
S8 -0.02853 0.00085 0.00093
S9 -0.00239 0.00542 0.00544
S10 -0.00369 0.01217 0.00369
S11 0.00121 0.00038 -0.00078
S12 0.00459 0.00163 -0.00034
V1 -0.00891 -0.00002 -0.00007
V2 -0.01633 -0.00372 0.01322
V3 0.00180 0.00014 0.00001
V4 -0.01421 0.00251 -0.01020
Se1 0.00056 0.00163 -0.00028

S1 moved by 0.00717 0.01317 0.00012
Mg1 -0.00115 -0.00085 0.00070
Mg2 0.00043 0.00083 0.00041
Mg3 0.00411 0.00289 -0.00639
Mg4 0.00035 0.00547 0.00443
Mg5 0.00264 -0.00038 0.00149
S1 -0.04359 -0.07444 0.00631
S2 0.00581 -0.00131 0.00489
S3 0.00302 0.00213 0.00389
S4 -0.00104 0.00495 -0.00773
S5 -0.00236 -0.00152 -0.00116
S6 0.01093 0.02030 0.00177
S7 0.00076 0.00142 -0.00225
S8 0.01358 -0.00432 0.00546
S9 -0.00113 -0.00242 -0.00125
S10 -0.00734 0.01047 -0.00176
S11 -0.00039 0.00285 0.00166
S12 -0.00062 0.00166 -0.00599
V1 0.00431 0.01374 0.00707
V2 0.01218 0.01214 -0.01251
V3 -0.00087 -0.00114 0.00136
V4 0.00042 0.00819 -0.00015
Se1 -0.00005 -0.00064 -0.00024

S1 moved by -0.00717 -0.01317 -0.00012
Mg1 0.00108 -0.00047 0.00059
Mg2 -0.00225 -0.00174 0.00012
Mg3 -0.00321 -0.00437 0.00418
Mg4 -0.00118 -0.00380 -0.00414
Mg5 -0.00240 -0.00066 -0.00182
S1 0.04517 0.07526 -0.00554
S2 -0.00339 -0.00018 -0.00810
S3 -0.00316 -0.00348 -0.00468
S4 0.00110 -0.00520 0.00547
S5 0.00193 -0.00147 -0.00397
S6 -0.00995 -0.01793 0.00047
S7 -0.00159 0.00099 0.00371
S8 -0.01429 0.00332 -0.00291
S9 0.00079 0.00201 0.00098
S10 0.00721 -0.00802 0.00308
S11 0.00073 -0.00236 -0.00327
S12 0.00113 -0.00231 0.00755
V1 -0.00469 -0.01590 -0.00883
V2 -0.01390 -0.01192 0.01560
V3 0.00084 0.00181 -0.00045
V4 0.00015 -0.00802 0.00201
Se1 -0.00010 0.00444 -0.00006

S1 moved by 0.00268 0.00416 0.01416
Mg1 0.00145 -0.00098 -0.00557
Mg2 -0.00220 0.00057 -0.00627
Mg3 -0.00339 -0.00290 0.00720
Mg4 0.00003 0.00935 0.01140
Mg5 0.00357 -0.00273 0.00684
S1 -0.01732 -0.01556 -0.10194
S2 0.00708 -0.00137 0.00777
S3 0.00660 0.00714 0.00916
S4 -0.00030 -0.00583 0.00548
S5 -0.00520 -0.00415 0.00585
S6 0.00606 0.00611 -0.00549
S7 0.00061 -0.00294 0.00095
S8 0.00439 0.00097 -0.00616
S9 -0.00502 0.00536 0.00617
S10 -0.00436 0.00186 -0.00692
S11 0.00005 0.00357 0.00165
S12 -0.00231 -0.00893 0.01117
V1 0.00171 0.00501 0.01451
V2 -0.00041 0.00220 0.01584
V3 -0.00021 0.00015 0.00622
V4 0.00964 0.00105 0.02041
Se1 -0.00048 0.00204 0.00173

S1 moved by -0.00268 -0.00416 -0.01416
Mg1 -0.00156 -0.00032 0.00687
Mg2 0.00042 -0.00142 0.00681
Mg3 0.00387 0.00128 -0.00884
Mg4 -0.00085 -0.00730 -0.01095
Mg5 -0.00380 0.00202 -0.00755
S1 0.01793 0.01609 0.10258
S2 -0.00448 -0.00008 -0.01080
S3 -0.00689 -0.00865 -0.01012
S4 0.00040 0.00561 -0.00773
S5 0.00455 0.00114 -0.01075
S6 -0.00511 -0.00385 0.00774
S7 -0.00129 0.00531 0.00045
S8 -0.00516 -0.00192 0.00872
S9 0.00480 -0.00594 -0.00663
S10 0.00423 0.00055 0.00830
S11 0.00028 -0.00312 -0.00320
S12 0.00272 0.00813 -0.00957
V1 -0.00207 -0.00713 -0.01641
V2 -0.00015 -0.00132 -0.01345
V3 0.00018 0.00052 -0.00542
V4 -0.00835 -0.00130 -0.01803
Se1 0.00035 0.00168 -0.00200

S2 moved by 0.01500 -0.00001 -0.00001
Mg1 -0.00020 -0.00243 -0.00430
Mg2 0.00194 -0.00340 0.00290
Mg3 0.00060 -0.00094 -0.00096
Mg4 0.00357 -0.00505 0.00639
Mg5 -0.00030 0.00037 0.00010
S1 0.00229 0.00424 0.00491
S2 -0.12208 -0.04020 0.00597
S3 0.00157 -0.00138 -0.00333
S4 0.00003 -0.00024 -0.00035
S5 0.02493 -0.00510 -0.00325
S6 0.00058 -0.00071 0.00211
S7 0.00257 -0.01098 -0.00277
S8 0.00025 -0.00029 -0.00118
S9 0.00086 0.00140 0.00121
S10 -0.00119 0.00139 0.00029
S11 -0.00088 0.00035 -0.00012
S12 0.00300 0.03226 0.00308
V1 0.00165 -0.00197 -0.00051
V2 0.00200 0.00150 0.00611
V3 -0.00123 0.00016 0.00029
V4 0.00906 -0.00479 -0.00356
Se1 0.07100 0.03581 -0.01301

S2 moved by -0.01500 0.00001 0.00001
Mg1 -0.00013 0.00105 0.00583
Mg2 -0.00343 0.00237 -0.00204
Mg3 -0.00035 -0.00084 -0.00062
Mg4 -0.00494 0.00639 -0.00728
Mg5 0.00050 -0.00136 -0.00050
S1 -0.00133 -0.00419 -0.00417
S2 0.12083 0.03488 -0.00864
S3 -0.00170 0.00006 0.00262
S4 0.00008 -0.00006 -0.00186
S5 -0.02503 0.00249 -0.00181
S6 0.00037 0.00296 0.00023
S7 -0.00343 0.01337 0.00421
S8 -0.00097 -0.00074 0.00370
S9 -0.00113 -0.00189 -0.00160
S10 0.00107 0.00098 0.00099
S11 0.00118 0.00020 -0.00149
S12 -0.00262 -0.03341 -0.00152
V1 -0.00192 0.00113 -0.00045
V2 -0.00263 -0.00057 -0.00403
V3 0.00116 0.00052 0.00058
V4 -0.00837 0.00522 0.00566
Se1 -0.06719 -0.02856 0.01218

S2 moved by 0.00717 0.01317 0.00012
Mg1 -0.00076 -0.00106 -0.00500
Mg2 0.00177 -0.00057 0.00076
Mg3 -0.00056 -0.00085 0.00009
Mg4 -0.00273 0.00243 -0.00323
Mg5 0.00052 -0.00048 0.00024
S1 0.00267 0.00081 0.00211
S2 -0.09304 -0.12341 -0.00702
S3 0.00009 -0.00120 -0.00086
S4 -0.00028 -0.00054 -0.00092
S5 0.01462 -0.01995 -0.00224
S6 0.00094 0.00023 -0.00075
S7 -0.01023 0.00931 0.00196
S8 -0.00156 -0.00022 -0.00177
S9 0.00020 0.00045 -0.00120
S10 -0.00033 0.00236 0.00143
S11 0.00041 0.00282 -0.00453
S12 0.00150 0.02813 0.00171
V1 -0.00043 -0.00034 0.00058
V2 0.00601 0.00300 0.00733
V3 0.00038 0.00000 0.00099
V4 0.00035 0.02804 0.02284
Se1 0.08048 0.07106 -0.01252

S2 moved by -0.00717 -0.01317 -0.00012
Mg1 0.00033 -0.00042 0.00664
Mg2 -0.00349 -0.00032 -0.00027
Mg3 0.00079 -0.00094 -0.00162
Mg4 0.00191 -0.00155 0.00282
Mg5 -0.00030 -0.00057 -0.00061
S1 -0.00172 -0.00062 -0.00145
S2 0.08913 0.11918 0.00560
S3 -0.00023 -0.00012 0.00011
S4 0.00038 0.00027 -0.00122
S5 -0.01491 0.01689 -0.00282
S6 0.00004 0.00205 0.00310
S7 0.00956 -0.00700 -0.00037
S8 0.00080 -0.00059 0.00449
S9 -0.00046 -0.00092 0.00079
S10 0.00018 0.00018 0.00000
S11 -0.00011 -0.00231 0.00306
S12 -0.00102 -0.02906 -0.00005
V1 0.00012 -0.00050 -0.00160
V2 -0.00668 -0.00200 -0.00537
V3 -0.00043 0.00060 -0.00026
V4 0.00039 -0.02936 -0.02252
Se1 -0.07426 -0.06289 0.01156

S2 moved by 0.00268 0.00416 0.01416
Mg1 -0.00290 -0.00252 0.00729
Mg2 -0.00130 -0.00219 0.00315
Mg3 0.00171 -0.00064 -0.00215
Mg4 0.00528 -0.00461 0.00632
Mg5 -0.00162 -0.00021 -0.00210
S1 0.00525 0.00501 0.00810
S2 -0.02407 -0.04833 -0.08963
S3 -0.00222 0.00017 0.00505
S4 -0.00016 -0.00039 -0.00106
S5 0.00538 -0.00571 -0.00808
S6 -0.00068 -0.00179 0.00212
S7 -0.00423 -0.00037 -0.00271
S8 -0.00329 0.00084 0.00452
S9 0.00202 0.00174 0.00399
S10 -0.00089 0.00309 0.00335
S11 -0.00011 -0.00259 0.00363
S12 -0.00035 0.00373 -0.00103
V1 0.00025 -0.00226 -0.00324
V2 0.00201 0.00193 0.00484
V3 0.00022 0.00163 -0.00058
V4 -0.00143 0.03222 0.04314
Se1 0.02115 0.02126 0.01509

S2 moved by -0.00268 -0.00416 -0.01416
Mg1 0.00255 0.00103 -0.00592
Mg2 -0.00025 0.00116 -0.00251
Mg3 -0.00146 -0.00116 0.00059
Mg4 -0.00638 0.00578 -0.00688
Mg5 0.00184 -0.00083 0.00171
S1 -0.00445 -0.00499 -0.00752
S2 0.02653 0.04960 0.08865
S3 0.00203 -0.00153 -0.00575
S4 0.00025 0.00012 -0.00113
S5 -0.00583 0.00280 0.00303
S6 0.00162 0.00408 0.00012
S7 0.00353 0.00280 0.00426
S8 0.00261 -0.00178 -0.00199
S9 -0.00220 -0.00222 -0.00421
S10 0.00073 -0.00065 -0.00197
S11 0.00041 0.00312 -0.00518
S12 0.00076 -0.00464 0.00255
V1 -0.00058 0.00144 0.00228
V2 -0.00258 -0.00108 -0.00266
V3 -0.00025 -0.00094 0.00142
V4 0.00230 -0.03463 -0.04321
Se1 -0.02115 -0.01748 -0.01570

S3 moved by 0.01500 -0.00001 -0.00001
Mg1 -0.00025 -0.00034 0.00117
Mg2 -0.00193 -0.00020 0.00037
Mg3 0.00007 -0.00103 -0.00101
Mg4 -0.00036 0.00037 -0.00155
Mg5 -0.00039 -0.00116 -0.00032
S1 0.00328 0.00197 0.00648
S2 0.00284 -0.00139 -0.00399
S3 -0.10049 0.00039 -0.00125
S4 0.00355 0.00778 -0.00164
S5 0.00079 -0.00080 0.00009
S6 0.00093 0.00120 0.00149
S7 -0.00032 0.00186 0.00120
S8 0.00369 -0.00123 -0.00501
S9 0.02386 -0.00039 0.00004
S10 0.01217 -0.00032 0.00078
S11 0.00353 -0.00780 -0.00048
S12 -0.00017 -0.00083 0.00067
V1 0.02499 -0.01567 0.01951
V2 0.00114 -0.00030 0.00153
V3 0.02493 0.01447 -0.01908
V4 -0.00122 0.00131 0.00171
Se1 -0.00066 0.00211 -0.00072

S3 moved by -0.01500 0.00001 0.00001
Mg1 0.00016 -0.00069 0.00033
Mg2 0.00014 -0.00063 0.00019
Mg3 0.00020 -0.00072 -0.00055
Mg4 -0.00043 0.00056 0.00112
Mg5 0.00058 0.00000 -0.00013
S1 -0.00237 -0.00185 -0.00562
S2 -0.00043 -0.00004 0.00075
S3 0.10035 0.00071 -0.00287
S4 -0.00343 -0.00807 -0.00061
S5 -0.00130 -0.00223 -0.00512
S6 0.00000 0.00105 0.00082
S7 -0.00048 0.00057 0.00021
S8 -0.00441 0.00026 0.00758
S9 -0.02408 -0.00020 -0.00044
S10 -0.01232 0.00266 0.00059
S11 -0.00324 0.00832 -0.00112
S12 0.00059 0.00012 0.00084
V1 -0.02382 0.01357 -0.01890
V2 -0.00170 0.00118 0.00068
V3 -0.02653 -0.01502 0.02153
V4 0.00199 -0.00120 0.00028
Se1 0.00053 0.00168 0.00043

S3 moved by 0.00717 0.01317 0.00012
Mg1 0.00017 0.03614 0.02762
Mg2 -0.00138 -0.00039 -0.00034
Mg3 -0.00002 -0.00220 0.00031
Mg4 -0.00013 -0.00112 -0.00023
Mg5 -0.00077 0.02218 0.01577
S1 0.00773 0.00053 0.00980
S2 0.00131 -0.00123 -0.00171
S3 -0.04725 -0.13439 -0.02005
S4 0.01198 0.01693 -0.00425
S5 0.00105 -0.00165 -0.00076
S6 0.00163 0.00417 -0.00517
S7 -0.00026 0.00073 0.00049
S8 -0.00489 -0.00317 0.00443
S9 0.01133 -0.00219 0.00104
S10 0.00524 -0.00015 -0.00351
S11 -0.00819 0.00918 -0.00373
S12 -0.00065 -0.00100 0.00170
V1 -0.00506 0.01754 -0.00334
V2 0.00007 0.00181 0.00059
V3 0.02806 0.03082 -0.02029
V4 0.00039 0.00509 0.00086
Se1 -0.00035 0.00236 0.00076

S3 moved by -0.00717 -0.01317 -0.00012
Mg1 -0.00005 -0.03912 -0.02797
Mg2 -0.00037 -0.00049 0.00091
Mg3 0.00027 0.00043 -0.00189
Mg4 -0.00065 0.00204 -0.00015
Mg5 0.00074 -0.02161 -0.01509
S1 -0.00672 -0.00047 -0.00885
S2 0.00106 -0.00022 -0.00148
S3 0.04918 0.13383 0.01828
S4 -0.01198 -0.01727 0.00205
S5 -0.00157 -0.00136 -0.00427
S6 -0.00066 -0.00190 0.00751
S7 -0.00049 0.00169 0.00090
S8 0.00419 0.00219 -0.00190
S9 -0.01164 0.00160 -0.00148
S10 -0.00551 0.00259 0.00487
S11 0.00855 -0.00863 0.00213
S12 0.00108 0.00033 -0.00020
V1 0.00463 -0.01803 0.00233
V2 -0.00063 -0.00095 0.00165
V3 -0.02995 -0.03105 0.02258
V4 0.00032 -0.00500 0.00109
Se1 0.00021 0.00144 -0.00104

S3 moved by 0.00268 0.00416 0.01416
Mg1 0.00048 0.03576 0.02587
Mg2 -0.00113 0.00010 -0.00057
Mg3 -0.00001 -0.00243 0.00210
Mg4 0.00001 0.00041 -0.00361
Mg5 -0.00016 0.02584 0.01935
S1 0.00977 0.00111 0.01171
S2 -0.00149 0.00009 0.00392
S3 -0.01786 -0.06194 -0.12212
S4 0.00713 0.00754 -0.00587
S5 0.00268 -0.00024 0.00282
S6 -0.00058 -0.00390 0.00715
S7 0.00040 0.00086 0.00201
S8 -0.00970 -0.00144 0.01026
S9 0.00402 0.00097 -0.00234
S10 0.00309 -0.00354 0.00192
S11 -0.00566 0.00506 -0.00525
S12 -0.00036 -0.00069 0.00193
V1 0.02227 -0.00833 0.03048
V2 -0.00020 -0.00068 -0.00134
V3 -0.01247 -0.00118 0.02296
V4 0.00020 0.00319 -0.00198
Se1 -0.00041 0.00345 0.00059

S3 moved by -0.00268 -0.00416 -0.01416
Mg1 -0.00048 -0.03971 -0.02607
Mg2 -0.00065 -0.00093 0.00107
Mg3 0.00027 0.00066 -0.00365
Mg4 -0.00078 0.00050 0.00323
Mg5 0.00025 -0.02526 -0.01917
S1 -0.00858 -0.00097 -0.01069
S2 0.00395 -0.00150 -0.00717
S3 0.01684 0.06251 0.12210
S4 -0.00708 -0.00791 0.00375
S5 -0.00327 -0.00278 -0.00795
S6 0.00148 0.00605 -0.00480
S7 -0.00121 0.00154 -0.00059
S8 0.00879 0.00047 -0.00766
S9 -0.00431 -0.00148 0.00198
S10 -0.00314 0.00591 -0.00058
S11 0.00597 -0.00461 0.00376
S12 0.00075 -0.00003 -0.00041
V1 -0.02166 0.00691 -0.03126
V2 -0.00033 0.00156 0.00359
V3 0.01234 0.00176 -0.02254
V4 0.00057 -0.00298 0.00399
Se1 0.00028 0.00032 -0.00091

S4 moved by 0.01500 -0.00001 -0.00001
Mg1 0.02020 0.01323 -0.01458
Mg2 0.01981 -0.01075 0.01782
Mg3 0.02340 -0.01629 0.01543
Mg4 0.00044 -0.00013 -0.00038
Mg5 0.01908 0.01046 -0.01462
S1 -0.00149 -0.00006 0.00041
S2 0.00118 -0.00101 -0.00171
S3 0.00342 0.01104 0.00305
S4 -0.14616 0.00270 -0.00412
S5 -0.00102 -0.00186 -0.00187
S6 0.00170 0.00652 0.00704
S7 -0.00008 0.00148 0.00404
S8 -0.00180 -0.00065 0.00081
S9 0.00399 -0.01269 -0.00405
S10 0.00206 -0.00496 -0.00545
S11 0.03785 -0.00016 -0.00083
S12 0.00244 -0.00092 -0.00270
V1 -0.00195 -0.00056 -0.00059
V2 0.00151 -0.00108 -0.00064
V3 0.01575 0.00032 0.00083
V4 -0.00002 0.00243 0.00231
Se1 -0.00030 0.00295 -0.00020

S4 moved by -0.01500 0.00001 0.00001
Mg1 -0.01921 -0.01360 0.01490
Mg2 -0.02275 0.01065 -0.01844
Mg3 -0.02201 0.01348 -0.01604
Mg4 -0.00121 0.00105 0.00000
Mg5 -0.01997 -0.01229 0.01521
S1 0.00243 0.00025 0.00031
S2 0.00123 -0.00035 -0.00151
S3 -0.00357 -0.01235 -0.00381
S4 0.14626 -0.00275 0.00217
S5 0.00050 -0.00120 -0.00308
S6 -0.00076 -0.00420 -0.00467
S7 -0.00078 0.00092 -0.00265
S8 0.00107 -0.00041 0.00171
S9 -0.00427 0.01227 0.00365
S10 -0.00218 0.00734 0.00680
S11 -0.03750 0.00068 -0.00070
S12 -0.00207 0.00014 0.00418
V1 0.00167 -0.00037 -0.00039
V2 -0.00208 0.00195 0.00280
V3 -0.01582 0.00017 -0.00007
V4 0.00087 -0.00227 -0.00026
Se1 0.00015 0.00085 -0.00009

S4 moved by 0.00717 0.01317 0.00012
Mg1 0.02164 0.01645 -0.01731
Mg2 -0.00046 0.00172 -0.00091
Mg3 -0.00018 -0.00021 -0.00125
Mg4 -0.00058 0.00044 0.00067
Mg5 0.01636 0.00904 -0.01303
S1 -0.00069 0.00516 -0.00629
S2 0.00112 -0.00127 -0.00178
S3 0.00858 0.01823 0.00325
S4 -0.06760 -0.09542 0.01600
S5 -0.00027 0.00126 -0.00616
S6 0.00188 0.00222 0.00419
S7 0.00045 0.00076 0.00343
S8 -0.00118 0.00201 0.00467
S9 -0.00583 0.00694 0.00045
S10 0.00011 -0.00309 -0.00190
S11 0.01848 -0.00327 0.00055
S12 0.00161 -0.00005 -0.00134
V1 -0.00088 0.00042 -0.00064
V2 -0.00174 0.00061 -0.00052
V3 0.00662 0.03632 0.01740
V4 0.00219 0.00046 0.00162
Se1 0.00037 0.00128 -0.00111

S4 moved by -0.00717 -0.01317 -0.00012
Mg1 -0.02029 -0.01695 0.01741
Mg2 -0.00110 -0.00265 0.00162
Mg3 0.00029 -0.00138 -0.00041
Mg4 -0.00020 0.00047 -0.00105
Mg5 -0.01746 -0.01067 0.01373
S1 0.00165 -0.00510 0.00717
S2 0.00130 -0.00019 -0.00146
S3 -0.00869 -0.01949 -0.00392
S4 0.06756 0.09318 -0.01956
S5 -0.00029 -0.00426 0.00110
S6 -0.00094 0.00001 -0.00194
S7 -0.00119 0.00167 -0.00203
S8 0.00042 -0.00296 -0.00206
S9 0.00552 -0.00751 -0.00087
S10 -0.00024 0.00547 0.00318
S11 -0.01817 0.00379 -0.00212
S12 -0.00122 -0.00061 0.00289
V1 0.00055 -0.00125 -0.00031
V2 0.00116 0.00028 0.00279
V3 -0.00672 -0.03398 -0.01527
V4 -0.00145 -0.00034 0.00031
Se1 -0.00050 0.00248 0.00080

S4 moved by 0.00268 0.00416 0.01416
Mg1 -0.00289 -0.00304 0.00455
Mg2 0.01237 -0.00712 0.01304
Mg3 0.01506 -0.01221 0.01226
Mg4 0.00058 0.00034 -0.00314
Mg5 -0.00757 -0.00673 0.00819
S1 0.00057 -0.00579 0.00694
S2 0.00188 -0.00115 -0.00170
S3 0.00227 0.00252 -0.00294
S4 -0.02813 -0.00944 -0.09623
S5 -0.00124 -0.00456 0.00297
S6 0.00393 0.00832 0.00996
S7 0.00322 0.00127 0.00772
S8 -0.00076 0.00295 0.00444
S9 -0.00098 -0.00164 -0.00417
S10 -0.00324 0.00702 0.00824
S11 0.00716 0.00071 -0.00559
S12 -0.00216 -0.00041 0.00700
V1 -0.00056 -0.00023 0.00191
V2 0.00030 -0.00166 -0.00504
V3 0.00237 0.02867 0.03415
V4 -0.00177 0.00044 -0.00272
Se1 -0.00040 0.00176 0.00015

S4 moved by -0.00268 -0.00416 -0.01416
Mg1 0.00275 0.00174 -0.00321
Mg2 -0.01494 0.00683 -0.01296
Mg3 -0.01434 0.01002 -0.01368
Mg4 -0.00137 0.00058 0.00279
Mg5 0.00771 0.00565 -0.00867
S1 0.00032 0.00582 -0.00613
S2 0.00052 -0.00035 -0.00154
S3 -0.00241 -0.00390 0.00219
S4 0.02876 0.00677 0.09285
S5 0.00072 0.00160 -0.00804
S6 -0.00291 -0.00592 -0.00755
S7 -0.00398 0.00113 -0.00644
S8 0.00002 -0.00382 -0.00188
S9 0.00070 0.00108 0.00373
S10 0.00303 -0.00448 -0.00682
S11 -0.00687 -0.00021 0.00404
S12 0.00266 -0.00017 -0.00558
V1 0.00024 -0.00063 -0.00281
V2 -0.00086 0.00249 0.00736
V3 -0.00244 -0.02585 -0.03181
V4 0.00245 -0.00040 0.00462
Se1 0.00029 0.00202 -0.00046

S5 moved by 0.01500 -0.00001 -0.00001
Mg1 0.00169 0.00043 0.00705
Mg2 0.00045 0.00223 -0.00152
Mg3 -0.00032 -0.00155 -0.00091
Mg4 0.00442 0.00589 -0.00686
Mg5 0.00049 -0.00092 -0.00002
S1 0.00357 -0.00404 -0.00417
S2 0.02595 0.00278 -0.00134
S3 0.00098 0.00023 0.00230
S4 -0.00070 0.00031 -0.00218
S5 -0.11433 0.03147 -0.01189
S6 -0.00019 0.00147 0.00327
S7 0.00183 0.01308 0.00430
S8 0.00068 -0.00088 0.00464
S9 0.00099 -0.00174 -0.00122
S10 0.00033 0.00251 -0.00059
S11 -0.00002 -0.00001 -0.00124
S12 0.00722 -0.03704 -0.00053
V1 0.00095 0.00130 -0.00035
V2 0.00572 0.00823 0.00280
V3 -0.00065 0.00033 0.00006
V4 0.00295 -0.00002 -0.00330
Se1 0.05800 -0.02408 0.01170

S5 moved by -0.01500 0.00001 0.00001
Mg1 -0.00151 -0.00183 -0.00546
Mg2 -0.00251 -0.00323 0.00234
Mg3 0.00058 -0.00023 -0.00067
Mg4 -0.00463 -0.00454 0.00599
Mg5 -0.00031 -0.00007 -0.00038
S1 -0.00258 0.00410 0.00490
S2 -0.02401 -0.00377 -0.00190
S3 -0.00112 -0.00157 -0.00303
S4 0.00081 -0.00056 -0.00010
S5 0.11704 -0.03818 0.00725
S6 0.00114 0.00081 -0.00095
S7 -0.00271 -0.01077 -0.00285
S8 -0.00144 -0.00015 -0.00212
S9 -0.00128 0.00123 0.00082
S10 -0.00045 -0.00017 0.00190
S11 0.00032 0.00052 -0.00031
S12 -0.00678 0.03583 0.00221
V1 -0.00125 -0.00214 -0.00060
V2 -0.00622 -0.00701 -0.00064
V3 0.00059 0.00037 0.00081
V4 -0.00204 0.00021 0.00524
Se1 -0.06163 0.03115 -0.01245

S5 moved by 0.00717 0.01317 0.00012
Mg1 0.00051 -0.00003 -0.00060
Mg2 -0.00236 0.00004 -0.00099
Mg3 0.00031 -0.00243 -0.00063
Mg4 0.00689 0.00893 -0.00932
Mg5 -0.00013 -0.00122 0.00109
S1 0.00220 -0.00207 -0.00415
S2 0.00960 -0.01588 -0.00002
S3 0.00109 -0.00075 0.00216
S4 -0.00060 0.00298 -0.00522
S5 -0.02524 -0.09369 -0.02015
S6 -0.00047 0.00496 0.00460
S7 0.00976 0.02069 0.00568
S8 0.00106 0.00048 0.00313
S9 0.00094 -0.00115 -0.00244
S10 -0.00042 0.00236 -0.00155
S11 -0.00007 -0.00006 -0.00053
S12 -0.00039 0.00405 -0.00159
V1 0.00103 0.00164 -0.00018
V2 0.01236 0.03183 0.02675
V3 -0.00099 0.00089 0.00044
V4 -0.00311 0.00037 0.00322
Se1 -0.01197 0.03804 0.00029

S5 moved by -0.00717 -0.01317 -0.00012
Mg1 -0.00064 -0.00118 0.00176
Mg2 0.00019 -0.00110 0.00189
Mg3 0.00000 0.00069 -0.00095
Mg4 -0.00693 -0.00747 0.00818
Mg5 0.00030 0.00022 -0.00150
S1 -0.00133 0.00213 0.00502
S2 -0.00760 0.01431 -0.00326
S3 -0.00121 -0.00062 -0.00290
S4 0.00071 -0.00326 0.00300
S5 0.02453 0.09261 0.01745
S6 0.00140 -0.00277 -0.00242
S7 -0.01054 -0.01844 -0.00442
S8 -0.00182 -0.00146 -0.00060
S9 -0.00122 0.00060 0.00199
S10 0.00027 0.00010 0.00282
S11 0.00039 0.00058 -0.00103
S12 0.00089 -0.00541 0.00312
V1 -0.00135 -0.00252 -0.00072
V2 -0.01296 -0.03228 -0.02593
V3 0.00096 -0.00021 0.00048
V4 0.00383 -0.00026 -0.00130
Se1 0.01212 -0.03426 -0.00066

S5 moved by 0.00268 0.00416 0.01416
Mg1 0.00379 -0.00239 0.01012
Mg2 0.00067 -0.00163 0.00156
Mg3 -0.00068 -0.00139 -0.00297
Mg4 -0.00387 -0.00187 0.00398
Mg5 0.00103 -0.00075 -0.00143
S1 -0.00322 0.00306 0.00678
S2 0.00390 -0.00462 -0.00672
S3 0.00281 -0.00017 0.00532
S4 0.00039 -0.00342 0.00422
S5 -0.02068 -0.04246 -0.09855
S6 0.00101 0.00499 0.00508
S7 0.00274 0.00391 -0.00093
S8 0.00222 0.00228 0.00564
S9 -0.00161 0.00103 0.00304
S10 0.00098 -0.00026 0.00195
S11 -0.00006 0.00037 -0.00062
S12 0.00136 -0.00291 -0.00258
V1 -0.00035 0.00065 -0.00217
V2 0.00762 0.03551 0.04593
V3 -0.00039 -0.00011 -0.00271
V4 -0.00172 0.00064 0.00382
Se1 0.00407 0.00955 0.02122

S5 moved by -0.00268 -0.00416 -0.01416
Mg1 -0.00349 0.00079 -0.00849
Mg2 -0.00246 0.00077 -0.00103
Mg3 0.00096 -0.00037 0.00141
Mg4 0.00304 0.00275 -0.00432
Mg5 -0.00084 -0.00026 0.00102
S1 0.00421 -0.00301 -0.00602
S2 -0.00156 0.00326 0.00349
S3 -0.00288 -0.00118 -0.00596
S4 -0.00030 0.00312 -0.00642
S5 0.01967 0.04319 0.09538
S6 -0.00008 -0.00288 -0.00295
S7 -0.00349 -0.00146 0.00235
S8 -0.00309 -0.00327 -0.00324
S9 0.00127 -0.00156 -0.00339
S10 -0.00111 0.00275 -0.00064
S11 0.00038 0.00016 -0.00095
S12 -0.00073 0.00176 0.00410
V1 0.00004 -0.00150 0.00125
V2 -0.00838 -0.03726 -0.04575
V3 0.00034 0.00079 0.00360
V4 0.00247 -0.00064 -0.00196
Se1 -0.00396 -0.00594 -0.02149

S6 moved by 0.01500 -0.00001 -0.00001
Mg1 0.00049 -0.00057 0.00112
Mg2 -0.00130 0.00050 0.00178
Mg3 0.00072 -0.00079 -0.00093
Mg4 0.00512 0.00337 -0.00586
Mg5 -0.00040 -0.00100 -0.00093
S1 0.00381 0.01011 0.00277
S2 0.00130 -0.00018 -0.00300
S3 0.00039 0.00039 -0.00187
S4 0.00128 0.00075 0.00199
S5 -0.00093 -0.00222 -0.00162
S6 -0.10201 0.00178 0.01424
S7 0.00204 -0.00494 -0.00623
S8 0.00255 -0.00653 0.00203
S9 0.01281 0.00003 -0.00095
S10 0.02655 -0.00182 0.00453
S11 0.00199 -0.00067 -0.00447
S12 0.00153 0.00107 0.00327
V1 0.01188 0.01103 -0.01621
V2 0.00940 -0.00096 -0.00596
V3 0.02196 -0.01099 0.01396
V4 -0.00082 -0.00030 0.00074
Se1 0.00166 0.00194 0.00160

S6 moved by -0.01500 0.00001 0.00001
Mg1 -0.00060 -0.00073 0.00022
Mg2 -0.00046 -0.00136 -0.00119
Mg3 -0.00046 -0.00095 -0.00064
Mg4 -0.00644 -0.00286 0.00600
Mg5 0.00060 -0.00001 0.00051
S1 -0.00289 -0.00999 -0.00194
S2 0.00110 -0.00126 -0.00028
S3 -0.00056 -0.00175 0.00114
S4 -0.00120 -0.00104 -0.00420
S5 0.00040 -0.00080 -0.00343
S6 0.10348 -0.00080 -0.00979
S7 -0.00272 0.00738 0.00774
S8 -0.00325 0.00556 0.00060
S9 -0.01304 -0.00050 0.00048
S10 -0.02676 0.00432 -0.00320
S11 -0.00170 0.00117 0.00292
S12 -0.00108 -0.00166 -0.00174
V1 -0.01108 -0.01103 0.01406
V2 -0.00985 0.00159 0.00805
V3 -0.02325 0.01257 -0.01454
V4 0.00150 0.00033 0.00112
Se1 -0.00174 0.00183 -0.00188

S6 moved by 0.00717 0.01317 0.00012
Mg1 -0.00020 0.00101 -0.00100
Mg2 -0.00031 0.00274 -0.00010
Mg3 0.00076 -0.00888 -0.00506
Mg4 0.00153 0.00146 -0.00250
Mg5 -0.00061 -0.00215 0.00025
S1 0.01065 0.01926 0.00026
S2 -0.00034 -0.00050 -0.00464
S3 0.00023 0.00280 -0.00662
S4 0.00537 -0.00120 0.00654
S5 -0.00027 0.00187 0.00051
S6 -0.04779 -0.09557 0.00981
S7 0.00048 -0.00467 -0.00274
S8 -0.00621 0.00702 -0.00097
S9 0.00739 -0.00134 -0.00417
S10 0.01524 -0.00319 0.00462
S11 -0.00345 -0.00168 0.00297
S12 0.00312 0.00029 0.00299
V1 0.01690 0.02060 -0.01922
V2 0.00087 0.04132 0.01824
V3 -0.00253 0.01684 -0.00353
V4 -0.00117 -0.00008 0.00293
Se1 0.00034 0.00404 0.00143

S6 moved by -0.00717 -0.01317 -0.00012
Mg1 0.00008 -0.00232 0.00226
Mg2 -0.00144 -0.00359 0.00062
Mg3 -0.00051 0.00700 0.00343
Mg4 -0.00288 -0.00083 0.00272
Mg5 0.00082 0.00113 -0.00063
S1 -0.00981 -0.01924 0.00055
S2 0.00278 -0.00104 0.00145
S3 -0.00038 -0.00418 0.00579
S4 -0.00534 0.00098 -0.00887
S5 -0.00026 -0.00484 -0.00544
S6 0.04809 0.09561 -0.00837
S7 -0.00113 0.00701 0.00406
S8 0.00544 -0.00800 0.00357
S9 -0.00753 0.00069 0.00368
S10 -0.01550 0.00574 -0.00329
S11 0.00370 0.00222 -0.00445
S12 -0.00260 -0.00089 -0.00147
V1 -0.01579 -0.02064 0.01719
V2 -0.00160 -0.03829 -0.01454
V3 0.00249 -0.01635 0.00454
V4 0.00184 0.00010 -0.00104
Se1 -0.00047 -0.00026 -0.00175

S6 moved by 0.00268 0.00416 0.01416
Mg1 0.00029 -0.00004 -0.00541
Mg2 -0.00165 0.00050 -0.00729
Mg3 0.00030 -0.00518 0.00054
Mg4 -0.00229 -0.00167 0.00572
Mg5 -0.00017 -0.00136 0.00386
S1 0.00602 0.00596 -0.00645
S2 0.00160 -0.00314 -0.00102
S3 0.00037 -0.00655 0.00556
S4 0.00719 -0.00025 0.00892
S5 0.00174 0.00225 0.00133
S6 -0.00574 -0.02589 -0.09855
S7 -0.00812 0.00443 0.00867
S8 -0.00412 0.00391 -0.00458
S9 0.00255 -0.00472 0.00090
S10 0.00211 0.00206 -0.00515
S11 -0.00610 -0.00006 0.00755
S12 0.00471 0.00125 0.00549
V1 -0.00666 -0.00262 0.01685
V2 -0.00534 0.03162 0.02328
V3 0.01212 -0.00322 0.02726
V4 -0.00014 0.00021 0.00799
Se1 0.00135 0.00249 0.00453

S6 moved by -0.00268 -0.00416 -0.01416
Mg1 -0.00038 -0.00129 0.00666
Mg2 -0.00013 -0.00140 0.00781
Mg3 -0.00003 0.00312 -0.00232
Mg4 0.00138 0.00252 -0.00603
Mg5 0.00035 0.00035 -0.00426
S1 -0.00512 -0.00579 0.00723
S2 0.00081 0.00164 -0.00219
S3 -0.00050 0.00528 -0.00633
S4 -0.00727 -0.00004 -0.01131
S5 -0.00217 -0.00516 -0.00627
S6 0.00784 0.02531 0.10057
S7 0.00722 -0.00206 -0.00717
S8 0.00336 -0.00486 0.00715
S9 -0.00286 0.00427 -0.00131
S10 -0.00221 0.00034 0.00653
S11 0.00656 0.00058 -0.00922
S12 -0.00415 -0.00188 -0.00380
V1 0.00652 0.00189 -0.01779
V2 0.00446 -0.02848 -0.02006
V3 -0.01314 0.00454 -0.02714
V4 0.00092 -0.00019 -0.00598
Se1 -0.00143 0.00131 -0.00477

S7 moved by 0.01500 -0.00001 -0.00001
Mg1 -0.00138 -0.00089 0.00047
Mg2 0.00043 -0.00125 -0.00002
Mg3 -0.00032 -0.00017 -0.00002
Mg4 0.00059 0.00039 0.00052
Mg5 0.00051 -0.00164 -0.00223
S1 0.00544 -0.00122 0.00087
S2 0.00418 -0.01365 -0.00247
S3 0.00004 -0.00057 0.00045
S4 0.00042 0.00054 0.00241
S5 0.00207 0.00875 -0.00262
S6 0.00292 0.00083 -0.00741
S7 -0.08938 0.01100 -0.00892
S8 -0.00334 0.00109 0.00214
S9 -0.00046 -0.00061 -0.00054
S10 0.00141 0.00444 0.00979
S11 0.00240 -0.00037 -0.00314
S12 0.02198 0.00587 -0.00199
V1 -0.00395 0.00004 -0.00032
V2 0.02540 0.00707 -0.00972
V3 0.00386 -0.00014 -0.00013
V4 0.02737 -0.01931 0.02315
Se1 -0.00020 -0.00021 -0.00028

S7 moved by -0.01500 0.00001 0.00001
Mg1 0.00123 -0.00042 0.00080
Mg2 -0.00218 0.00035 0.00045
Mg3 0.00061 -0.00157 -0.00149
Mg4 -0.00137 0.00069 -0.00090
Mg5 -0.00029 0.00059 0.00183
S1 -0.00465 0.00132 -0.00007
S2 -0.00179 0.01210 -0.00081
S3 -0.00018 -0.00077 -0.00119
S4 -0.00037 -0.00084 -0.00462
S5 -0.00266 -0.01166 -0.00231
S6 -0.00205 0.00126 0.00944
S7 0.08918 -0.01105 0.01325
S8 0.00248 -0.00209 0.00038
S9 0.00013 0.00006 0.00010
S10 -0.00154 -0.00198 -0.00835
S11 -0.00205 0.00088 0.00158
S12 -0.02142 -0.00638 0.00345
V1 0.00356 -0.00089 -0.00063
V2 -0.02488 -0.00529 0.01108
V3 -0.00378 0.00081 0.00103
V4 -0.02805 0.02081 -0.02297
Se1 0.00007 0.00407 -0.00005

S7 moved by 0.00717 0.01317 0.00012
Mg1 -0.00088 -0.00116 -0.00059
Mg2 -0.00018 0.01801 0.02091
Mg3 0.00018 -0.00105 0.00039
Mg4 -0.00058 0.02545 0.01672
Mg5 0.00044 -0.00214 -0.00035
S1 0.00188 0.00023 -0.00329
S2 -0.00813 0.00709 -0.00561
S3 0.00055 -0.00141 -0.00016
S4 0.00049 -0.00040 0.00084
S5 0.01143 0.01746 -0.00618
S6 -0.00384 -0.00195 0.00209
S7 -0.03437 -0.10741 -0.01904
S8 -0.00132 0.00264 -0.00458
S9 -0.00111 -0.00113 -0.00007
S10 0.00586 0.00038 0.01161
S11 0.00092 -0.00024 -0.00080
S12 0.01050 0.00121 0.00104
V1 -0.00203 0.00282 -0.00081
V2 0.02473 0.02424 -0.01163
V3 0.00210 0.00156 0.00047
V4 -0.00603 0.01756 -0.00119
Se1 -0.00061 -0.00177 0.00022

S7 moved by -0.00717 -0.01317 -0.00012
Mg1 0.00077 -0.00011 0.00187
Mg2 -0.00170 -0.01822 -0.01935
Mg3 0.00008 -0.00072 -0.00195
Mg4 0.00008 -0.02621 -0.01830
Mg5 -0.00025 0.00115 -0.00006
S1 -0.00088 -0.00011 0.00408
S2 0.01045 -0.00851 0.00240
S3 -0.00068 0.00007 -0.00059
S4 -0.00042 0.00008 -0.00307
S5 -0.01184 -0.02017 0.00116
S6 0.00472 0.00414 0.00018
S7 0.03176 0.11020 0.02181
S8 0.00052 -0.00367 0.00704
S9 0.00082 0.00061 -0.00035
S10 -0.00602 0.00204 -0.01042
S11 -0.00057 0.00074 -0.00082
S12 -0.01004 -0.00197 0.00053
V1 0.00172 -0.00367 -0.00013
V2 -0.02387 -0.02261 0.01275
V3 -0.00215 -0.00089 0.00040
V4 0.00692 -0.01772 0.00336
Se1 0.00059 0.00553 -0.00054

S7 moved by 0.00268 0.00416 0.01416
Mg1 -0.00037 -0.00125 0.00035
Mg2 -0.00055 0.02127 0.02688
Mg3 -0.00058 0.00042 -0.00277
Mg4 -0.00082 0.02962 0.02239
Mg5 0.00056 -0.00065 -0.00344
S1 0.00177 -0.00354 0.00042
S2 -0.00494 0.00445 -0.00668
S3 0.00059 -0.00140 0.00108
S4 0.00339 0.00097 0.00580
S5 0.00686 0.00840 -0.00704
S6 -0.00733 0.00002 0.01037
S7 -0.02337 -0.04855 -0.13513
S8 -0.00080 -0.00312 0.00543
S9 -0.00090 -0.00039 0.00103
S10 0.00908 0.00121 0.01447
S11 -0.00254 0.00121 0.00652
S12 0.00364 0.00242 -0.00375
V1 -0.00175 0.00271 -0.00290
V2 -0.00924 -0.00230 0.02809
V3 0.00154 -0.00022 -0.00218
V4 0.02601 -0.01001 0.04127
Se1 -0.00024 -0.00128 -0.00019

S7 moved by -0.00268 -0.00416 -0.01416
Mg1 0.00028 -0.00007 0.00097
Mg2 -0.00130 -0.02015 -0.02436
Mg3 0.00084 -0.00218 0.00118
Mg4 0.00017 -0.03051 -0.02347
Mg5 -0.00037 -0.00034 0.00301
S1 -0.00089 0.00368 0.00037
S2 0.00732 -0.00581 0.00341
S3 -0.00074 0.00005 -0.00182
S4 -0.00322 -0.00123 -0.00788
S5 -0.00733 -0.01127 0.00195
S6 0.00838 0.00225 -0.00812
S7 0.02344 0.04958 0.13608
S8 0.00007 0.00219 -0.00285
S9 0.00063 -0.00014 -0.00143
S10 -0.00945 0.00120 -0.01339
S11 0.00280 -0.00068 -0.00800
S12 -0.00318 -0.00308 0.00522
V1 0.00146 -0.00360 0.00194
V2 0.00894 0.00336 -0.02585
V3 -0.00159 0.00089 0.00298
V4 -0.02638 0.01084 -0.03983
Se1 0.00012 0.00503 -0.00011

S8 moved by 0.01500 -0.00001 -0.00001
Mg1 0.00049 0.00097 0.00095
Mg2 -0.00016 -0.00136 -0.00070
Mg3 0.00425 -0.00182 0.00425
Mg4 -0.00095 0.00031 -0.00004
Mg5 0.00663 0.00278 -0.00743
S1 0.02865 0.00053 0.00000
S2 0.00182 -0.00233 -0.00436
S3 0.00397 -0.00800 -0.00888
S4 -0.00139 -0.00025 -0.00120
S5 0.00080 -0.00045 -0.00021
S6 0.00335 -0.00709 -0.00099
S7 -0.00338 0.00177 0.00061
S8 -0.12381 0.00168 0.00381
S9 0.00281 0.00677 0.00695
S10 0.00293 0.00960 0.00255
S11 -0.00141 0.00007 -0.00008
S12 0.01004 -0.00167 0.00263
V1 -0.00322 -0.00085 -0.00055
V2 0.02929 -0.02025 0.01656
V3 0.01637 -0.00122 0.00094
V4 0.02230 0.01864 -0.01516
Se1 0.00064 0.00221 0.00034

S8 moved by -0.01500 0.00001 0.00001
Mg1 -0.00060 -0.00225 0.00028
Mg2 -0.00160 0.00054 0.00120
Mg3 -0.00451 0.00038 -0.00635
Mg4 0.00017 0.00058 -0.00033
Mg5 -0.00583 -0.00331 0.00647
S1 -0.02777 -0.00047 0.00086
S2 0.00059 0.00097 0.00115
S3 -0.00412 0.00660 0.00800
S4 0.00148 0.00001 -0.00098
S5 -0.00131 -0.00255 -0.00479
S6 -0.00242 0.00933 0.00325
S7 0.00251 0.00067 0.00074
S8 0.12296 -0.00101 -0.00300
S9 -0.00308 -0.00735 -0.00747
S10 -0.00304 -0.00727 -0.00129
S11 0.00171 0.00032 -0.00134
S12 -0.00966 0.00088 -0.00091
V1 0.00294 0.00001 -0.00035
V2 -0.02834 0.02003 -0.01306
V3 -0.01647 0.00189 0.00002
V4 -0.02283 -0.01960 0.01854
Se1 -0.00078 0.00163 -0.00064

S8 moved by 0.00717 0.01317 0.00012
Mg1 0.00212 0.00062 0.00274
Mg2 -0.00243 -0.00088 0.00116
Mg3 0.00469 -0.00256 0.00220
Mg4 -0.00050 -0.00056 -0.00116
Mg5 0.00287 0.00003 -0.00544
S1 0.01279 -0.00281 0.00262
S2 0.00168 -0.00147 -0.00175
S3 0.00114 -0.00639 -0.00435
S4 -0.00072 0.00232 0.00128
S5 -0.00002 0.00010 0.00094
S6 -0.00341 0.00763 0.00216
S7 -0.00030 0.00380 -0.00272
S8 -0.05760 -0.08989 0.02456
S9 0.00223 0.00123 0.00340
S10 0.00649 0.01791 0.00501
S11 -0.00062 0.00570 -0.00729
S12 0.00566 0.00195 -0.00372
V1 -0.00202 -0.00047 -0.00205
V2 -0.00313 0.00796 -0.00851
V3 0.00676 0.03293 0.01267
V4 0.02357 0.02271 -0.02388
Se1 0.00075 0.00015 0.00212

S8 moved by -0.00717 -0.01317 -0.00012
Mg1 -0.00225 -0.00195 -0.00145
Mg2 0.00067 0.00000 -0.00061
Mg3 -0.00435 0.00078 -0.00369
Mg4 -0.00030 0.00147 0.00077
Mg5 -0.00206 -0.00075 0.00443
S1 -0.01178 0.00290 -0.00180
S2 0.00076 0.00003 -0.00156
S3 -0.00134 0.00509 0.00370
S4 0.00083 -0.00263 -0.00352
S5 -0.00050 -0.00311 -0.00593
S6 0.00434 -0.00532 0.00010
S7 -0.00042 -0.00139 0.00418
S8 0.05802 0.09077 -0.02177
S9 -0.00252 -0.00176 -0.00382
S10 -0.00663 -0.01548 -0.00367
S11 0.00088 -0.00514 0.00570
S12 -0.00537 -0.00266 0.00530
V1 0.00172 -0.00040 0.00108
V2 0.00235 -0.00677 0.01063
V3 -0.00673 -0.03389 -0.01303
V4 -0.02444 -0.02347 0.02732
Se1 -0.00087 0.00370 -0.00237

S8 moved by 0.00268 0.00416 0.01416
Mg1 -0.00141 -0.00158 -0.00545
Mg2 0.00051 -0.00243 -0.00647
Mg3 0.00267 -0.00306 0.00655
Mg4 -0.00056 0.00072 0.00381
Mg5 -0.00145 -0.00409 0.00472
S1 0.00549 0.00357 -0.00769
S2 -0.00100 -0.00315 0.00265
S3 -0.00543 0.00385 0.00627
S4 -0.00065 0.00440 0.00177
S5 0.00312 -0.00076 0.00247
S6 -0.00001 0.00022 -0.00374
S7 0.00048 -0.00475 0.00557
S8 -0.01912 -0.00372 -0.10060
S9 0.00546 0.00642 0.00807
S10 0.00111 0.00574 -0.00163
S11 0.00020 -0.00439 0.00567
S12 0.00362 0.00173 0.00348
V1 -0.00146 0.00043 0.00444
V2 0.01172 -0.01316 0.02172
V3 0.00313 0.01888 0.02518
V4 -0.00693 -0.00975 0.01931
Se1 0.00052 0.00489 0.00390

S8 moved by -0.00268 -0.00416 -0.01416
Mg1 0.00129 0.00022 0.00674
Mg2 -0.00228 0.00150 0.00699
Mg3 -0.00286 0.00162 -0.00843
Mg4 -0.00022 0.00022 -0.00415
Mg5 0.00174 0.00311 -0.00514
S1 -0.00465 -0.00341 0.00841
S2 0.00332 0.00156 -0.00582
S3 0.00535 -0.00524 -0.00701
S4 0.00073 -0.00473 -0.00393
S5 -0.00353 -0.00223 -0.00732
S6 0.00091 0.00208 0.00599
S7 -0.00102 0.00707 -0.00411
S8 0.01796 0.00515 0.10423
S9 -0.00585 -0.00704 -0.00862
S10 -0.00126 -0.00313 0.00314
S11 0.00012 0.00498 -0.00723
S12 -0.00306 -0.00218 -0.00196
V1 0.00111 -0.00130 -0.00549
V2 -0.01160 0.01335 -0.01889
V3 -0.00307 -0.02011 -0.02571
V4 0.00747 0.00956 -0.01761
Se1 -0.00062 -0.00105 -0.00410

S9 moved by 0.01500 -0.00001 -0.00001
Mg1 -0.00151 -0.00085 0.00032
Mg2 0.00105 -0.00024 0.00021
Mg3 -0.00015 -0.00121 -0.00119
Mg4 -0.00129 0.00043 0.00130
Mg5 0.00023 -0.00035 0.00005
S1 0.00272 -0.00221 -0.00456
S2 0.00219 -0.00091 0.00047
S3 0.02387 -0.00066 -0.00049
S4 0.00417 -0.00888 -0.00023
S5 0.00088 -0.00090 -0.00446
S6 0.01341 0.00257 0.00116
S7 -0.00069 0.00028 0.00022
S8 0.00255 0.00057 0.00640
S9 -0.11190 0.00151 -0.00215
S10 -0.00041 0.00170 0.00026
S11 0.00404 0.00927 -0.00142
S12 0.00074 -0.00040 0.00105
V1 0.02891 0.01525 -0.02301
V2 -0.00225 0.00055 -0.00069
V3 0.03177 -0.01710 0.02616
V4 0.00146 -0.00055 0.00088
Se1 0.00021 0.00212 -0.00028

S9 moved by -0.01500 0.00001 0.00001
Mg1 0.00140 -0.00044 0.00096
Mg2 -0.00283 -0.00052 0.00040
Mg3 0.00043 -0.00077 -0.00044
Mg4 0.00050 0.00050 -0.00171
Mg5 -0.00005 -0.00065 -0.00044
S1 -0.00179 0.00232 0.00538
S2 0.00020 -0.00058 -0.00374
S3 -0.02407 -0.00072 -0.00021
S4 -0.00410 0.00857 -0.00200
S5 -0.00139 -0.00216 -0.00060
S6 -0.01246 -0.00034 0.00116
S7 -0.00004 0.00217 0.00118
S8 -0.00333 -0.00151 -0.00383
S9 0.11159 0.00062 -0.00204
S10 0.00026 0.00074 0.00110
S11 -0.00370 -0.00876 -0.00016
S12 -0.00028 -0.00024 0.00044
V1 -0.03091 -0.01734 0.02392
V2 0.00169 0.00032 0.00298
V3 -0.03002 0.01654 -0.02345
V4 -0.00075 0.00061 0.00105
Se1 -0.00035 0.00166 0.00005

S9 moved by 0.00717 0.01317 0.00012
Mg1 -0.00073 -0.00065 -0.00015
Mg2 -0.00001 0.01509 0.01078
Mg3 -0.00050 0.02739 0.01738
Mg4 -0.00099 -0.00115 0.00029
Mg5 0.00016 -0.00158 0.00111
S1 -0.00348 -0.00055 0.00414
S2 0.00313 -0.00092 0.00103
S3 0.01131 -0.00252 0.00124
S4 -0.00895 0.00895 -0.00381
S5 -0.00105 -0.00140 -0.00188
S6 0.00682 0.00067 -0.00274
S7 -0.00085 0.00004 0.00064
S8 0.00735 -0.00197 0.00949
S9 -0.05210 -0.11584 0.00013
S10 -0.00110 0.00434 -0.00637
S11 0.01312 0.01821 -0.00440
S12 0.00061 -0.00142 0.00181
V1 0.02981 0.02956 -0.02373
V2 -0.00185 0.00460 -0.00091
V3 -0.00178 0.01426 -0.00005
V4 0.00097 0.00171 0.00016
Se1 0.00010 0.00316 -0.00417

S9 moved by -0.00717 -0.01317 -0.00012
Mg1 0.00064 -0.00067 0.00145
Mg2 -0.00167 -0.01692 -0.01111
Mg3 0.00056 -0.02724 -0.01769
Mg4 0.00021 0.00210 -0.00068
Mg5 0.00001 0.00055 -0.00152
S1 0.00443 0.00066 -0.00340
S2 -0.00073 -0.00058 -0.00427
S3 -0.01147 0.00115 -0.00195
S4 0.00907 -0.00920 0.00158
S5 0.00049 -0.00162 -0.00311
S6 -0.00600 0.00156 0.00502
S7 0.00012 0.00237 0.00078
S8 -0.00800 0.00095 -0.00677
S9 0.05408 0.11474 -0.00237
S10 0.00101 -0.00188 0.00784
S11 -0.01300 -0.01785 0.00291
S12 -0.00016 0.00081 -0.00030
V1 -0.03181 -0.03101 0.02413
V2 0.00126 -0.00375 0.00315
V3 0.00148 -0.01312 0.00070
V4 -0.00028 -0.00167 0.00175
Se1 -0.00024 0.00061 0.00387

S9 moved by 0.00268 0.00416 0.01416
Mg1 -0.00038 -0.00029 -0.00067
Mg2 -0.00063 0.01256 0.00786
Mg3 -0.00069 0.02837 0.02029
Mg4 -0.00106 0.00046 -0.00252
Mg5 0.00033 -0.00185 0.00312
S1 -0.00609 0.00147 0.00841
S2 0.00311 -0.00251 0.00360
S3 0.00443 0.00003 -0.00243
S4 -0.00629 0.00515 -0.00597
S5 -0.00139 -0.00335 0.00153
S6 0.00219 -0.00283 0.00235
S7 -0.00096 0.00109 0.00187
S8 0.00905 -0.00084 0.01101
S9 -0.02064 -0.03364 -0.12146
S10 0.00084 -0.00468 0.00638
S11 0.00798 0.00907 -0.00578
S12 0.00067 -0.00080 0.00210
V1 -0.01839 -0.00475 0.02780
V2 -0.00202 0.00308 -0.00275
V3 0.02885 -0.00930 0.03708
V4 0.00087 0.00056 -0.00124
Se1 0.00022 0.00298 0.00940

S9 moved by -0.00268 -0.00416 -0.01416
Mg1 0.00030 -0.00099 0.00193
Mg2 -0.00109 -0.01481 -0.00812
Mg3 0.00087 -0.02843 -0.02130
Mg4 0.00026 0.00044 0.00212
Mg5 -0.00015 0.00087 -0.00349
S1 0.00693 -0.00134 -0.00755
S2 -0.00081 0.00113 -0.00697
S3 -0.00456 -0.00133 0.00172
S4 0.00640 -0.00551 0.00381
S5 0.00093 0.00033 -0.00663
S6 -0.00124 0.00508 0.00004
S7 0.00009 0.00130 -0.00044
S8 -0.00956 -0.00013 -0.00833
S9 0.01941 0.03408 0.12109
S10 -0.00095 0.00689 -0.00503
S11 -0.00771 -0.00867 0.00432
S12 -0.00028 0.00003 -0.00055
V1 0.01779 0.00359 -0.02910
V2 0.00145 -0.00214 0.00487
V3 -0.02766 0.00918 -0.03584
V4 -0.00005 -0.00036 0.00330
Se1 -0.00035 0.00081 -0.00986

S10 moved by 0.01500 -0.00001 -0.00001
Mg1 -0.00147 -0.00054 0.00008
Mg2 0.00053 -0.00127 -0.00133
Mg3 -0.00094 -0.00040 0.00009
Mg4 0.00430 -0.00236 0.00446
Mg5 0.00128 -0.00054 0.00049
S1 0.00409 -0.01019 -0.00179
S2 0.00007 -0.00037 -0.00235
S3 0.01215 -0.00118 0.00075
S4 0.00217 -0.00107 -0.00458
S5 0.00013 -0.00210 -0.00132
S6 0.02715 0.00416 -0.00253
S7 0.00102 0.00711 0.00854
S8 0.00260 0.00533 0.00021
S9 -0.00047 -0.00130 0.00111
S10 -0.10292 -0.00171 -0.00594
S11 0.00216 0.00131 0.00348
S12 0.00063 -0.00301 -0.00052
V1 0.01061 -0.00896 0.01476
V2 -0.00063 0.00102 0.00133
V3 0.02644 0.01239 -0.01773
V4 0.00950 0.00103 0.00397
Se1 0.00162 0.00266 -0.00117

S10 moved by -0.01500 0.00001 0.00001
Mg1 0.00139 -0.00072 0.00125
Mg2 -0.00233 0.00045 0.00192
Mg3 0.00121 -0.00137 -0.00168
Mg4 -0.00457 0.00289 -0.00436
Mg5 -0.00109 -0.00037 -0.00086
S1 -0.00313 0.01030 0.00265
S2 0.00234 -0.00102 -0.00087
S3 -0.01233 -0.00008 -0.00153
S4 -0.00208 0.00078 0.00235
S5 -0.00063 -0.00089 -0.00375
S6 -0.02614 -0.00186 0.00478
S7 -0.00190 -0.00467 -0.00706
S8 -0.00336 -0.00635 0.00234
S9 0.00021 0.00075 -0.00150
S10 0.10211 0.00253 0.00947
S11 -0.00182 -0.00082 -0.00502
S12 -0.00025 0.00224 0.00208
V1 -0.01205 0.00894 -0.01691
V2 0.00010 -0.00014 0.00082
V3 -0.02514 -0.01070 0.01710
V4 -0.00874 -0.00101 -0.00212
Se1 -0.00180 0.00113 0.00091

S10 moved by 0.00717 0.01317 0.00012
Mg1 -0.00041 0.00188 -0.00005
Mg2 -0.00095 -0.00053 -0.00164
Mg3 -0.00005 -0.00230 0.00035
Mg4 0.00287 -0.00039 0.00245
Mg5 0.00032 -0.00170 0.00201
S1 -0.00743 0.00972 -0.00261
S2 0.00081 0.00039 -0.00048
S3 0.00453 -0.00158 -0.00375
S4 -0.00440 -0.00199 0.00416
S5 0.00113 -0.00132 -0.00368
S6 0.01060 -0.00037 0.00161
S7 0.00334 0.00158 0.00469
S8 0.00852 0.01508 -0.00016
S9 0.00013 0.00218 -0.00579
S10 -0.05187 -0.08959 0.00274
S11 0.00577 -0.00110 0.00671
S12 0.00101 0.00208 0.00151
V1 -0.00493 0.01060 -0.00348
V2 -0.00075 -0.00007 0.00231
V3 0.02634 0.02875 -0.02157
V4 0.00447 0.02517 0.01557
Se1 0.00096 0.00349 -0.00090

S10 moved by -0.00717 -0.01317 -0.00012
Mg1 0.00032 -0.00322 0.00135
Mg2 -0.00083 -0.00039 0.00217
Mg3 0.00031 0.00052 -0.00190
Mg4 -0.00372 0.00139 -0.00289
Mg5 -0.00005 0.00006 -0.00295
S1 0.00833 -0.00958 0.00332
S2 0.00156 -0.00188 -0.00273
S3 -0.00459 0.00023 0.00300
S4 0.00443 0.00172 -0.00626
S5 -0.00166 -0.00166 -0.00132
S6 -0.00966 0.00265 0.00070
S7 -0.00399 0.00069 -0.00322
S8 -0.00923 -0.01589 0.00279
S9 -0.00041 -0.00268 0.00534
S10 0.05007 0.09040 -0.00061
S11 -0.00549 0.00165 -0.00830
S12 -0.00054 -0.00270 -0.00002
V1 0.00478 -0.01161 0.00268
V2 0.00019 0.00091 -0.00014
V3 -0.02486 -0.02730 0.02094
V4 -0.00385 -0.02356 -0.01258
Se1 -0.00110 0.00023 0.00064

S10 moved by 0.00268 0.00416 0.01416
Mg1 -0.00064 0.00011 -0.00541
Mg2 0.00003 -0.00158 -0.00686
Mg3 -0.00032 -0.00187 0.00378
Mg4 0.00227 -0.00136 0.00576
Mg5 0.00076 0.00344 0.00886
S1 -0.00478 0.00196 -0.00747
S2 0.00065 0.00057 0.00118
S3 0.00176 -0.00548 0.00122
S4 -0.00696 -0.00043 0.00893
S5 -0.00092 -0.00321 -0.00084
S6 0.00809 0.00311 -0.00592
S7 0.00957 0.00854 0.01257
S8 0.00435 0.00831 -0.00301
S9 -0.00043 -0.00686 0.00609
S10 -0.02626 -0.02125 -0.10679
S11 0.00739 0.00021 0.00896
S12 -0.00048 0.00557 0.00375
V1 0.01035 -0.00555 0.02334
V2 -0.00020 0.00055 0.00661
V3 -0.00594 -0.00105 0.02315
V4 0.00292 0.01590 0.02045
Se1 -0.00119 0.00033 0.00163

S10 moved by -0.00268 -0.00416 -0.01416
Mg1 0.00053 -0.00152 0.00669
Mg2 -0.00179 0.00059 0.00731
Mg3 0.00056 0.00008 -0.00534
Mg4 -0.00266 0.00206 -0.00580
Mg5 -0.00053 -0.00549 -0.00993
S1 0.00561 -0.00170 0.00803
S2 0.00169 -0.00211 -0.00444
S3 -0.00203 0.00422 -0.00186
S4 0.00718 0.00016 -0.01115
S5 0.00041 0.00023 -0.00417
S6 -0.00715 -0.00085 0.00825
S7 -0.00991 -0.00611 -0.01075
S8 -0.00512 -0.00909 0.00561
S9 0.00018 0.00652 -0.00649
S10 0.02625 0.02234 0.10821
S11 -0.00728 0.00028 -0.01064
S12 0.00093 -0.00606 -0.00215
V1 -0.01154 0.00519 -0.02490
V2 -0.00035 0.00026 -0.00439
V3 0.00623 0.00186 -0.02254
V4 -0.00226 -0.01430 -0.01765
Se1 0.00106 0.00341 -0.00189

S11 moved by 0.01500 -0.00001 -0.00001
Mg1 0.01799 -0.01285 0.01414
Mg2 0.01955 0.00985 -0.01738
Mg3 0.02366 0.01440 -0.01680
Mg4 -0.00113 0.00104 -0.00003
Mg5 0.02126 -0.01303 0.01620
S1 -0.00057 -0.00001 0.00050
S2 0.00017 0.00014 -0.00191
S3 0.00332 -0.01198 -0.00384
S4 0.03770 0.00022 -0.00091
S5 -0.00042 -0.00167 -0.00267
S6 0.00232 -0.00386 -0.00439
S7 0.00182 0.00085 -0.00247
S8 -0.00193 -0.00047 0.00157
S9 0.00373 0.01251 0.00364
S10 0.00192 0.00648 0.00653
S11 -0.14653 -0.00231 0.00199
S12 0.00167 -0.00010 0.00400
V1 0.01599 -0.00061 -0.00103
V2 -0.00083 0.00187 0.00208
V3 -0.00181 0.00054 0.00065
V4 0.00217 -0.00199 0.00020
Se1 -0.00002 0.00096 -0.00006

S11 moved by -0.01500 0.00001 0.00001
Mg1 -0.01911 0.01242 -0.01378
Mg2 -0.02023 -0.01000 0.01682
Mg3 -0.02457 -0.01726 0.01623
Mg4 0.00033 -0.00013 -0.00035
Mg5 -0.01996 0.01116 -0.01559
S1 0.00154 0.00008 0.00032
S2 0.00224 -0.00159 -0.00125
S3 -0.00343 0.01068 0.00310
S4 -0.03765 -0.00050 -0.00130
S5 -0.00010 -0.00133 -0.00237
S6 -0.00138 0.00618 0.00676
S7 -0.00266 0.00155 0.00385
S8 0.00119 -0.00046 0.00088
S9 -0.00403 -0.01295 -0.00405
S10 -0.00206 -0.00406 -0.00516
S11 0.14686 0.00326 -0.00343
S12 -0.00128 -0.00066 -0.00252
V1 -0.01625 -0.00047 -0.00009
V2 0.00030 -0.00099 0.00011
V3 0.00176 0.00008 0.00021
V4 -0.00139 0.00212 0.00182
Se1 -0.00011 0.00284 -0.00023

S11 moved by 0.00717 0.01317 0.00012
Mg1 -0.00216 0.00333 -0.00234
Mg2 0.01836 0.01170 -0.01777
Mg3 0.02243 0.01428 -0.01633
Mg4 -0.00018 -0.00012 -0.00071
Mg5 0.00209 -0.00148 0.00066
S1 -0.00014 0.00271 0.00283
S2 0.00078 0.00223 -0.00515
S3 -0.00552 0.00660 0.00003
S4 0.01767 -0.00330 0.00041
S5 -0.00058 -0.00177 -0.00238
S6 0.00052 -0.00275 -0.00117
S7 0.00009 0.00083 0.00033
S8 -0.00120 0.00494 -0.00440
S9 0.00967 0.01959 0.00438
S10 0.00185 0.00186 0.00386
S11 -0.07210 -0.09878 0.01709
S12 0.00107 0.00000 0.00193
V1 0.00818 0.03777 0.01731
V2 0.00209 0.00119 0.00180
V3 -0.00089 0.00122 -0.00012
V4 -0.00171 -0.00062 0.00103
Se1 -0.00032 0.00057 -0.00130

S11 moved by -0.00717 -0.01317 -0.00012
Mg1 0.00219 -0.00477 0.00374
Mg2 -0.01906 -0.01216 0.01730
Mg3 -0.02385 -0.01701 0.01606
Mg4 -0.00061 0.00101 0.00031
Mg5 -0.00212 0.00060 -0.00117
S1 0.00106 -0.00259 -0.00198
S2 0.00163 -0.00363 0.00189
S3 0.00539 -0.00798 -0.00079
S4 -0.01762 0.00301 -0.00265
S5 0.00005 -0.00124 -0.00264
S6 0.00041 0.00497 0.00341
S7 -0.00093 0.00158 0.00114
S8 0.00050 -0.00601 0.00701
S9 -0.00989 -0.01993 -0.00471
S10 -0.00199 0.00048 -0.00257
S11 0.07310 0.09803 -0.02045
S12 -0.00065 -0.00072 -0.00040
V1 -0.00848 -0.03688 -0.01692
V2 -0.00265 -0.00026 0.00042
V3 0.00084 -0.00051 0.00103
V4 0.00249 0.00080 0.00096
Se1 0.00018 0.00321 0.00100

S11 moved by 0.00268 0.00416 0.01416
Mg1 0.00878 -0.00683 0.00947
Mg2 -0.00616 -0.00314 0.00648
Mg3 -0.00684 -0.00671 0.00632
Mg4 -0.00142 0.00094 -0.00342
Mg5 0.01582 -0.01109 0.01428
S1 0.00026 0.00354 0.00281
S2 0.00168 -0.00424 0.00282
S3 -0.00140 -0.00198 -0.00394
S4 0.00661 0.00037 -0.00584
S5 -0.00079 -0.00110 -0.00238
S6 -0.00296 0.00562 0.00760
S7 -0.00234 0.00223 0.00777
S8 -0.00009 -0.00615 0.00798
S9 0.00245 0.00277 -0.00254
S10 0.00464 0.00744 0.00924
S11 -0.02454 -0.01250 -0.09617
S12 0.00425 -0.00076 0.00735
V1 0.00326 0.03058 0.03529
V2 -0.00336 0.00063 -0.00172
V3 -0.00051 0.00048 0.00245
V4 0.00225 -0.00139 -0.00398
Se1 0.00041 0.00132 0.00012

S11 moved by -0.00268 -0.00416 -0.01416
Mg1 -0.00934 0.00597 -0.00840
Mg2 0.00452 0.00243 -0.00594
Mg3 0.00716 0.00499 -0.00800
Mg4 0.00064 -0.00003 0.00305
Mg5 -0.01503 0.00960 -0.01442
S1 0.00067 -0.00338 -0.00202
S2 0.00073 0.00282 -0.00610
S3 0.00125 0.00060 0.00316
S4 -0.00651 -0.00068 0.00366
S5 0.00027 -0.00192 -0.00263
S6 0.00385 -0.00329 -0.00528
S7 0.00161 0.00018 -0.00644
S8 -0.00066 0.00512 -0.00542
S9 -0.00274 -0.00332 0.00212
S10 -0.00469 -0.00490 -0.00776
S11 0.02452 0.01047 0.09307
S12 -0.00391 0.00009 -0.00596
V1 -0.00356 -0.02916 -0.03468
V2 0.00280 0.00024 0.00397
V3 0.00047 0.00019 -0.00152
V4 -0.00148 0.00149 0.00596
Se1 -0.00055 0.00248 -0.00042

S12 moved by 0.01500 -0.00001 -0.00001
Mg1 0.00125 -0.00129 -0.00029
Mg2 -0.00300 -0.00178 -0.00061
Mg3 0.00001 -0.00136 -0.00192
Mg4 -0.00012 0.00099 0.00074
Mg5 -0.00074 -0.00137 0.00079
S1 -0.00386 0.00155 -0.00187
S2 0.00410 -0.00069 -0.00265
S3 -0.00044 -0.00143 -0.00064
S4 0.00234 0.00026 -0.00419
S5 0.00665 -0.00594 -0.00136
S6 0.00184 0.00369 0.00489
S7 0.02140 0.00098 0.00027
S8 0.00952 0.00046 0.00264
S9 0.00039 -0.00005 0.00022
S10 0.00041 0.00181 -0.00035
S11 0.00161 0.00040 0.00322
S12 -0.13739 0.00374 0.00197
V1 0.00099 -0.00034 -0.00079
V2 0.04575 -0.01292 0.03363
V3 -0.00073 0.00109 -0.00050
V4 0.04600 0.01079 -0.03276
Se1 0.00401 0.00141 -0.00043

S12 moved by -0.01500 0.00001 0.00001
Mg1 -0.00132 -0.00018 0.00152
Mg2 0.00121 0.00080 0.00117
Mg3 0.00025 -0.00044 0.00046
Mg4 -0.00065 0.00005 -0.00123
Mg5 0.00094 0.00033 -0.00110
S1 0.00474 -0.00135 0.00264
S2 -0.00144 -0.00061 -0.00053
S3 0.00028 0.00008 -0.00009
S4 -0.00222 -0.00053 0.00200
S5 -0.00747 0.00320 -0.00358
S6 -0.00090 -0.00143 -0.00265
S7 -0.02199 0.00130 0.00123
S8 -0.01024 -0.00127 -0.00020
S9 -0.00067 -0.00044 -0.00061
S10 -0.00055 0.00062 0.00167
S11 -0.00134 0.00013 -0.00476
S12 0.13760 -0.00636 0.00460
V1 -0.00130 -0.00052 -0.00016
V2 -0.04875 0.01447 -0.03400
V3 0.00071 -0.00045 0.00134
V4 -0.04277 -0.00996 0.03232
Se1 -0.00412 0.00255 -0.00005

S12 moved by 0.00717 0.01317 0.00012
Mg1 0.00044 0.01267 0.03105
Mg2 -0.00171 -0.00199 0.00044
Mg3 -0.00019 -0.00149 -0.00065
Mg4 0.00026 0.00175 -0.00079
Mg5 0.00039 -0.00263 0.00000
S1 -0.00326 0.00378 -0.00911
S2 0.03118 0.01240 -0.00745
S3 -0.00064 -0.00143 -0.00060
S4 0.00071 0.00056 -0.00275
S5 -0.02827 0.01814 -0.00463
S6 0.00244 0.00235 0.00429
S7 0.01539 -0.00041 0.00237
S8 0.00326 0.00263 0.00326
S9 0.00008 -0.00122 -0.00001
S10 -0.00213 0.00497 0.00503
S11 0.00109 0.00054 0.00064
S12 -0.06193 -0.06419 -0.00606
V1 -0.00058 0.00080 -0.00076
V2 0.00904 -0.00200 0.01089
V3 0.00077 0.00201 -0.00099
V4 0.03113 0.01050 -0.02492
Se1 0.00254 0.00227 0.00071

S12 moved by -0.00717 -0.01317 -0.00012
Mg1 -0.00076 -0.01369 -0.02891
Mg2 -0.00004 0.00113 -0.00003
Mg3 0.00041 -0.00028 -0.00087
Mg4 -0.00108 -0.00085 0.00054
Mg5 -0.00014 0.00161 -0.00035
S1 0.00409 -0.00361 0.00972
S2 -0.02914 -0.01371 0.00423
S3 0.00046 0.00011 -0.00012
S4 -0.00058 -0.00082 0.00053
S5 0.02879 -0.02158 -0.00039
S6 -0.00150 -0.00009 -0.00204
S7 -0.01601 0.00259 -0.00083
S8 -0.00407 -0.00365 -0.00054
S9 -0.00035 0.00070 -0.00041
S10 0.00196 -0.00252 -0.00362
S11 -0.00083 -0.00002 -0.00220
S12 0.06075 0.06325 0.00790
V1 0.00028 -0.00159 -0.00019
V2 -0.00966 0.00314 -0.00869
V3 -0.00078 -0.00138 0.00180
V4 -0.02921 -0.01053 0.02565
Se1 -0.00259 0.00179 -0.00116

S12 moved by 0.00268 0.00416 0.01416
Mg1 0.00066 0.02859 0.04955
Mg2 -0.00153 -0.00012 -0.00038
Mg3 -0.00006 0.00027 -0.00454
Mg4 -0.00031 0.00014 0.00213
Mg5 0.00010 0.00102 -0.00335
S1 0.00018 -0.00659 0.00982
S2 0.01301 0.00322 -0.00557
S3 -0.00034 0.00012 0.00042
S4 -0.00294 -0.00048 0.00538
S5 -0.01040 0.00291 -0.00562
S6 0.00343 0.00261 0.00605
S7 0.00245 0.00241 -0.00326
S8 0.00265 -0.00525 0.00601
S9 0.00022 0.00041 0.00085
S10 -0.00189 0.00385 0.00469
S11 0.00360 -0.00013 0.00605
S12 -0.02363 -0.02745 -0.14362
V1 0.00062 -0.00134 -0.00266
V2 0.03695 -0.00791 0.04510
V3 -0.00107 -0.00021 -0.00228
V4 -0.02307 -0.00435 0.03397
Se1 0.00138 0.00829 0.00130

S12 moved by -0.00268 -0.00416 -0.01416
Mg1 -0.00089 -0.02760 -0.04503
Mg2 -0.00025 -0.00076 0.00092
Mg3 0.00032 -0.00201 0.00295
Mg4 -0.00048 0.00082 -0.00251
Mg5 0.00007 -0.00197 0.00294
S1 0.00083 0.00683 -0.00907
S2 -0.01052 -0.00458 0.00243
S3 0.00021 -0.00144 -0.00115
S4 0.00300 0.00020 -0.00752
S5 0.00985 -0.00583 0.00077
S6 -0.00258 -0.00041 -0.00390
S7 -0.00350 -0.00009 0.00471
S8 -0.00354 0.00426 -0.00347
S9 -0.00051 -0.00092 -0.00125
S10 0.00183 -0.00150 -0.00345
S11 -0.00324 0.00065 -0.00747
S12 0.02551 0.02350 0.14346
V1 -0.00090 0.00044 0.00167
V2 -0.03944 0.00956 -0.04441
V3 0.00101 0.00084 0.00316
V4 0.02468 0.00467 -0.03202
Se1 -0.00145 -0.00465 -0.00173

V1 moved by 0.01500 -0.00001 -0.00001
Mg1 0.00161 0.00665 0.00772
Mg2 -0.00172 -0.00669 -0.00479
Mg3 0.00091 0.01076 0.00642
Mg4 0.01172 0.00085 0.00046
Mg5 0.00035 -0.01290 -0.00815
S1 0.00922 0.00032 0.00064
S2 0.00299 -0.00199 -0.00113
S3 0.02359 -0.01914 0.02317
S4 -0.00177 0.00002 -0.00125
S5 0.00081 -0.00074 -0.00315
S6 0.01134 0.01318 -0.01117
S7 -0.00418 0.00118 -0.00023
S8 -0.00345 -0.00094 0.00060
S9 0.03061 0.01934 -0.03152
S10 0.01186 -0.01103 0.01412
S11 0.01627 0.00105 -0.00037
S12 0.00133 -0.00154 0.00168
V1 -0.16086 -0.00330 0.00278
V2 -0.00089 -0.00796 -0.00695
V3 0.04907 0.00218 0.00148
V4 0.00220 0.00844 0.00841
Se1 -0.00100 0.00226 0.00123

V1 moved by -0.01500 0.00001 0.00001
Mg1 -0.00168 -0.00801 -0.00647
Mg2 -0.00009 0.00577 0.00529
Mg3 -0.00061 -0.01249 -0.00797
Mg4 -0.01251 0.00008 -0.00095
Mg5 -0.00019 0.01189 0.00775
S1 -0.00831 -0.00027 0.00013
S2 -0.00058 0.00048 -0.00210
S3 -0.02524 0.01896 -0.02523
S4 0.00185 -0.00032 -0.00095
S5 -0.00135 -0.00228 -0.00187
S6 -0.01158 -0.01172 0.01455
S7 0.00348 0.00127 0.00169
S8 0.00272 0.00000 0.00199
S9 -0.02919 -0.01878 0.02945
S10 -0.01082 0.01271 -0.01159
S11 -0.01597 -0.00031 -0.00100
S12 -0.00090 0.00093 -0.00018
V1 0.16029 0.00154 -0.00305
V2 0.00036 0.00887 0.00924
V3 -0.04903 -0.00147 -0.00070
V4 -0.00154 -0.00837 -0.00650
Se1 0.00088 0.00154 -0.00153

V1 moved by 0.00717 0.01317 0.00012
Mg1 0.00685 -0.00455 0.00716
Mg2 -0.00707 -0.01042 0.00023
Mg3 0.01133 0.01771 -0.00082
Mg4 0.00525 0.01069 0.00135
Mg5 -0.01038 0.00651 -0.00700
S1 0.00433 0.01593 0.00240
S2 0.00071 -0.00052 -0.00312
S3 -0.00090 0.01481 -0.00037
S4 -0.00092 0.00084 -0.00121
S5 0.00176 0.00010 -0.00250
S6 0.01486 0.02203 -0.01272
S7 -0.00173 0.00420 0.00220
S8 -0.00223 -0.00054 0.00188
S9 0.02915 0.03164 -0.02848
S10 -0.00249 0.01104 -0.00107
S11 0.00784 0.03700 0.01575
S12 0.00085 0.00033 -0.00003
V1 -0.07944 -0.13396 0.00337
V2 -0.00701 -0.01232 -0.00166
V3 0.02244 -0.00851 0.01754
V4 0.00747 -0.00509 0.00708
Se1 -0.00070 0.00309 0.00000

V1 moved by -0.00717 -0.01317 -0.00012
Mg1 -0.00693 0.00330 -0.00590
Mg2 0.00526 0.00954 0.00030
Mg3 -0.01096 -0.01942 -0.00080
Mg4 -0.00604 -0.00975 -0.00183
Mg5 0.01055 -0.00752 0.00658
S1 -0.00342 -0.01447 -0.00066
S2 0.00173 -0.00100 -0.00011
S3 0.00111 -0.01653 -0.00015
S4 0.00099 -0.00109 -0.00100
S5 -0.00232 -0.00313 -0.00253
S6 -0.01523 -0.02054 0.01608
S7 0.00107 -0.00173 -0.00079
S8 0.00147 -0.00041 0.00072
S9 -0.02770 -0.03156 0.02651
S10 0.00212 -0.00836 0.00223
S11 -0.00747 -0.03836 -0.01882
S12 -0.00041 -0.00090 0.00149
V1 0.07841 0.13370 -0.00317
V2 0.00651 0.01323 0.00397
V3 -0.02248 0.00927 -0.01665
V4 -0.00682 0.00508 -0.00519
Se1 0.00057 0.00066 -0.00029

V1 moved by 0.00268 0.00416 0.01416
Mg1 0.00889 0.00094 0.01523
Mg2 -0.00758 -0.00165 0.01071
Mg3 0.00977 0.00240 -0.01407
Mg4 0.00183 0.00284 0.00977
Mg5 -0.00939 -0.00176 -0.01641
S1 0.00159 0.01419 0.01432
S2 0.00108 0.00050 -0.00516
S3 0.01797 -0.00913 0.03140
S4 -0.00040 0.00001 0.00131
S5 0.00052 -0.00075 -0.00430
S6 -0.00878 -0.00383 0.01973
S7 -0.00077 0.00174 -0.00114
S8 -0.00113 -0.00216 0.00688
S9 -0.01234 -0.00361 0.02710
S10 0.01488 -0.00798 0.02548
S11 0.00262 0.02930 0.03354
S12 0.00017 -0.00031 -0.00152
V1 -0.02693 -0.03885 -0.14980
V2 -0.00791 -0.00005 0.00650
V3 0.00774 0.01561 -0.01972
V4 0.00868 0.00166 0.00955
Se1 -0.00051 0.00091 0.00060

V1 moved by -0.00268 -0.00416 -0.01416
Mg1 -0.00918 -0.00232 -0.01417
Mg2 0.00588 0.00074 -0.01028
Mg3 -0.00956 -0.00420 0.01252
Mg4 -0.00260 -0.00190 -0.01025
Mg5 0.00961 0.00080 0.01606
S1 -0.00064 -0.01261 -0.01256
S2 0.00135 -0.00195 0.00199
S3 -0.01892 0.00839 -0.03234
S4 0.00049 -0.00033 -0.00347
S5 -0.00105 -0.00227 -0.00069
S6 0.00953 0.00600 -0.01741
S7 -0.00003 0.00073 0.00262
S8 0.00041 0.00121 -0.00443
S9 0.01217 0.00331 -0.02716
S10 -0.01412 0.00976 -0.02355
S11 -0.00230 -0.03115 -0.03658
S12 0.00025 -0.00041 0.00305
V1 0.02665 0.03895 0.14883
V2 0.00731 0.00093 -0.00430
V3 -0.00777 -0.01502 0.02046
V4 -0.00786 -0.00150 -0.00750
Se1 0.00038 0.00285 -0.00085

V2 moved by 0.01500 -0.00001 -0.00001
Mg1 0.00031 0.00340 0.00783
Mg2 -0.00195 -0.00472 -0.00200
Mg3 0.01203 -0.00119 -0.00001
Mg4 -0.00008 0.01187 0.00419
Mg5 -0.00852 -0.00113 0.00050
S1 0.01653 0.00687 -0.00500
S2 0.00354 0.00531 -0.00137
S3 0.00136 -0.00104 -0.00048
S4 0.00183 -0.00280 -0.00008
S5 0.00561 0.00951 0.00141
S6 0.01000 -0.00250 -0.00473
S7 0.02404 0.01492 -0.01724
S8 0.02772 -0.01891 0.01298
S9 -0.00212 -0.00097 -0.00150
S10 -0.00041 0.00078 0.00083
S11 -0.00040 0.00330 -0.00483
S12 0.04863 -0.01624 0.03787
V1 -0.00081 -0.00773 -0.00625
V2 -0.18154 0.00544 -0.02389
V3 0.00048 0.01070 0.00851
V4 0.04013 0.00038 -0.00236
Se1 0.00364 -0.01523 -0.00440

V2 moved by -0.01500 0.00001 0.00001
Mg1 -0.00043 -0.00464 -0.00642
Mg2 0.00018 0.00390 0.00261
Mg3 -0.01175 -0.00055 -0.00144
Mg4 -0.00069 -0.01097 -0.00466
Mg5 0.00873 0.00014 -0.00091
S1 -0.01442 -0.00606 0.00495
S2 -0.00108 -0.00667 -0.00186
S3 -0.00148 -0.00030 -0.00027
S4 -0.00176 0.00249 -0.00217
S5 -0.00633 -0.01268 -0.00667
S6 -0.00922 0.00514 0.00712
S7 -0.02613 -0.01339 0.01989
S8 -0.02990 0.01899 -0.01184
S9 0.00183 0.00043 0.00106
S10 0.00031 0.00153 0.00043
S11 0.00073 -0.00278 0.00327
S12 -0.04576 0.01473 -0.03417
V1 0.00043 0.00686 0.00532
V2 0.18049 -0.00481 0.02488
V3 -0.00042 -0.01012 -0.00766
V4 -0.03959 -0.00012 0.00444
Se1 -0.00376 0.01890 0.00409

V2 moved by 0.00717 0.01317 0.00012
Mg1 0.00361 -0.00251 0.00560
Mg2 -0.00512 -0.00787 0.00044
Mg3 0.00646 0.00778 -0.00194
Mg4 0.00960 0.01892 -0.00122
Mg5 -0.00415 0.00312 -0.00573
S1 0.01173 0.01358 -0.00425
S2 0.00325 0.00413 -0.00088
S3 -0.00004 0.00087 -0.00184
S4 -0.00048 -0.00050 -0.00262
S5 0.00929 0.03300 0.02486
S6 0.00394 0.03866 0.01399
S7 0.01637 0.02814 -0.01705
S8 -0.00400 0.00726 -0.00656
S9 -0.00104 0.00346 0.00033
S10 0.00025 0.00030 0.00109
S11 0.00117 0.00178 -0.00281
S12 0.01094 -0.00378 0.01107
V1 -0.00794 -0.01268 0.00033
V2 -0.08261 -0.12502 -0.02446
V3 0.00953 -0.00455 0.00866
V4 0.02430 -0.00809 0.00832
Se1 -0.00506 0.00399 -0.00534

V2 moved by -0.00717 -0.01317 -0.00012
Mg1 -0.00373 0.00118 -0.00435
Mg2 0.00337 0.00707 0.00017
Mg3 -0.00615 -0.00951 0.00049
Mg4 -0.01039 -0.01809 0.00085
Mg5 0.00432 -0.00416 0.00526
S1 -0.00956 -0.01278 0.00413
S2 -0.00088 -0.00571 -0.00240
S3 -0.00009 -0.00223 0.00119
S4 0.00052 0.00021 0.00038
S5 -0.00981 -0.03453 -0.02825
S6 -0.00289 -0.03849 -0.01325
S7 -0.01828 -0.02652 0.01958
S8 0.00360 -0.00856 0.00924
S9 0.00069 -0.00401 -0.00074
S10 -0.00041 0.00217 0.00032
S11 -0.00083 -0.00125 0.00128
S12 -0.01067 0.00317 -0.00999
V1 0.00761 0.01184 -0.00133
V2 0.08205 0.12684 0.02670
V3 -0.00955 0.00530 -0.00788
V4 -0.02388 0.00816 -0.00643
Se1 0.00497 -0.00011 0.00503

V2 moved by 0.00268 0.00416 0.01416
Mg1 0.00180 -0.00055 0.01286
Mg2 -0.00476 -0.00178 0.01262
Mg3 0.00480 0.00295 0.00787
Mg4 0.00797 0.00495 -0.01625
Mg5 -0.00293 -0.00422 0.00230
S1 -0.00675 -0.00478 0.01841
S2 0.00669 0.00518 0.00027
S3 0.00039 -0.00095 -0.00315
S4 -0.00167 -0.00117 -0.00718
S5 0.00470 0.03784 0.04462
S6 -0.00458 0.03305 0.02130
S7 -0.00393 0.00215 0.02547
S8 0.01273 -0.01634 0.02179
S9 -0.00218 -0.00029 -0.00316
S10 0.00028 0.00202 0.00594
S11 0.00141 0.00111 -0.00466
S12 0.03781 -0.00938 0.04658
V1 -0.01023 -0.00346 0.00609
V2 -0.05500 -0.05282 -0.17229
V3 0.01212 0.00375 0.01475
V4 0.00993 0.00973 -0.02848
Se1 -0.00860 -0.00699 -0.00573

V2 moved by -0.00268 -0.00416 -0.01416
Mg1 -0.00187 -0.00073 -0.01155
Mg2 0.00293 0.00098 -0.01196
Mg3 -0.00446 -0.00463 -0.00936
Mg4 -0.00873 -0.00405 0.01579
Mg5 0.00307 0.00330 -0.00271
S1 0.00760 0.00490 -0.01742
S2 -0.00428 -0.00653 -0.00346
S3 -0.00051 -0.00037 0.00241
S4 0.00174 0.00087 0.00492
S5 -0.00513 -0.03798 -0.04736
S6 0.00571 -0.03318 -0.02042
S7 0.00323 0.00028 -0.02410
S8 -0.01441 0.01584 -0.01975
S9 0.00188 -0.00023 0.00273
S10 -0.00038 0.00030 -0.00462
S11 -0.00105 -0.00059 0.00308
S12 -0.03550 0.00806 -0.04361
V1 0.00993 0.00251 -0.00711
V2 0.05325 0.05328 0.17300
V3 -0.01233 -0.00311 -0.01408
V4 -0.00917 -0.00956 0.03026
Se1 0.00846 0.01063 0.00532

V3 moved by 0.01500 -0.00001 -0.00001
Mg1 0.00076 -0.00772 -0.00630
Mg2 -0.00011 0.00557 0.00515
Mg3 0.00069 -0.01142 -0.00768
Mg4 -0.00934 0.00028 -0.00087
Mg5 0.00064 0.01112 0.00718
S1 -0.00138 0.00011 0.00049
S2 0.00001 0.00029 -0.00147
S3 0.02643 0.01914 -0.02474
S4 0.01581 -0.00105 -0.00118
S5 -0.00086 -0.00227 -0.00255
S6 0.02374 -0.01450 0.01528
S7 0.00359 0.00148 0.00154
S8 0.01607 -0.00179 0.00181
S9 0.02988 -0.01865 0.02860
S10 0.02502 0.01616 -0.01449
S11 -0.00163 0.00023 -0.00095
S12 -0.00041 0.00114 -0.00061
V1 0.04887 -0.00158 -0.00116
V2 0.00013 0.01091 0.01092
V3 -0.17693 0.00002 -0.00148
V4 -0.00180 -0.00896 -0.00603
Se1 0.00082 0.00150 -0.00145

V3 moved by -0.01500 0.00001 0.00001
Mg1 -0.00089 0.00637 0.00753
Mg2 -0.00164 -0.00646 -0.00464
Mg3 -0.00045 0.00968 0.00613
Mg4 0.00855 0.00059 0.00053
Mg5 -0.00043 -0.01212 -0.00756
S1 0.00229 0.00004 0.00028
S2 0.00239 -0.00177 -0.00176
S3 -0.02503 -0.01932 0.02262
S4 -0.01574 0.00098 -0.00086
S5 0.00035 -0.00071 -0.00247
S6 -0.02149 0.01607 -0.01186
S7 -0.00430 0.00085 -0.00014
S8 -0.01678 0.00069 0.00067
S9 -0.03193 0.01924 -0.03070
S10 -0.02654 -0.01448 0.01704
S11 0.00193 0.00025 -0.00061
S12 0.00087 -0.00176 0.00213
V1 -0.04922 0.00067 0.00034
V2 -0.00075 -0.01006 -0.00872
V3 0.17721 -0.00007 0.00296
V4 0.00254 0.00902 0.00791
Se1 -0.00094 0.00229 0.00119

V3 moved by 0.00717 0.01317 0.00012
Mg1 -0.00585 -0.01084 0.00025
Mg2 0.00525 -0.00302 0.00547
Mg3 -0.00958 0.00588 -0.00741
Mg4 -0.00522 0.00352 -0.00428
Mg5 0.01030 0.01761 0.00032
S1 -0.00027 -0.00150 0.00073
S2 0.00048 -0.00053 -0.00027
S3 0.02595 0.03288 -0.02303
S4 0.00772 0.03361 0.01346
S5 -0.00058 -0.00130 -0.00313
S6 0.00093 0.01610 -0.00049
S7 0.00116 0.00284 0.00022
S8 0.00613 0.03399 0.01079
S9 0.00027 0.01215 0.00221
S10 0.02149 0.03069 -0.01581
S11 -0.00049 0.00101 -0.00097
S12 0.00064 0.00177 -0.00096
V1 0.02489 -0.01068 0.01584
V2 0.00910 -0.00450 0.01037
V3 -0.08501 -0.14980 -0.00226
V4 -0.00795 -0.01261 0.00040
Se1 0.00065 0.00274 -0.00146

V3 moved by -0.00717 -0.01317 -0.00012
Mg1 0.00569 0.00953 0.00104
Mg2 -0.00701 0.00218 -0.00497
Mg3 0.00981 -0.00762 0.00587
Mg4 0.00450 -0.00260 0.00395
Mg5 -0.01009 -0.01865 -0.00074
S1 0.00116 0.00163 0.00004
S2 0.00194 -0.00096 -0.00296
S3 -0.02422 -0.03325 0.02084
S4 -0.00754 -0.03567 -0.01704
S5 0.00005 -0.00169 -0.00188
S6 -0.00024 -0.01367 0.00249
S7 -0.00188 -0.00041 0.00117
S8 -0.00686 -0.03327 -0.00696
S9 -0.00015 -0.01316 -0.00234
S10 -0.02315 -0.02901 0.01849
S11 0.00080 -0.00048 -0.00060
S12 -0.00016 -0.00237 0.00244
V1 -0.02521 0.00990 -0.01671
V2 -0.00972 0.00533 -0.00807
V3 0.08437 0.15057 0.00334
V4 0.00868 0.01263 0.00145
Se1 -0.00077 0.00102 0.00113

V3 moved by 0.00268 0.00416 0.01416
Mg1 -0.00841 -0.00112 0.01211
Mg2 0.00572 0.00153 0.01239
Mg3 -0.00878 -0.00150 -0.01598
Mg4 -0.00250 -0.00282 0.00314
Mg5 0.00912 0.00306 -0.01307
S1 0.00057 0.00022 0.00598
S2 0.00081 0.00002 -0.00240
S3 -0.01056 -0.00251 0.02238
S4 0.00335 0.02669 0.03084
S5 -0.00077 -0.00126 -0.00582
S6 0.01514 -0.00676 0.02942
S7 -0.00029 0.00213 -0.00199
S8 0.00256 0.02448 0.02615
S9 0.02359 -0.00987 0.03701
S10 -0.00871 -0.00300 0.02493
S11 0.00011 -0.00026 0.00136
S12 -0.00050 -0.00065 -0.00208
V1 0.01006 0.01426 -0.02095
V2 0.01037 0.00378 0.01603
V3 -0.03377 -0.04732 -0.16884
V4 -0.00735 0.00000 0.00894
Se1 0.00023 0.00088 0.00046

V3 moved by -0.00268 -0.00416 -0.01416
Mg1 0.00847 -0.00025 -0.01095
Mg2 -0.00760 -0.00249 -0.01200
Mg3 0.00910 -0.00028 0.01444
Mg4 0.00169 0.00371 -0.00353
Mg5 -0.00896 -0.00409 0.01267
S1 0.00036 -0.00010 -0.00529
S2 0.00158 -0.00151 -0.00082
S3 0.01038 0.00123 -0.02262
S4 -0.00323 -0.02917 -0.03443
S5 0.00024 -0.00176 0.00083
S6 -0.01330 0.00854 -0.02644
S7 -0.00043 0.00029 0.00342
S8 -0.00333 -0.02346 -0.02223
S9 -0.02499 0.01015 -0.03783
S10 0.00852 0.00541 -0.02349
S11 0.00019 0.00073 -0.00284
S12 0.00094 0.00001 0.00359
V1 -0.01044 -0.01523 0.01983
V2 -0.01079 -0.00286 -0.01361
V3 0.03395 0.04810 0.16906
V4 0.00801 0.00011 -0.00701
Se1 -0.00035 0.00291 -0.00073

V4 moved by 0.01500 -0.00001 -0.00001
Mg1 -0.00219 -0.00398 -0.00491
Mg2 0.00104 0.00636 0.00525
Mg3 -0.00956 -0.00081 -0.00144
Mg4 0.00022 -0.01313 -0.00774
Mg5 0.01233 0.00105 0.00055
S1 0.01498 -0.00782 0.00901
S2 0.00998 -0.00548 -0.00400
S3 -0.00170 0.00020 -0.00056
S4 -0.00041 0.00221 -0.00394
S5 0.00214 -0.00664 -0.00360
S6 -0.00077 -0.00003 0.00107
S7 0.02792 -0.02208 0.03066
S8 0.02283 0.01517 -0.01591
S9 0.00094 -0.00017 -0.00001
S10 0.00904 0.00105 0.00169
S11 0.00192 -0.00313 0.00185
S12 0.04321 0.00952 -0.03494
V1 0.00169 0.00665 0.00588
V2 0.03948 0.00614 0.00189
V3 -0.00211 -0.00784 -0.00482
V4 -0.17378 0.00371 0.01978
Se1 0.00282 0.01902 0.00425

V4 moved by -0.01500 0.00001 0.00001
Mg1 0.00213 0.00275 0.00638
Mg2 -0.00283 -0.00719 -0.00463
Mg3 0.00978 -0.00097 -0.00014
Mg4 -0.00102 0.01404 0.00725
Mg5 -0.01215 -0.00201 -0.00076
S1 -0.01514 0.00872 -0.00911
S2 -0.00749 0.00421 0.00067
S3 0.00158 -0.00157 -0.00024
S4 0.00057 -0.00251 0.00171
S5 -0.00268 0.00384 -0.00134
S6 0.00173 0.00228 0.00134
S7 -0.02761 0.02318 -0.02767
S8 -0.02222 -0.01539 0.01693
S9 -0.00121 -0.00029 -0.00037
S10 -0.00913 0.00134 -0.00044
S11 -0.00167 0.00362 -0.00346
S12 -0.04559 -0.01156 0.03880
V1 -0.00190 -0.00753 -0.00684
V2 -0.04012 -0.00522 -0.00015
V3 0.00197 0.00850 0.00571
V4 0.17596 -0.00294 -0.01901
Se1 -0.00298 -0.01532 -0.00463

V4 moved by 0.00717 0.01317 0.00012
Mg1 -0.00379 -0.00597 -0.00166
Mg2 0.00319 -0.00207 0.00322
Mg3 -0.00444 0.00273 -0.00729
Mg4 -0.00962 0.00675 -0.00547
Mg5 0.00495 0.01119 -0.00119
S1 0.00518 0.00555 0.00354
S2 0.00097 0.02861 0.02099
S3 0.00017 0.00414 0.00092
S4 0.00185 0.00035 -0.00220
S5 0.00073 -0.00348 -0.00245
S6 -0.00043 0.00066 0.00133
S7 -0.00457 0.01767 0.00058
S8 0.02776 0.02134 -0.02335
S9 -0.00012 0.00169 -0.00022
S10 0.00514 0.02460 0.00775
S11 -0.00082 -0.00104 -0.00059
S12 0.02983 0.01046 -0.02358
V1 0.00803 -0.00601 0.00538
V2 0.01880 -0.00523 0.01264
V3 -0.00877 -0.01184 0.00179
V4 -0.08032 -0.11849 0.01131
Se1 0.00631 0.01838 -0.00141

V4 moved by -0.00717 -0.01317 -0.00012
Mg1 0.00367 0.00460 0.00307
Mg2 -0.00496 0.00100 -0.00276
Mg3 0.00458 -0.00452 0.00579
Mg4 0.00889 -0.00577 0.00515
Mg5 -0.00468 -0.01231 0.00094
S1 -0.00426 -0.00532 -0.00287
S2 0.00129 -0.02866 -0.02302
S3 -0.00039 -0.00552 -0.00160
S4 -0.00175 -0.00056 0.00006
S5 -0.00118 0.00057 -0.00246
S6 0.00143 0.00166 0.00102
S7 0.00360 -0.01515 0.00066
S8 -0.02695 -0.02144 0.02438
S9 -0.00012 -0.00220 -0.00015
S10 -0.00526 -0.02349 -0.00739
S11 0.00108 0.00158 -0.00092
S12 -0.03047 -0.01093 0.02610
V1 -0.00841 0.00527 -0.00640
V2 -0.01950 0.00598 -0.01052
V3 0.00887 0.01258 -0.00105
V4 0.08100 0.11723 -0.00923
Se1 -0.00648 -0.01457 0.00120

V4 moved by 0.00268 0.00416 0.01416
Mg1 -0.00240 -0.00154 0.00882
Mg2 0.00357 0.00089 0.01333
Mg3 -0.00132 -0.00430 0.00248
Mg4 -0.00788 -0.00160 -0.01779
Mg5 0.00176 0.00382 0.01000
S1 0.01284 -0.00551 0.02046
S2 -0.00295 0.03562 0.04230
S3 0.00056 0.00038 -0.00291
S4 0.00175 0.00023 -0.00538
S5 -0.00398 0.00241 -0.00024
S6 -0.00010 0.00308 0.00751
S7 0.02148 -0.00928 0.04250
S8 -0.00711 -0.01215 0.02051
S9 -0.00020 -0.00048 -0.00228
S10 0.00455 0.02154 0.01726
S11 -0.00087 0.00028 -0.00559
S12 -0.01970 -0.00744 0.03369
V1 0.00937 0.00079 0.00791
V2 0.00356 0.00875 -0.02682
V3 -0.00920 -0.00078 0.00891
V4 -0.01163 -0.03477 -0.17114
Se1 0.00790 0.00004 -0.00353

V4 moved by -0.00268 -0.00416 -0.01416
Mg1 0.00225 0.00016 -0.00750
Mg2 -0.00525 -0.00187 -0.01280
Mg3 0.00148 0.00253 -0.00398
Mg4 0.00712 0.00252 0.01748
Mg5 -0.00144 -0.00498 -0.01036
S1 -0.01280 0.00627 -0.02048
S2 0.00522 -0.03465 -0.04362
S3 -0.00080 -0.00177 0.00222
S4 -0.00168 -0.00041 0.00326
S5 0.00347 -0.00534 -0.00479
S6 0.00106 -0.00075 -0.00514
S7 -0.02112 0.01078 -0.04045
S8 0.00613 0.01136 -0.01751
S9 -0.00005 -0.00008 0.00188
S10 -0.00494 -0.02068 -0.01668
S11 0.00114 0.00028 0.00402
S12 0.01988 0.00677 -0.03230
V1 -0.00981 -0.00151 -0.00894
V2 -0.00419 -0.00780 0.02885
V3 0.00938 0.00142 -0.00837
V4 0.01294 0.03394 0.17196
Se1 -0.00800 0.00381 0.00325

Se1 moved by 0.01500 -0.00001 -0.00001
Mg1 0.00417 -0.00109 0.00044
Mg2 -0.00871 -0.00064 0.00033
Mg3 0.00053 -0.00074 -0.00050
Mg4 0.01403 0.00107 -0.00047
Mg5 -0.00018 -0.00080 -0.00037
S1 -0.00016 0.00044 -0.00004
S2 0.06831 0.04797 -0.00686
S3 -0.00066 -0.00066 -0.00064
S4 -0.00019 0.00048 -0.00160
S5 0.06130 -0.04951 0.00424
S6 0.00215 0.00065 0.00239
S7 -0.00049 0.00062 0.00078
S8 0.00033 0.00009 0.00162
S9 0.00014 -0.00022 -0.00005
S10 0.00166 0.00149 -0.00093
S11 0.00021 -0.00005 -0.00017
S12 0.00430 0.00058 0.00125
V1 -0.00111 -0.00063 -0.00071
V2 0.00352 -0.00719 -0.00641
V3 0.00086 0.00065 0.00046
V4 0.00313 0.00564 0.00712
Se1 -0.15314 0.00184 0.00013

Se1 moved by -0.01500 0.00001 0.00001
Mg1 -0.00425 -0.00018 0.00073
Mg2 0.00693 -0.00022 0.00033
Mg3 -0.00027 -0.00102 -0.00107
Mg4 -0.01480 -0.00019 -0.00010
Mg5 0.00037 -0.00019 -0.00003
S1 0.00110 -0.00032 0.00083
S2 -0.06991 -0.05293 0.00419
S3 0.00053 -0.00068 -0.00013
S4 0.00027 -0.00076 -0.00061
S5 -0.05832 0.04327 -0.00878
S6 -0.00126 0.00159 -0.00018
S7 -0.00031 0.00185 0.00075
S8 -0.00109 -0.00101 0.00096
S9 -0.00043 -0.00030 -0.00051
S10 -0.00175 0.00091 0.00219
S11 0.00012 0.00057 -0.00137
S12 -0.00389 -0.00095 0.00024
V1 0.00079 -0.00023 -0.00023
V2 -0.00388 0.00815 0.00851
V3 -0.00090 0.00001 0.00041
V4 -0.00256 -0.00551 -0.00522
Se1 0.15354 0.00815 -0.00092

Se1 moved by 0.00717 0.01317 0.00012
Mg1 0.00174 0.00902 -0.00057
Mg2 -0.00422 0.00966 -0.00905
Mg3 0.00018 -0.00151 -0.00182
Mg4 0.00584 -0.00683 0.00942
Mg5 -0.00003 -0.00089 -0.00112
S1 0.00041 -0.00247 0.00114
S2 0.05939 0.07251 -0.00620
S3 -0.00016 -0.00030 0.00082
S4 0.00087 -0.00097 -0.00133
S5 0.00466 0.02515 -0.00185
S6 0.00135 0.00300 0.00173
S7 -0.00244 -0.00166 -0.00106
S8 0.00022 -0.00222 0.00468
S9 0.00019 0.00089 0.00061
S10 0.00145 0.00257 -0.00213
S11 -0.00066 -0.00078 -0.00061
S12 0.00173 -0.00004 0.00711
V1 -0.00026 0.00052 -0.00185
V2 -0.01361 0.00719 -0.01097
V3 0.00003 0.00156 -0.00071
V4 0.01692 0.01118 -0.00310
Se1 -0.07362 -0.12556 0.01687

Se1 moved by -0.00717 -0.01317 -0.00012
Mg1 -0.00185 -0.01017 0.00178
Mg2 0.00254 -0.01051 0.00967
Mg3 0.00008 -0.00025 0.00023
Mg4 -0.00676 0.00774 -0.00984
Mg5 0.00021 -0.00010 0.00071
S1 0.00052 0.00254 -0.00031
S2 -0.06312 -0.07891 0.00368
S3 0.00004 -0.00103 -0.00156
S4 -0.00077 0.00067 -0.00088
S5 -0.00430 -0.02915 -0.00304
S6 -0.00039 -0.00080 0.00059
S7 0.00161 0.00410 0.00253
S8 -0.00099 0.00117 -0.00217
S9 -0.00048 -0.00139 -0.00105
S10 -0.00152 -0.00016 0.00333
S11 0.00097 0.00129 -0.00094
S12 -0.00110 -0.00144 -0.00543
V1 -0.00003 -0.00137 0.00091
V2 0.01290 -0.00608 0.01312
V3 -0.00010 -0.00088 0.00157
V4 -0.01621 -0.01097 0.00500
Se1 0.07875 0.13572 -0.01790

Se1 moved by 0.00268 0.00416 0.01416
Mg1 0.00072 0.00515 -0.00559
Mg2 -0.00220 -0.00022 -0.00106
Mg3 0.00030 -0.00040 -0.00128
Mg4 0.00144 0.00037 0.00178
Mg5 -0.00015 0.00000 -0.00088
S1 0.00057 -0.00091 0.00254
S2 0.01072 0.01816 0.01638
S3 -0.00066 0.00069 0.00045
S4 0.00025 -0.00139 -0.00060
S5 0.01396 0.00020 0.01876
S6 0.00243 0.00248 0.00546
S7 -0.00121 0.00074 -0.00003
S8 0.00031 0.00099 0.00549
S9 -0.00020 -0.00432 0.01115
S10 -0.00054 0.00126 0.00176
S11 -0.00003 -0.00136 -0.00010
S12 0.00054 0.00113 0.00404
V1 0.00111 -0.00069 -0.00027
V2 -0.00836 -0.00103 -0.00661
V3 -0.00123 0.00005 0.00114
V4 0.00994 0.00010 -0.00308
Se1 -0.02772 -0.02103 -0.04946

Se1 moved by -0.00268 -0.00416 -0.01416
Mg1 -0.00083 -0.00641 0.00681
Mg2 0.00043 -0.00062 0.00152
Mg3 -0.00002 -0.00137 -0.00026
Mg4 -0.00229 0.00052 -0.00204
Mg5 0.00032 -0.00101 0.00049
S1 0.00036 0.00103 -0.00170
S2 -0.00808 -0.01924 -0.01930
S3 0.00051 -0.00204 -0.00123
S4 -0.00015 0.00109 -0.00162
S5 -0.01498 -0.00258 -0.02372
S6 -0.00149 -0.00023 -0.00318
S7 0.00040 0.00165 0.00141
S8 -0.00105 -0.00218 -0.00320
S9 -0.00012 0.00362 -0.01119
S10 0.00037 0.00108 -0.00042
S11 0.00033 0.00188 -0.00149
S12 -0.00017 -0.00141 -0.00241
V1 -0.00138 -0.00015 -0.00067
V2 0.00779 0.00187 0.00902
V3 0.00117 0.00070 -0.00026
V4 -0.00912 -0.00001 0.00524
Se1 0.02800 0.02382 0.04820
```

### The stretched cell

Its vectors, as rows in Å, are:

```
 7.1780   0.0002  -0.0079
 3.5554   6.5392   0.0469
 1.7475   2.7022   9.2476
```

It returned this stress in GPa, positive in tension:

```
 0.6909  -0.0005   0.0014
-0.0005   0.6868  -0.0001
 0.0014  -0.0001   0.6924
```

So its pressure is -0.6929 GPa from the relaxed cell's 0.0029, at a volume +1.20% from it. The largest force left on an atom is 2.9 meV/Å. Its displaced cells returned these forces in eV/Å, with the shifts in Å:

```
at rest
Mg1 -0.00005 -0.00062 0.00067
Mg2 -0.00076 -0.00042 0.00018
Mg3 0.00012 -0.00074 -0.00059
Mg4 -0.00033 0.00048 -0.00025
Mg5 0.00017 -0.00054 -0.00015
S1 0.00030 0.00008 0.00035
S2 0.00144 -0.00091 -0.00167
S3 -0.00009 -0.00072 -0.00042
S4 0.00003 -0.00002 -0.00110
S5 -0.00069 -0.00141 -0.00240
S6 0.00056 0.00097 0.00086
S7 -0.00037 0.00132 0.00077
S8 -0.00042 -0.00038 0.00133
S9 -0.00011 -0.00037 -0.00025
S10 -0.00012 0.00125 0.00059
S11 0.00018 0.00033 -0.00079
S12 0.00046 -0.00031 0.00066
V1 -0.00025 -0.00028 -0.00053
V2 -0.00038 0.00029 0.00129
V3 0.00003 0.00032 0.00037
V4 0.00026 0.00008 0.00116
Se1 0.00000 0.00158 -0.00008

Mg1 moved by 0.01500 0.00000 -0.00002
Mg1 -0.05704 -0.00014 0.00010
Mg2 0.02027 -0.00048 0.00034
Mg3 -0.00877 -0.00072 -0.00067
Mg4 -0.00374 0.00010 -0.00062
Mg5 0.00965 -0.00025 -0.00011
S1 0.00168 -0.00197 0.00242
S2 0.00035 -0.00203 -0.00281
S3 0.00021 -0.00060 -0.00002
S4 0.01775 0.01138 -0.01006
S5 -0.00040 -0.00098 -0.00045
S6 0.00104 0.00047 0.00115
S7 -0.00179 0.00114 0.00067
S8 0.00014 0.00180 -0.00097
S9 -0.00158 -0.00035 -0.00035
S10 -0.00150 0.00153 0.00007
S11 0.01732 -0.01103 0.00795
S12 0.00226 -0.00062 0.00112
V1 0.00131 0.00647 0.00644
V2 -0.00001 0.00426 0.00212
V3 0.00077 -0.00659 -0.00642
V4 -0.00179 -0.00281 0.00008
Se1 0.00386 0.00142 0.00003

Mg1 moved by -0.01500 0.00000 0.00002
Mg1 0.05708 0.00049 -0.00038
Mg2 -0.02179 -0.00039 0.00005
Mg3 0.00903 -0.00073 -0.00053
Mg4 0.00307 0.00086 0.00009
Mg5 -0.00932 -0.00081 -0.00023
S1 -0.00106 0.00212 -0.00167
S2 0.00271 0.00034 -0.00066
S3 -0.00039 -0.00119 -0.00104
S4 -0.01872 -0.01227 0.00879
S5 -0.00120 -0.00177 -0.00454
S6 0.00005 0.00144 0.00053
S7 0.00103 0.00154 0.00086
S8 -0.00099 -0.00259 0.00355
S9 0.00136 -0.00039 -0.00019
S10 0.00128 0.00093 0.00108
S11 -0.01601 0.01091 -0.00865
S12 -0.00140 0.00013 0.00054
V1 -0.00183 -0.00704 -0.00746
V2 -0.00070 -0.00366 0.00053
V3 -0.00067 0.00725 0.00724
V4 0.00233 0.00305 0.00229
Se1 -0.00387 0.00177 -0.00020

Mg1 moved by 0.00716 0.01318 0.00009
Mg1 -0.02693 -0.06846 -0.03006
Mg2 0.00927 -0.00588 0.00528
Mg3 -0.00395 0.00470 -0.00690
Mg4 -0.00210 0.00184 -0.00319
Mg5 0.00440 0.00725 -0.00203
S1 -0.00001 -0.00066 0.00110
S2 -0.00125 -0.00112 -0.00293
S3 0.00020 0.03468 0.02238
S4 0.01853 0.01491 -0.01163
S5 0.00112 -0.00142 -0.00236
S6 0.00087 0.00229 0.00102
S7 -0.00126 0.00086 0.00029
S8 0.00126 0.00118 -0.00115
S9 -0.00102 -0.00027 0.00005
S10 -0.00071 0.00388 0.00024
S11 -0.00148 0.00447 -0.00261
S12 0.00074 0.01177 0.02089
V1 0.00694 -0.00447 0.00527
V2 0.00327 -0.00145 0.00234
V3 -0.00578 -0.00975 -0.00013
V4 -0.00361 -0.00479 0.00157
Se1 0.00151 0.01044 0.00259

Mg1 moved by -0.00716 -0.01318 -0.00009
Mg1 0.02819 0.06645 0.02964
Mg2 -0.01083 0.00506 -0.00490
Mg3 0.00425 -0.00618 0.00579
Mg4 0.00141 -0.00089 0.00264
Mg5 -0.00407 -0.00835 0.00169
S1 0.00062 0.00080 -0.00033
S2 0.00428 -0.00057 -0.00054
S3 -0.00057 -0.03459 -0.02171
S4 -0.01980 -0.01572 0.01053
S5 -0.00245 -0.00146 -0.00233
S6 0.00022 -0.00038 0.00065
S7 0.00054 0.00181 0.00124
S8 -0.00211 -0.00197 0.00374
S9 0.00079 -0.00046 -0.00057
S10 0.00050 -0.00140 0.00091
S11 0.00167 -0.00366 0.00091
S12 0.00024 -0.01253 -0.02020
V1 -0.00743 0.00384 -0.00630
V2 -0.00401 0.00204 0.00033
V3 0.00588 0.01037 0.00085
V4 0.00415 0.00503 0.00078
Se1 -0.00149 -0.00723 -0.00281

Mg1 moved by 0.00268 0.00414 0.01417
Mg1 -0.01040 -0.05316 -0.11891
Mg2 0.00295 0.00333 -0.01110
Mg3 -0.00138 -0.00493 0.00613
Mg4 -0.00094 -0.00221 0.00588
Mg5 0.00175 0.00106 0.00963
S1 -0.00061 0.00035 -0.00562
S2 -0.00282 -0.00390 0.00498
S3 0.00048 0.03821 0.02315
S4 -0.00630 -0.00520 0.00448
S5 0.00426 -0.00517 0.00565
S6 0.00098 -0.00063 -0.00465
S7 -0.00082 -0.00009 0.00067
S8 0.00045 0.00231 -0.00646
S9 -0.00075 -0.00103 -0.00116
S10 -0.00087 0.00152 -0.00539
S11 0.01225 -0.00836 0.00790
S12 -0.00034 0.03220 0.04196
V1 0.00856 0.00176 0.01367
V2 0.00760 0.00143 0.01204
V3 -0.00807 -0.00005 0.01169
V4 -0.00644 -0.00121 0.01035
Se1 0.00046 0.00378 -0.00487

Mg1 moved by -0.00268 -0.00414 -0.01417
Mg1 0.00994 0.05186 0.12211
Mg2 -0.00448 -0.00410 0.01153
Mg3 0.00164 0.00345 -0.00735
Mg4 0.00027 0.00314 -0.00642
Mg5 -0.00141 -0.00210 -0.00995
S1 0.00122 -0.00026 0.00642
S2 0.00580 0.00225 -0.00834
S3 -0.00070 -0.03729 -0.02254
S4 0.00641 0.00514 -0.00682
S5 -0.00591 0.00251 -0.01073
S6 0.00011 0.00253 0.00633
S7 0.00007 0.00280 0.00082
S8 -0.00129 -0.00316 0.00900
S9 0.00051 0.00030 0.00066
S10 0.00066 0.00090 0.00650
S11 -0.01148 0.00865 -0.00928
S12 0.00127 -0.03504 -0.04387
V1 -0.00889 -0.00233 -0.01457
V2 -0.00835 -0.00084 -0.00935
V3 0.00801 0.00069 -0.01084
V4 0.00710 0.00157 -0.00802
Se1 -0.00050 -0.00067 0.00469

Mg2 moved by 0.01500 0.00000 -0.00002
Mg1 0.02099 -0.00060 0.00066
Mg2 -0.06270 0.00164 -0.00330
Mg3 0.00955 -0.00064 -0.00049
Mg4 0.00593 0.00102 0.00010
Mg5 -0.00852 -0.00078 -0.00025
S1 -0.00052 0.00205 -0.00155
S2 0.00303 0.00128 -0.00422
S3 -0.00113 -0.00074 -0.00046
S4 0.01992 -0.01026 0.01138
S5 -0.00051 -0.00458 0.00095
S6 0.00019 0.00186 -0.00006
S7 0.00145 0.00138 0.00082
S8 0.00032 -0.00255 0.00334
S9 0.00202 -0.00051 -0.00038
S10 0.00131 0.00043 0.00155
S11 0.01751 0.00918 -0.01100
S12 -0.00172 0.00000 0.00030
V1 -0.00111 -0.00672 -0.00547
V2 -0.00148 -0.00387 -0.00129
V3 0.00074 0.00683 0.00525
V4 0.00208 0.00357 0.00429
Se1 -0.00737 0.00199 -0.00016

Mg2 moved by -0.01500 0.00000 0.00002
Mg1 -0.02108 -0.00061 0.00072
Mg2 0.06115 -0.00150 0.00173
Mg3 -0.00930 -0.00082 -0.00071
Mg4 -0.00659 -0.00004 -0.00060
Mg5 0.00886 -0.00027 -0.00008
S1 0.00109 -0.00190 0.00227
S2 -0.00041 -0.00286 0.00063
S3 0.00095 -0.00070 -0.00038
S4 -0.01875 0.00952 -0.01248
S5 -0.00067 0.00192 -0.00593
S6 0.00092 0.00009 0.00179
S7 -0.00219 0.00145 0.00091
S8 -0.00113 0.00176 -0.00072
S9 -0.00223 -0.00038 -0.00021
S10 -0.00155 0.00203 -0.00042
S11 -0.01818 -0.00916 0.01046
S12 0.00262 -0.00066 0.00104
V1 0.00064 0.00617 0.00442
V2 0.00068 0.00442 0.00389
V3 -0.00071 -0.00616 -0.00448
V4 -0.00148 -0.00337 -0.00196
Se1 0.00735 0.00106 0.00010

Mg2 moved by 0.00716 0.01318 0.00009
Mg1 0.00999 -0.00608 0.00561
Mg2 -0.02858 -0.04624 -0.00743
Mg3 0.00507 0.00679 -0.00189
Mg4 0.00233 0.00615 -0.00134
Mg5 -0.00433 0.00351 -0.00692
S1 0.00053 0.00186 -0.00002
S2 0.00046 0.00105 -0.00361
S3 -0.00039 -0.00079 0.00008
S4 0.00109 0.00223 -0.00126
S5 0.00089 -0.00417 -0.00137
S6 0.00122 0.00412 0.00024
S7 -0.00042 0.01791 0.01272
S8 -0.00091 -0.00138 0.00051
S9 0.00105 0.01454 0.00692
S10 -0.00016 0.00112 -0.00004
S11 0.01563 0.01140 -0.01077
S12 -0.00186 -0.00108 0.00120
V1 -0.00613 -0.01038 -0.00090
V2 -0.00464 -0.00698 0.00113
V3 0.00564 -0.00207 0.00517
V4 0.00722 -0.00279 0.00434
Se1 -0.00370 0.01128 -0.00237

Mg2 moved by -0.00716 -0.01318 -0.00009
Mg1 -0.01004 0.00483 -0.00427
Mg2 0.02788 0.04515 0.00733
Mg3 -0.00481 -0.00825 0.00068
Mg4 -0.00298 -0.00519 0.00083
Mg5 0.00470 -0.00456 0.00667
S1 0.00004 -0.00174 0.00077
S2 0.00238 -0.00285 0.00024
S3 0.00021 -0.00064 -0.00091
S4 -0.00126 -0.00218 -0.00111
S5 -0.00195 0.00150 -0.00372
S6 -0.00011 -0.00216 0.00144
S7 -0.00024 -0.01572 -0.01201
S8 0.00011 0.00058 0.00209
S9 -0.00135 -0.01442 -0.00664
S10 -0.00008 0.00135 0.00115
S11 -0.01621 -0.01111 0.01008
S12 0.00276 0.00040 0.00014
V1 0.00568 0.00977 -0.00018
V2 0.00387 0.00759 0.00155
V3 -0.00559 0.00268 -0.00437
V4 -0.00665 0.00307 -0.00197
Se1 0.00363 -0.00810 0.00221

Mg2 moved by 0.00268 0.00414 0.01417
Mg1 0.00383 0.00316 -0.01073
Mg2 -0.01412 -0.02018 -0.08405
Mg3 0.00214 -0.00010 0.00857
Mg4 0.00068 0.00229 0.00873
Mg5 -0.00153 -0.00537 0.00828
S1 0.00059 0.00075 -0.00644
S2 0.00257 -0.00017 -0.00038
S3 -0.00014 -0.00147 -0.00093
S4 0.01685 -0.00960 0.01147
S5 -0.00071 -0.00213 -0.00119
S6 0.00217 0.00095 -0.00681
S7 -0.00083 0.02547 0.02216
S8 -0.00145 0.00072 -0.00597
S9 0.00028 0.01528 0.00626
S10 -0.00163 -0.00007 -0.00613
S11 -0.00891 -0.00508 0.00702
S12 -0.00126 -0.00021 0.00014
V1 -0.00676 -0.00123 0.00975
V2 -0.00389 -0.00099 0.01317
V3 0.00633 0.00272 0.01230
V4 0.00725 -0.00012 0.01412
Se1 -0.00148 -0.00462 0.00068

Mg2 moved by -0.00268 -0.00414 -0.01417
Mg1 -0.00390 -0.00437 0.01204
Mg2 0.01207 0.02047 0.08535
Mg3 -0.00186 -0.00134 -0.00974
Mg4 -0.00135 -0.00137 -0.00928
Mg5 0.00184 0.00427 -0.00858
S1 -0.00001 -0.00065 0.00721
S2 0.00011 -0.00142 -0.00309
S3 -0.00003 0.00004 0.00012
S4 -0.01606 0.00904 -0.01325
S5 -0.00063 -0.00067 -0.00362
S6 -0.00107 0.00099 0.00850
S7 0.00014 -0.02467 -0.02265
S8 0.00062 -0.00156 0.00853
S9 -0.00053 -0.01481 -0.00599
S10 0.00140 0.00251 0.00724
S11 0.00915 0.00562 -0.00862
S12 0.00213 -0.00049 0.00116
V1 0.00620 0.00062 -0.01076
V2 0.00318 0.00162 -0.01052
V3 -0.00619 -0.00204 -0.01140
V4 -0.00672 0.00043 -0.01183
Se1 0.00149 0.00776 -0.00081

Mg3 moved by 0.01500 0.00000 -0.00002
Mg1 -0.00895 -0.00045 0.00067
Mg2 0.00866 0.00012 0.00040
Mg3 -0.07629 -0.00411 0.00554
Mg4 -0.00066 -0.00244 -0.00318
Mg5 0.02126 -0.00047 -0.00016
S1 0.00653 -0.00075 -0.00347
S2 0.00190 -0.00184 0.00019
S3 -0.00022 -0.00086 -0.00052
S4 0.02031 -0.01105 0.01159
S5 -0.00110 -0.00106 -0.00327
S6 0.00122 0.00136 0.00082
S7 -0.00092 0.00165 -0.00003
S8 0.00279 0.00305 0.00132
S9 -0.00009 -0.00066 -0.00081
S10 -0.00120 0.00156 0.00015
S11 0.02291 0.01289 -0.01519
S12 0.00026 -0.00071 0.00062
V1 0.00051 0.01172 0.00595
V2 0.01140 0.00107 0.00370
V3 0.00047 -0.01085 -0.00588
V4 -0.00914 0.00041 0.00152
Se1 0.00035 0.00143 0.00006

Mg3 moved by -0.01500 0.00000 0.00002
Mg1 0.00887 -0.00080 0.00065
Mg2 -0.01019 -0.00088 0.00004
Mg3 0.07662 0.00087 -0.00610
Mg4 0.00000 0.00340 0.00268
Mg5 -0.02094 -0.00053 -0.00012
S1 -0.00650 0.00055 0.00479
S2 0.00097 0.00009 -0.00353
S3 0.00005 -0.00055 -0.00031
S4 -0.02129 0.01194 -0.01467
S5 -0.00027 -0.00178 -0.00154
S6 -0.00013 0.00057 0.00088
S7 0.00012 0.00105 0.00151
S8 -0.00319 -0.00407 0.00163
S9 -0.00014 0.00023 0.00048
S10 0.00098 0.00086 0.00095
S11 -0.02144 -0.01122 0.01271
S12 0.00062 0.00000 0.00070
V1 -0.00093 -0.01234 -0.00701
V2 -0.01212 -0.00045 -0.00108
V3 -0.00047 0.01147 0.00667
V4 0.00973 -0.00012 0.00090
Se1 -0.00036 0.00174 -0.00020

Mg3 moved by 0.00716 0.01318 0.00009
Mg1 -0.00432 0.00489 -0.00480
Mg2 0.00383 0.00731 -0.00126
Mg3 -0.03927 -0.07075 0.01711
Mg4 -0.00207 -0.00329 -0.00111
Mg5 0.01044 -0.00579 0.00494
S1 0.00552 0.00160 -0.00380
S2 0.00161 -0.00129 -0.00057
S3 -0.00030 -0.00203 -0.00154
S4 -0.00173 0.00187 -0.00373
S5 -0.00143 -0.00245 -0.00280
S6 0.00089 -0.00768 -0.00144
S7 -0.00012 0.00098 0.00167
S8 0.00078 0.00012 0.00029
S9 -0.00016 0.02519 0.01646
S10 -0.00022 -0.00026 -0.00013
S11 0.02419 0.01442 -0.01731
S12 -0.00003 -0.00092 0.00194
V1 0.01011 0.01803 -0.00020
V2 0.00493 0.00915 0.00330
V3 -0.00884 0.00646 -0.00493
V4 -0.00408 0.00366 -0.00268
Se1 0.00028 0.00080 0.00057

Mg3 moved by -0.00716 -0.01318 -0.00009
Mg1 0.00419 -0.00613 0.00607
Mg2 -0.00533 -0.00812 0.00169
Mg3 0.03804 0.07044 -0.01653
Mg4 0.00140 0.00425 0.00061
Mg5 -0.01008 0.00472 -0.00523
S1 -0.00545 -0.00170 0.00503
S2 0.00125 -0.00051 -0.00278
S3 0.00015 0.00060 0.00071
S4 0.00196 -0.00208 0.00162
S5 0.00007 -0.00037 -0.00202
S6 0.00023 0.00967 0.00319
S7 -0.00062 0.00166 -0.00015
S8 -0.00165 -0.00088 0.00227
S9 0.00012 -0.02781 -0.01810
S10 -0.00002 0.00275 0.00129
S11 -0.02220 -0.01275 0.01450
S12 0.00095 0.00028 -0.00062
V1 -0.01060 -0.01864 -0.00085
V2 -0.00567 -0.00849 -0.00071
V3 0.00889 -0.00581 0.00569
V4 0.00464 -0.00343 0.00503
Se1 -0.00029 0.00237 -0.00072

Mg3 moved by 0.00268 0.00414 0.01417
Mg1 -0.00168 -0.00570 0.00772
Mg2 0.00106 0.00051 0.00932
Mg3 -0.00866 -0.00680 -0.04484
Mg4 -0.00297 0.00171 0.00258
Mg5 0.00377 0.00297 -0.00978
S1 -0.00399 -0.00053 0.00812
S2 0.00131 -0.00013 -0.00291
S3 -0.00038 0.00018 0.00173
S4 0.01295 -0.00711 0.01010
S5 -0.00104 -0.00143 -0.00471
S6 0.00054 -0.00707 0.00223
S7 0.00043 0.00215 -0.00129
S8 0.00374 0.00104 0.00655
S9 -0.00047 0.02503 0.01963
S10 0.00062 0.00161 0.00456
S11 -0.00566 -0.00294 0.00562
S12 -0.00070 0.00032 -0.00276
V1 0.00966 0.00208 -0.01353
V2 0.00226 0.00117 0.01089
V3 -0.00916 -0.00167 -0.01424
V4 -0.00203 -0.00551 0.00515
Se1 0.00039 0.00010 -0.00014

Mg3 moved by -0.00268 -0.00414 -0.01417
Mg1 0.00161 0.00450 -0.00637
Mg2 -0.00259 -0.00133 -0.00886
Mg3 0.00912 0.00681 0.04347
Mg4 0.00225 -0.00077 -0.00306
Mg5 -0.00343 -0.00402 0.00944
S1 0.00436 0.00053 -0.00725
S2 0.00154 -0.00162 -0.00043
S3 0.00021 -0.00161 -0.00254
S4 -0.01320 0.00737 -0.01241
S5 -0.00033 -0.00141 -0.00010
S6 0.00056 0.00908 -0.00041
S7 -0.00121 0.00051 0.00278
S8 -0.00415 -0.00212 -0.00365
S9 0.00032 -0.02728 -0.02064
S10 -0.00083 0.00083 -0.00344
S11 0.00589 0.00352 -0.00706
S12 0.00158 -0.00102 0.00410
V1 -0.01011 -0.00264 0.01242
V2 -0.00300 -0.00049 -0.00819
V3 0.00920 0.00234 0.01498
V4 0.00261 0.00575 -0.00274
Se1 -0.00040 0.00307 -0.00001

Mg4 moved by 0.01500 0.00000 -0.00002
Mg1 -0.00344 -0.00075 0.00071
Mg2 0.00550 -0.00079 0.00016
Mg3 -0.00022 -0.00253 -0.00278
Mg4 -0.03761 0.00073 0.00064
Mg5 0.00091 0.00182 0.00273
S1 0.00236 0.00009 0.00057
S2 0.00441 -0.00460 0.00372
S3 -0.00007 -0.00042 -0.00010
S4 0.00083 -0.00068 -0.00009
S5 0.00227 0.00232 -0.00681
S6 0.00531 -0.00036 -0.00095
S7 0.00095 0.00043 0.00036
S8 -0.00099 -0.00021 0.00118
S9 -0.00097 -0.00058 -0.00070
S10 0.00293 0.00357 0.00052
S11 -0.00052 0.00096 -0.00188
S12 0.00063 0.00019 0.00053
V1 0.01182 -0.00052 -0.00046
V2 -0.00014 0.01117 0.00679
V3 -0.00882 -0.00037 0.00004
V4 0.00087 -0.01050 -0.00370
Se1 0.01400 0.00101 -0.00048

Mg4 moved by -0.01500 0.00000 0.00002
Mg1 0.00336 -0.00046 0.00063
Mg2 -0.00703 -0.00002 0.00018
Mg3 0.00045 0.00104 0.00158
Mg4 0.03690 0.00066 -0.00124
Mg5 -0.00055 -0.00290 -0.00305
S1 -0.00176 0.00012 0.00023
S2 -0.00110 0.00241 -0.00657
S3 -0.00013 -0.00102 -0.00073
S4 -0.00076 0.00063 -0.00212
S5 -0.00408 -0.00560 0.00247
S6 -0.00377 0.00262 0.00219
S7 -0.00172 0.00199 0.00100
S8 0.00017 -0.00058 0.00140
S9 0.00079 -0.00016 0.00020
S10 -0.00356 -0.00084 0.00018
S11 0.00086 -0.00031 0.00030
S12 0.00024 -0.00090 0.00080
V1 -0.01231 -0.00003 -0.00054
V2 -0.00063 -0.01054 -0.00417
V3 0.00888 0.00100 0.00072
V4 -0.00025 0.01076 0.00610
Se1 -0.01402 0.00214 0.00044

Mg4 moved by 0.00716 0.01318 0.00009
Mg1 -0.00199 0.00090 -0.00214
Mg2 0.00270 0.00488 0.00028
Mg3 -0.00258 -0.00396 0.00070
Mg4 -0.01790 -0.06376 -0.00856
Mg5 0.00306 -0.00199 0.00342
S1 0.00210 0.00219 0.00502
S2 -0.00119 0.00168 -0.00335
S3 -0.00013 -0.00213 0.00014
S4 -0.00012 -0.00006 -0.00078
S5 0.00400 0.00549 -0.00797
S6 0.00484 -0.00022 -0.00186
S7 0.00023 0.02543 0.01968
S8 -0.00081 -0.00136 0.00174
S9 -0.00057 -0.00209 0.00003
S10 -0.00004 0.00234 0.00005
S11 0.00037 -0.00017 -0.00073
S12 0.00102 0.00063 -0.00011
V1 0.00591 0.00955 -0.00128
V2 0.00955 0.01812 0.00236
V3 -0.00437 0.00302 -0.00357
V4 -0.01128 0.00759 -0.00465
Se1 0.00720 -0.00607 0.00160

Mg4 moved by -0.00716 -0.01318 -0.00009
Mg1 0.00193 -0.00209 0.00347
Mg2 -0.00423 -0.00562 0.00007
Mg3 0.00286 0.00250 -0.00191
Mg4 0.01763 0.06383 0.00741
Mg5 -0.00274 0.00097 -0.00375
S1 -0.00148 -0.00274 -0.00479
S2 0.00402 -0.00333 0.00000
S3 -0.00005 0.00070 -0.00096
S4 0.00019 -0.00002 -0.00143
S5 -0.00611 -0.00883 0.00378
S6 -0.00326 0.00240 0.00304
S7 -0.00120 -0.02111 -0.01712
S8 -0.00001 0.00051 0.00077
S9 0.00037 0.00138 -0.00052
S10 -0.00011 0.00000 0.00107
S11 -0.00002 0.00080 -0.00084
S12 -0.00020 -0.00134 0.00138
V1 -0.00636 -0.01010 0.00028
V2 -0.01031 -0.01751 0.00040
V3 0.00438 -0.00237 0.00434
V4 0.01191 -0.00720 0.00707
Se1 -0.00723 0.00917 -0.00176

Mg4 moved by 0.00268 0.00414 0.01417
Mg1 -0.00108 -0.00315 0.00686
Mg2 0.00084 -0.00015 0.00954
Mg3 -0.00347 -0.00125 0.00290
Mg4 -0.00612 -0.02852 -0.05043
Mg5 0.00419 0.00049 0.00503
S1 0.00182 0.00272 0.01031
S2 0.00598 -0.00607 0.00444
S3 -0.00137 -0.00050 -0.00359
S4 -0.00018 0.00094 -0.00418
S5 -0.00391 -0.00422 0.00199
S6 -0.00240 0.00139 0.00613
S7 0.00069 0.02551 0.02317
S8 -0.00043 -0.00181 0.00572
S9 0.00112 -0.00115 -0.00274
S10 0.00286 0.00303 0.00446
S11 0.00036 -0.00044 -0.00381
S12 0.00154 -0.00071 0.00287
V1 0.00272 0.00429 0.00860
V2 0.00697 0.00290 -0.01377
V3 -0.00222 -0.00282 0.00365
V4 -0.01049 0.00036 -0.01647
Se1 0.00257 0.00917 -0.00067

Mg4 moved by -0.00268 -0.00414 -0.01417
Mg1 0.00100 0.00193 -0.00554
Mg2 -0.00237 -0.00058 -0.00919
Mg3 0.00378 -0.00022 -0.00414
Mg4 0.00550 0.02889 0.05026
Mg5 -0.00393 -0.00155 -0.00542
S1 -0.00120 -0.00356 -0.01024
S2 -0.00286 0.00412 -0.00759
S3 0.00120 -0.00091 0.00274
S4 0.00025 -0.00103 0.00198
S5 0.00252 0.00138 -0.00682
S6 0.00356 0.00056 -0.00449
S7 -0.00156 -0.02130 -0.02105
S8 -0.00040 0.00099 -0.00318
S9 -0.00133 0.00044 0.00225
S10 -0.00337 -0.00042 -0.00359
S11 0.00000 0.00108 0.00223
S12 -0.00071 0.00000 -0.00159
V1 -0.00321 -0.00490 -0.00967
V2 -0.00772 -0.00232 0.01652
V3 0.00228 0.00350 -0.00288
V4 0.01110 -0.00002 0.01892
Se1 -0.00254 -0.00605 0.00052

Mg5 moved by 0.01500 0.00000 -0.00002
Mg1 0.00944 -0.00095 0.00067
Mg2 -0.00944 -0.00085 0.00015
Mg3 0.02122 -0.00053 -0.00083
Mg4 0.00038 0.00338 0.00307
Mg5 -0.07168 -0.00056 -0.00205
S1 0.00392 0.00115 0.00262
S2 0.00104 -0.00027 -0.00360
S3 -0.00011 -0.00108 -0.00023
S4 0.01792 0.00780 -0.01399
S5 -0.00031 -0.00185 -0.00141
S6 0.00006 0.00045 0.00084
S7 0.00011 0.00148 0.00119
S8 0.00436 -0.00189 0.00007
S9 -0.00003 -0.00035 -0.00004
S10 0.00132 0.00088 0.00120
S11 0.01842 -0.00704 0.01199
S12 -0.00034 0.00053 0.00055
V1 -0.00007 -0.01209 -0.00707
V2 -0.00889 0.00010 -0.00016
V3 0.00051 0.01138 0.00655
V4 0.01239 -0.00128 0.00075
Se1 -0.00024 0.00162 -0.00026

Mg5 moved by -0.01500 0.00000 0.00002
Mg1 -0.00953 -0.00027 0.00071
Mg2 0.00792 0.00000 0.00024
Mg3 -0.02095 -0.00094 -0.00039
Mg4 -0.00107 -0.00240 -0.00356
Mg5 0.07207 -0.00160 0.00256
S1 -0.00278 -0.00135 -0.00139
S2 0.00184 -0.00151 0.00027
S3 -0.00007 -0.00012 -0.00045
S4 -0.01687 -0.00708 0.01089
S5 -0.00107 -0.00100 -0.00340
S6 0.00104 0.00146 0.00085
S7 -0.00084 0.00120 0.00033
S8 -0.00572 0.00077 0.00298
S9 -0.00019 -0.00038 -0.00047
S10 -0.00155 0.00154 -0.00009
S11 -0.01911 0.00852 -0.01450
S12 0.00120 -0.00118 0.00074
V1 -0.00043 0.01150 0.00601
V2 0.00815 0.00052 0.00282
V3 -0.00043 -0.01074 -0.00578
V4 -0.01182 0.00151 0.00155
Se1 0.00023 0.00155 0.00010

Mg5 moved by 0.00716 0.01318 0.00009
Mg1 0.00474 0.00687 -0.00010
Mg2 -0.00516 0.00354 -0.00543
Mg3 0.01023 -0.00590 0.00402
Mg4 0.00212 -0.00078 0.00269
Mg5 -0.03416 -0.06140 0.00924
S1 0.00048 0.00173 -0.00028
S2 0.00199 -0.00087 -0.00228
S3 -0.00045 0.01754 0.01447
S4 0.01769 0.00795 -0.01549
S5 -0.00089 -0.00213 -0.00193
S6 -0.00015 -0.00070 0.00051
S7 -0.00124 0.00036 0.00128
S8 0.00358 -0.00243 -0.00201
S9 0.00007 -0.00149 -0.00112
S10 0.00058 -0.00193 0.00352
S11 -0.00028 0.00104 -0.00244
S12 -0.00076 -0.00177 0.00265
V1 -0.01087 0.00661 -0.00668
V2 -0.00503 0.00407 -0.00377
V3 0.01028 0.01780 0.00099
V4 0.00761 0.01055 0.00180
Se1 -0.00038 0.00133 0.00038

Mg5 moved by -0.00716 -0.01318 -0.00009
Mg1 -0.00482 -0.00813 0.00146
Mg2 0.00361 -0.00438 0.00578
Mg3 -0.00999 0.00444 -0.00521
Mg4 -0.00278 0.00170 -0.00318
Mg5 0.03360 0.06107 -0.00860
S1 0.00006 -0.00155 0.00095
S2 0.00087 -0.00092 -0.00107
S3 0.00044 -0.02044 -0.01624
S4 -0.01644 -0.00737 0.01227
S5 -0.00048 -0.00072 -0.00287
S6 0.00125 0.00262 0.00117
S7 0.00052 0.00231 0.00023
S8 -0.00498 0.00135 0.00513
S9 -0.00028 0.00077 0.00062
S10 -0.00083 0.00491 -0.00195
S11 0.00084 -0.00051 0.00100
S12 0.00163 0.00111 -0.00133
V1 0.01036 -0.00721 0.00562
V2 0.00432 -0.00346 0.00649
V3 -0.01019 -0.01716 -0.00023
V4 -0.00707 -0.01029 0.00049
Se1 0.00037 0.00184 -0.00053

Mg5 moved by 0.00268 0.00414 0.01417
Mg1 0.00179 -0.00038 0.01080
Mg2 -0.00245 -0.00646 0.00899
Mg3 0.00387 0.00321 -0.01037
Mg4 0.00322 0.00251 0.00482
Mg5 -0.01473 -0.00835 -0.05262
S1 0.00431 0.00029 0.00651
S2 0.00183 -0.00060 -0.00395
S3 -0.00020 0.01880 0.01756
S4 -0.00638 -0.00317 0.00621
S5 -0.00058 -0.00034 -0.00384
S6 -0.00035 0.00122 0.00453
S7 -0.00244 0.00201 -0.00222
S8 -0.00435 -0.00205 0.00610
S9 0.00017 0.00058 0.00235
S10 0.00080 0.00067 0.00893
S11 0.01362 -0.00579 0.01153
S12 0.00100 -0.00102 -0.00205
V1 -0.01102 -0.00167 -0.01636
V2 -0.00146 -0.00475 0.00400
V3 0.01013 0.00289 -0.01241
V4 0.00348 0.00178 0.01188
Se1 -0.00026 0.00065 -0.00037

Mg5 moved by -0.00268 -0.00414 -0.01417
Mg1 -0.00189 -0.00089 -0.00946
Mg2 0.00093 0.00570 -0.00863
Mg3 -0.00363 -0.00467 0.00918
Mg4 -0.00382 -0.00154 -0.00523
Mg5 0.01512 0.00772 0.05210
S1 -0.00333 -0.00039 -0.00551
S2 0.00104 -0.00119 0.00060
S3 0.00009 -0.02153 -0.01890
S4 0.00642 0.00315 -0.00832
S5 -0.00078 -0.00250 -0.00098
S6 0.00146 0.00071 -0.00285
S7 0.00170 0.00063 0.00375
S8 0.00344 0.00120 -0.00347
S9 -0.00039 -0.00132 -0.00283
S10 -0.00103 0.00252 -0.00726
S11 -0.01372 0.00685 -0.01331
S12 -0.00011 0.00034 0.00338
V1 0.01054 0.00109 0.01526
V2 0.00069 0.00535 -0.00137
V3 -0.01007 -0.00225 0.01314
V4 -0.00291 -0.00152 -0.00953
Se1 0.00025 0.00253 0.00023

S1 moved by 0.01500 0.00000 -0.00002
Mg1 0.00134 -0.00169 -0.00026
Mg2 -0.00158 0.00031 0.00044
Mg3 0.00699 0.00220 -0.00739
Mg4 0.00173 0.00135 0.00065
Mg5 0.00322 -0.00196 0.00346
S1 -0.08681 0.00123 -0.00116
S2 0.00319 0.00049 0.00263
S3 0.00263 0.00579 0.00650
S4 -0.00201 -0.00040 -0.00047
S5 0.00220 -0.00091 -0.00683
S6 0.00374 0.01020 0.00300
S7 0.00438 0.00022 0.00150
S8 0.02720 -0.00182 0.00162
S9 0.00202 -0.00600 -0.00578
S10 0.00337 -0.00945 -0.00247
S11 -0.00085 0.00025 -0.00077
S12 -0.00371 -0.00209 0.00154
V1 0.00866 -0.00062 -0.00087
V2 0.01227 0.00258 -0.00821
V3 -0.00182 0.00056 0.00087
V4 0.01443 -0.00197 0.01195
Se1 -0.00058 0.00177 0.00006

S1 moved by -0.01500 0.00000 0.00002
Mg1 -0.00140 0.00048 0.00155
Mg2 0.00003 -0.00113 -0.00010
Mg3 -0.00605 -0.00331 0.00554
Mg4 -0.00240 -0.00046 -0.00120
Mg5 -0.00348 0.00124 -0.00430
S1 0.08718 -0.00030 0.00140
S2 -0.00033 -0.00230 -0.00599
S3 -0.00280 -0.00728 -0.00739
S4 0.00208 0.00019 -0.00157
S5 -0.00360 -0.00193 0.00206
S6 -0.00264 -0.00830 -0.00138
S7 -0.00493 0.00245 0.00006
S8 -0.02795 0.00093 0.00105
S9 -0.00227 0.00521 0.00522
S10 -0.00362 0.01198 0.00364
S11 0.00120 0.00043 -0.00081
S12 0.00469 0.00162 -0.00045
V1 -0.00915 0.00013 -0.00014
V2 -0.01416 -0.00264 0.01183
V3 0.00192 0.00013 -0.00005
V4 -0.01289 0.00146 -0.00875
Se1 0.00057 0.00138 -0.00022

S1 moved by 0.00716 0.01318 0.00009
Mg1 -0.00116 -0.00089 0.00076
Mg2 0.00057 0.00078 0.00033
Mg3 0.00294 0.00266 -0.00488
Mg4 0.00062 0.00377 0.00274
Mg5 0.00289 -0.00027 0.00159
S1 -0.04028 -0.06730 0.00684
S2 0.00587 -0.00168 0.00468
S3 0.00294 0.00216 0.00381
S4 -0.00114 0.00505 -0.00772
S5 -0.00273 -0.00128 -0.00100
S6 0.01064 0.01923 0.00127
S7 0.00089 0.00155 -0.00215
S8 0.01314 -0.00413 0.00538
S9 -0.00112 -0.00235 -0.00112
S10 -0.00723 0.01038 -0.00172
S11 -0.00032 0.00285 0.00149
S12 -0.00015 0.00164 -0.00603
V1 0.00418 0.01109 0.00513
V2 0.00984 0.01071 -0.01044
V3 -0.00081 -0.00113 0.00123
V4 0.00037 0.00811 -0.00001
Se1 0.00003 -0.00091 -0.00021

S1 moved by -0.00716 -0.01318 -0.00009
Mg1 0.00110 -0.00035 0.00057
Mg2 -0.00212 -0.00165 0.00003
Mg3 -0.00210 -0.00387 0.00311
Mg4 -0.00132 -0.00211 -0.00265
Mg5 -0.00250 -0.00085 -0.00183
S1 0.04148 0.06813 -0.00618
S2 -0.00298 -0.00018 -0.00800
S3 -0.00312 -0.00359 -0.00466
S4 0.00116 -0.00507 0.00546
S5 0.00143 -0.00150 -0.00391
S6 -0.00952 -0.01723 0.00040
S7 -0.00161 0.00113 0.00372
S8 -0.01395 0.00335 -0.00277
S9 0.00084 0.00174 0.00075
S10 0.00699 -0.00786 0.00289
S11 0.00071 -0.00222 -0.00312
S12 0.00114 -0.00219 0.00735
V1 -0.00477 -0.01287 -0.00693
V2 -0.01169 -0.01079 0.01393
V3 0.00091 0.00178 -0.00044
V4 -0.00003 -0.00784 0.00224
Se1 -0.00005 0.00408 0.00005

S1 moved by 0.00268 0.00414 0.01417
Mg1 0.00155 -0.00096 -0.00566
Mg2 -0.00217 0.00063 -0.00639
Mg3 -0.00265 -0.00225 0.00713
Mg4 0.00020 0.00702 0.00973
Mg5 0.00281 -0.00211 0.00647
S1 -0.01649 -0.01263 -0.09511
S2 0.00712 -0.00158 0.00755
S3 0.00638 0.00712 0.00884
S4 -0.00031 -0.00568 0.00541
S5 -0.00542 -0.00409 0.00561
S6 0.00596 0.00571 -0.00573
S7 0.00051 -0.00271 0.00087
S8 0.00423 0.00102 -0.00629
S9 -0.00484 0.00538 0.00610
S10 -0.00426 0.00162 -0.00709
S11 0.00009 0.00348 0.00147
S12 -0.00217 -0.00875 0.01103
V1 0.00158 0.00220 0.01272
V2 0.00024 0.00262 0.01565
V3 -0.00019 0.00019 0.00619
V4 0.00827 0.00215 0.01985
Se1 -0.00044 0.00164 0.00167

S1 moved by -0.00268 -0.00414 -0.01417
Mg1 -0.00164 -0.00024 0.00700
Mg2 0.00065 -0.00140 0.00678
Mg3 0.00315 0.00093 -0.00842
Mg4 -0.00090 -0.00505 -0.00949
Mg5 -0.00290 0.00133 -0.00707
S1 0.01680 0.01313 0.09572
S2 -0.00406 -0.00015 -0.01068
S3 -0.00669 -0.00869 -0.00983
S4 0.00039 0.00568 -0.00767
S5 0.00390 0.00125 -0.01030
S6 -0.00486 -0.00381 0.00739
S7 -0.00119 0.00538 0.00059
S8 -0.00508 -0.00182 0.00880
S9 0.00468 -0.00614 -0.00664
S10 0.00406 0.00076 0.00823
S11 0.00028 -0.00289 -0.00305
S12 0.00297 0.00792 -0.00966
V1 -0.00212 -0.00393 -0.01467
V2 -0.00100 -0.00204 -0.01274
V3 0.00026 0.00046 -0.00549
V4 -0.00713 -0.00212 -0.01701
Se1 0.00043 0.00146 -0.00180

S2 moved by 0.01500 0.00000 -0.00002
Mg1 -0.00131 -0.00310 -0.00287
Mg2 0.00109 -0.00251 0.00191
Mg3 0.00059 -0.00079 -0.00080
Mg4 0.00215 -0.00383 0.00498
Mg5 -0.00023 0.00033 0.00010
S1 0.00207 0.00408 0.00476
S2 -0.11816 -0.04132 0.00685
S3 0.00145 -0.00130 -0.00310
S4 0.00003 -0.00016 -0.00036
S5 0.02493 -0.00424 -0.00319
S6 0.00064 -0.00072 0.00177
S7 0.00249 -0.01078 -0.00291
S8 0.00019 -0.00019 -0.00098
S9 0.00085 0.00132 0.00121
S10 -0.00122 0.00134 0.00013
S11 -0.00080 0.00040 -0.00016
S12 0.00411 0.02854 0.00327
V1 0.00151 -0.00183 -0.00061
V2 0.00154 0.00128 0.00590
V3 -0.00116 0.00014 0.00023
V4 0.00923 -0.00432 -0.00305
Se1 0.07003 0.03764 -0.01304

S2 moved by -0.01500 0.00000 0.00002
Mg1 0.00105 0.00186 0.00436
Mg2 -0.00235 0.00159 -0.00124
Mg3 -0.00032 -0.00069 -0.00042
Mg4 -0.00336 0.00515 -0.00596
Mg5 0.00057 -0.00137 -0.00042
S1 -0.00146 -0.00403 -0.00402
S2 0.11730 0.03561 -0.00957
S3 -0.00161 -0.00011 0.00234
S4 0.00005 0.00008 -0.00185
S5 -0.02590 0.00175 -0.00166
S6 0.00045 0.00260 -0.00006
S7 -0.00333 0.01348 0.00438
S8 -0.00102 -0.00067 0.00348
S9 -0.00107 -0.00201 -0.00168
S10 0.00102 0.00104 0.00094
S11 0.00115 0.00028 -0.00147
S12 -0.00331 -0.02965 -0.00195
V1 -0.00196 0.00125 -0.00046
V2 -0.00235 -0.00062 -0.00325
V3 0.00120 0.00050 0.00055
V4 -0.00869 0.00492 0.00557
Se1 -0.06606 -0.03094 0.01239

S2 moved by 0.00716 0.01318 0.00009
Mg1 -0.00181 -0.00155 -0.00367
Mg2 0.00190 -0.00040 0.00092
Mg3 -0.00047 -0.00068 0.00016
Mg4 -0.00208 0.00246 -0.00302
Mg5 0.00053 -0.00043 0.00017
S1 0.00235 0.00058 0.00204
S2 -0.09183 -0.12246 -0.00778
S3 0.00014 -0.00117 -0.00092
S4 -0.00031 -0.00047 -0.00094
S5 0.01362 -0.01908 -0.00196
S6 0.00089 0.00001 -0.00103
S7 -0.00981 0.00939 0.00190
S8 -0.00159 -0.00013 -0.00168
S9 0.00017 0.00033 -0.00120
S10 -0.00026 0.00218 0.00115
S11 0.00050 0.00261 -0.00418
S12 0.00251 0.02545 0.00161
V1 -0.00053 -0.00026 0.00048
V2 0.00540 0.00259 0.00750
V3 0.00044 -0.00004 0.00095
V4 0.00030 0.02733 0.02226
Se1 0.07992 0.07377 -0.01275

S2 moved by -0.00716 -0.01318 -0.00009
Mg1 0.00142 0.00018 0.00525
Mg2 -0.00333 -0.00042 -0.00055
Mg3 0.00073 -0.00079 -0.00131
Mg4 0.00137 -0.00154 0.00246
Mg5 -0.00016 -0.00072 -0.00050
S1 -0.00183 -0.00045 -0.00138
S2 0.08817 0.11755 0.00623
S3 -0.00029 -0.00028 0.00008
S4 0.00035 0.00042 -0.00123
S5 -0.01483 0.01620 -0.00291
S6 0.00018 0.00185 0.00265
S7 0.00958 -0.00664 -0.00028
S8 0.00074 -0.00049 0.00438
S9 -0.00040 -0.00109 0.00066
S10 0.00002 0.00049 0.00017
S11 -0.00010 -0.00194 0.00266
S12 -0.00151 -0.02606 -0.00030
V1 -0.00006 -0.00029 -0.00156
V2 -0.00627 -0.00207 -0.00456
V3 -0.00031 0.00068 -0.00024
V4 0.00002 -0.02843 -0.02166
Se1 -0.07348 -0.06618 0.01192

S2 moved by 0.00268 0.00414 0.01417
Mg1 -0.00171 -0.00181 0.00625
Mg2 -0.00207 -0.00134 0.00255
Mg3 0.00172 -0.00048 -0.00201
Mg4 0.00392 -0.00343 0.00534
Mg5 -0.00156 -0.00012 -0.00208
S1 0.00499 0.00480 0.00798
S2 -0.02251 -0.04945 -0.08540
S3 -0.00199 0.00009 0.00465
S4 -0.00017 -0.00031 -0.00105
S5 0.00465 -0.00522 -0.00770
S6 -0.00055 -0.00193 0.00168
S7 -0.00402 -0.00028 -0.00278
S8 -0.00320 0.00089 0.00428
S9 0.00195 0.00160 0.00395
S10 -0.00083 0.00290 0.00295
S11 -0.00007 -0.00228 0.00330
S12 0.00014 0.00316 -0.00094
V1 0.00021 -0.00219 -0.00330
V2 0.00162 0.00177 0.00517
V3 0.00021 0.00153 -0.00060
V4 -0.00141 0.03113 0.04262
Se1 0.02068 0.02100 0.01520

S2 moved by -0.00268 -0.00414 -0.01417
Mg1 0.00138 0.00044 -0.00484
Mg2 0.00076 0.00042 -0.00206
Mg3 -0.00145 -0.00101 0.00084
Mg4 -0.00487 0.00457 -0.00604
Mg5 0.00191 -0.00098 0.00177
S1 -0.00455 -0.00479 -0.00740
S2 0.02539 0.05031 0.08428
S3 0.00179 -0.00155 -0.00542
S4 0.00023 0.00025 -0.00116
S5 -0.00599 0.00248 0.00286
S6 0.00162 0.00383 -0.00008
S7 0.00348 0.00308 0.00437
S8 0.00244 -0.00167 -0.00179
S9 -0.00209 -0.00230 -0.00428
S10 0.00060 -0.00044 -0.00177
S11 0.00043 0.00296 -0.00489
S12 0.00068 -0.00395 0.00218
V1 -0.00074 0.00164 0.00224
V2 -0.00237 -0.00129 -0.00228
V3 -0.00012 -0.00086 0.00138
V4 0.00203 -0.03324 -0.04226
Se1 -0.02054 -0.01789 -0.01564

S3 moved by 0.01500 0.00000 -0.00002
Mg1 0.00027 -0.00024 0.00122
Mg2 -0.00181 -0.00016 0.00027
Mg3 0.00000 -0.00092 -0.00083
Mg4 -0.00031 0.00042 -0.00163
Mg5 0.00015 -0.00111 -0.00019
S1 0.00301 0.00199 0.00624
S2 0.00297 -0.00145 -0.00380
S3 -0.09783 0.00028 -0.00142
S4 0.00348 0.00767 -0.00171
S5 0.00032 -0.00083 0.00004
S6 0.00106 0.00103 0.00119
S7 -0.00033 0.00202 0.00127
S8 0.00360 -0.00111 -0.00485
S9 0.02268 -0.00052 0.00006
S10 0.01178 -0.00027 0.00064
S11 0.00348 -0.00751 -0.00037
S12 0.00007 -0.00083 0.00059
V1 0.02422 -0.01469 0.01847
V2 0.00095 -0.00042 0.00169
V3 0.02405 0.01350 -0.01815
V4 -0.00126 0.00133 0.00192
Se1 -0.00056 0.00179 -0.00065

S3 moved by -0.01500 0.00000 0.00002
Mg1 -0.00033 -0.00071 0.00028
Mg2 0.00028 -0.00057 0.00015
Mg3 0.00030 -0.00054 -0.00037
Mg4 -0.00036 0.00051 0.00104
Mg5 0.00017 -0.00007 -0.00016
S1 -0.00243 -0.00189 -0.00540
S2 -0.00011 -0.00024 0.00047
S3 0.09768 0.00066 -0.00265
S4 -0.00339 -0.00776 -0.00055
S5 -0.00171 -0.00205 -0.00487
S6 -0.00001 0.00083 0.00051
S7 -0.00044 0.00076 0.00020
S8 -0.00440 0.00026 0.00732
S9 -0.02283 -0.00024 -0.00052
S10 -0.01198 0.00255 0.00048
S11 -0.00313 0.00815 -0.00124
S12 0.00073 0.00007 0.00068
V1 -0.02325 0.01287 -0.01803
V2 -0.00169 0.00098 0.00112
V3 -0.02554 -0.01404 0.02047
V4 0.00191 -0.00092 0.00055
Se1 0.00054 0.00137 0.00052

S3 moved by 0.00716 0.01318 0.00009
Mg1 0.00048 0.03319 0.02526
Mg2 -0.00126 -0.00036 -0.00045
Mg3 -0.00009 -0.00208 0.00053
Mg4 -0.00005 -0.00112 -0.00032
Mg5 -0.00034 0.01918 0.01367
S1 0.00743 0.00068 0.00963
S2 0.00161 -0.00134 -0.00171
S3 -0.04595 -0.12653 -0.01661
S4 0.01176 0.01659 -0.00434
S5 0.00050 -0.00160 -0.00080
S6 0.00168 0.00390 -0.00546
S7 -0.00028 0.00084 0.00058
S8 -0.00495 -0.00305 0.00455
S9 0.01082 -0.00224 0.00102
S10 0.00505 -0.00024 -0.00360
S11 -0.00814 0.00917 -0.00377
S12 -0.00042 -0.00093 0.00167
V1 -0.00473 0.01747 -0.00320
V2 -0.00007 0.00167 0.00071
V3 0.02684 0.02970 -0.01913
V4 0.00035 0.00516 0.00099
Se1 -0.00026 0.00196 0.00078

S3 moved by -0.00716 -0.01318 -0.00009
Mg1 -0.00037 -0.03598 -0.02548
Mg2 -0.00024 -0.00045 0.00085
Mg3 0.00032 0.00061 -0.00172
Mg4 -0.00062 0.00207 -0.00018
Mg5 0.00048 -0.01878 -0.01299
S1 -0.00675 -0.00058 -0.00875
S2 0.00123 -0.00043 -0.00158
S3 0.04778 0.12584 0.01482
S4 -0.01180 -0.01671 0.00214
S5 -0.00188 -0.00123 -0.00401
S6 -0.00055 -0.00198 0.00723
S7 -0.00046 0.00186 0.00091
S8 0.00417 0.00223 -0.00200
S9 -0.01105 0.00144 -0.00153
S10 -0.00540 0.00270 0.00476
S11 0.00854 -0.00848 0.00215
S12 0.00128 0.00026 -0.00037
V1 0.00413 -0.01770 0.00207
V2 -0.00068 -0.00111 0.00196
V3 -0.02858 -0.02991 0.02126
V4 0.00019 -0.00489 0.00138
Se1 0.00024 0.00122 -0.00090

S3 moved by 0.00268 0.00414 0.01417
Mg1 0.00063 0.03230 0.02383
Mg2 -0.00099 0.00020 -0.00070
Mg3 -0.00003 -0.00234 0.00226
Mg4 0.00006 0.00041 -0.00367
Mg5 0.00012 0.02244 0.01769
S1 0.00927 0.00125 0.01134
S2 -0.00099 -0.00023 0.00350
S3 -0.01755 -0.05575 -0.11671
S4 0.00706 0.00756 -0.00589
S5 0.00206 -0.00038 0.00263
S6 -0.00045 -0.00416 0.00702
S7 0.00036 0.00107 0.00204
S8 -0.00957 -0.00139 0.01012
S9 0.00378 0.00082 -0.00240
S10 0.00294 -0.00354 0.00168
S11 -0.00565 0.00521 -0.00528
S12 -0.00020 -0.00058 0.00195
V1 0.02164 -0.00756 0.03002
V2 -0.00035 -0.00076 -0.00114
V3 -0.01204 -0.00078 0.02289
V4 0.00025 0.00323 -0.00182
Se1 -0.00035 0.00298 0.00066

S3 moved by -0.00268 -0.00414 -0.01417
Mg1 -0.00064 -0.03598 -0.02394
Mg2 -0.00053 -0.00094 0.00107
Mg3 0.00031 0.00087 -0.00344
Mg4 -0.00071 0.00051 0.00313
Mg5 0.00012 -0.02206 -0.01748
S1 -0.00845 -0.00111 -0.01034
S2 0.00390 -0.00150 -0.00686
S3 0.01654 0.05619 0.11661
S4 -0.00705 -0.00772 0.00376
S5 -0.00352 -0.00249 -0.00754
S6 0.00148 0.00593 -0.00530
S7 -0.00109 0.00167 -0.00058
S8 0.00858 0.00057 -0.00757
S9 -0.00401 -0.00152 0.00196
S10 -0.00305 0.00591 -0.00057
S11 0.00603 -0.00462 0.00376
S12 0.00099 -0.00013 -0.00069
V1 -0.02123 0.00639 -0.03089
V2 -0.00036 0.00133 0.00401
V3 0.01199 0.00132 -0.02252
V4 0.00035 -0.00279 0.00427
Se1 0.00034 0.00017 -0.00080

S4 moved by 0.01500 0.00000 -0.00002
Mg1 0.01872 0.01184 -0.01350
Mg2 0.01802 -0.00934 0.01612
Mg3 0.02147 -0.01475 0.01370
Mg4 0.00046 -0.00013 -0.00046
Mg5 0.01706 0.00915 -0.01273
S1 -0.00175 -0.00009 0.00041
S2 0.00142 -0.00124 -0.00177
S3 0.00335 0.01083 0.00307
S4 -0.13743 0.00284 -0.00342
S5 -0.00142 -0.00174 -0.00180
S6 0.00167 0.00610 0.00629
S7 0.00000 0.00161 0.00395
S8 -0.00187 -0.00051 0.00084
S9 0.00398 -0.01269 -0.00407
S10 0.00199 -0.00484 -0.00536
S11 0.03708 -0.00005 -0.00085
S12 0.00260 -0.00075 -0.00268
V1 -0.00209 -0.00044 -0.00067
V2 0.00140 -0.00116 -0.00019
V3 0.01578 0.00035 0.00079
V4 -0.00022 0.00247 0.00247
Se1 -0.00021 0.00255 -0.00013

S4 moved by -0.01500 0.00000 0.00002
Mg1 -0.01775 -0.01221 0.01389
Mg2 -0.02066 0.00922 -0.01684
Mg3 -0.02015 0.01227 -0.01400
Mg4 -0.00112 0.00110 -0.00005
Mg5 -0.01772 -0.01103 0.01332
S1 0.00233 0.00031 0.00024
S2 0.00145 -0.00054 -0.00158
S3 -0.00354 -0.01223 -0.00388
S4 0.13747 -0.00266 0.00153
S5 0.00005 -0.00115 -0.00294
S6 -0.00057 -0.00413 -0.00453
S7 -0.00075 0.00107 -0.00247
S8 0.00104 -0.00031 0.00174
S9 -0.00419 0.01206 0.00359
S10 -0.00221 0.00735 0.00658
S11 -0.03668 0.00072 -0.00071
S12 -0.00171 0.00009 0.00395
V1 0.00160 -0.00019 -0.00043
V2 -0.00218 0.00172 0.00285
V3 -0.01573 0.00014 -0.00014
V4 0.00082 -0.00224 -0.00010
Se1 0.00019 0.00062 -0.00001

S4 moved by 0.00716 0.01318 0.00009
Mg1 0.01967 0.01519 -0.01598
Mg2 -0.00004 0.00206 -0.00086
Mg3 -0.00002 0.00033 -0.00095
Mg4 -0.00053 0.00049 0.00057
Mg5 0.01432 0.00805 -0.01115
S1 -0.00092 0.00519 -0.00630
S2 0.00133 -0.00146 -0.00184
S3 0.00833 0.01776 0.00329
S4 -0.06327 -0.09112 0.01393
S5 -0.00065 0.00118 -0.00574
S6 0.00189 0.00199 0.00369
S7 0.00045 0.00088 0.00335
S8 -0.00124 0.00209 0.00462
S9 -0.00565 0.00672 0.00047
S10 0.00007 -0.00300 -0.00191
S11 0.01812 -0.00323 0.00055
S12 0.00193 0.00000 -0.00148
V1 -0.00103 0.00058 -0.00069
V2 -0.00181 0.00037 -0.00020
V3 0.00670 0.03448 0.01582
V4 0.00195 0.00042 0.00180
Se1 0.00040 0.00105 -0.00099

S4 moved by -0.00716 -0.01318 -0.00009
Mg1 -0.01838 -0.01566 0.01618
Mg2 -0.00129 -0.00296 0.00138
Mg3 0.00013 -0.00165 -0.00030
Mg4 -0.00014 0.00047 -0.00108
Mg5 -0.01519 -0.00976 0.01189
S1 0.00156 -0.00506 0.00707
S2 0.00155 -0.00034 -0.00150
S3 -0.00848 -0.01910 -0.00403
S4 0.06319 0.08920 -0.01744
S5 -0.00075 -0.00399 0.00090
S6 -0.00077 -0.00008 -0.00198
S7 -0.00118 0.00179 -0.00182
S8 0.00038 -0.00285 -0.00194
S9 0.00542 -0.00751 -0.00098
S10 -0.00028 0.00544 0.00302
S11 -0.01777 0.00389 -0.00214
S12 -0.00105 -0.00065 0.00284
V1 0.00052 -0.00111 -0.00036
V2 0.00103 0.00023 0.00280
V3 -0.00670 -0.03221 -0.01385
V4 -0.00140 -0.00019 0.00052
Se1 -0.00041 0.00210 0.00084

S4 moved by 0.00268 0.00414 0.01417
Mg1 -0.00243 -0.00254 0.00465
Mg2 0.01086 -0.00591 0.01212
Mg3 0.01327 -0.01069 0.01149
Mg4 0.00058 0.00033 -0.00320
Mg5 -0.00644 -0.00609 0.00782
S1 0.00037 -0.00576 0.00685
S2 0.00210 -0.00131 -0.00174
S3 0.00209 0.00224 -0.00296
S4 -0.02590 -0.01062 -0.09087
S5 -0.00165 -0.00416 0.00273
S6 0.00377 0.00786 0.00915
S7 0.00315 0.00137 0.00761
S8 -0.00078 0.00294 0.00433
S9 -0.00081 -0.00186 -0.00419
S10 -0.00321 0.00701 0.00798
S11 0.00700 0.00080 -0.00571
S12 -0.00173 -0.00040 0.00664
V1 -0.00067 -0.00007 0.00187
V2 0.00027 -0.00173 -0.00464
V3 0.00244 0.02666 0.03246
V4 -0.00196 0.00045 -0.00258
Se1 -0.00032 0.00145 0.00019

S4 moved by -0.00268 -0.00414 -0.01417
Mg1 0.00232 0.00135 -0.00329
Mg2 -0.01315 0.00564 -0.01220
Mg3 -0.01262 0.00884 -0.01254
Mg4 -0.00125 0.00062 0.00271
Mg5 0.00672 0.00496 -0.00817
S1 0.00021 0.00584 -0.00609
S2 0.00076 -0.00047 -0.00159
S3 -0.00226 -0.00370 0.00213
S4 0.02650 0.00824 0.08751
S5 0.00028 0.00136 -0.00757
S6 -0.00259 -0.00582 -0.00730
S7 -0.00397 0.00129 -0.00621
S8 -0.00004 -0.00367 -0.00178
S9 0.00059 0.00111 0.00367
S10 0.00293 -0.00450 -0.00679
S11 -0.00668 -0.00017 0.00414
S12 0.00265 -0.00028 -0.00538
V1 0.00018 -0.00051 -0.00289
V2 -0.00101 0.00233 0.00731
V3 -0.00243 -0.02397 -0.03027
V4 0.00254 -0.00021 0.00496
Se1 0.00032 0.00172 -0.00034

S5 moved by 0.01500 0.00000 -0.00002
Mg1 0.00048 0.00113 0.00555
Mg2 -0.00079 0.00113 -0.00022
Mg3 -0.00026 -0.00138 -0.00071
Mg4 0.00313 0.00475 -0.00568
Mg5 0.00054 -0.00098 0.00000
S1 0.00321 -0.00388 -0.00399
S2 0.02661 0.00170 -0.00154
S3 0.00092 0.00008 0.00215
S4 -0.00070 0.00045 -0.00216
S5 -0.11205 0.03301 -0.01298
S6 -0.00013 0.00121 0.00290
S7 0.00210 0.01312 0.00425
S8 0.00054 -0.00077 0.00434
S9 0.00093 -0.00182 -0.00125
S10 0.00025 0.00254 -0.00053
S11 0.00003 0.00010 -0.00123
S12 0.00761 -0.03233 -0.00113
V1 0.00075 0.00139 -0.00041
V2 0.00587 0.00761 0.00359
V3 -0.00051 0.00035 0.00004
V4 0.00233 0.00003 -0.00293
Se1 0.05916 -0.02742 0.01194

S5 moved by -0.01500 0.00000 0.00002
Mg1 -0.00032 -0.00242 -0.00400
Mg2 -0.00096 -0.00204 0.00081
Mg3 0.00053 -0.00011 -0.00049
Mg4 -0.00324 -0.00340 0.00472
Mg5 -0.00022 -0.00008 -0.00030
S1 -0.00256 0.00398 0.00467
S2 -0.02420 -0.00306 -0.00182
S3 -0.00109 -0.00150 -0.00293
S4 0.00078 -0.00047 -0.00012
S5 0.11403 -0.03971 0.00865
S6 0.00122 0.00071 -0.00118
S7 -0.00294 -0.01052 -0.00272
S8 -0.00138 -0.00006 -0.00180
S9 -0.00115 0.00111 0.00077
S10 -0.00046 -0.00016 0.00165
S11 0.00030 0.00056 -0.00034
S12 -0.00669 0.03119 0.00259
V1 -0.00123 -0.00195 -0.00067
V2 -0.00657 -0.00669 -0.00098
V3 0.00055 0.00031 0.00073
V4 -0.00162 0.00031 0.00529
Se1 -0.06280 0.03398 -0.01253

S5 moved by 0.00716 0.01318 0.00009
Mg1 0.00052 0.00016 -0.00065
Mg2 -0.00371 -0.00098 0.00034
Mg3 0.00027 -0.00222 -0.00041
Mg4 0.00495 0.00794 -0.00787
Mg5 -0.00006 -0.00119 0.00114
S1 0.00209 -0.00194 -0.00409
S2 0.01073 -0.01596 0.00002
S3 0.00097 -0.00083 0.00187
S4 -0.00056 0.00289 -0.00490
S5 -0.02295 -0.09016 -0.02165
S6 -0.00043 0.00446 0.00424
S7 0.00919 0.02026 0.00578
S8 0.00087 0.00053 0.00288
S9 0.00095 -0.00124 -0.00245
S10 -0.00044 0.00229 -0.00160
S11 -0.00007 0.00003 -0.00053
S12 0.00029 0.00343 -0.00146
V1 0.00100 0.00169 -0.00028
V2 0.01217 0.03081 0.02563
V3 -0.00100 0.00084 0.00042
V4 -0.00307 0.00030 0.00352
Se1 -0.01174 0.03890 0.00008

S5 moved by -0.00716 -0.01318 -0.00009
Mg1 -0.00060 -0.00129 0.00185
Mg2 0.00187 0.00004 0.00033
Mg3 0.00004 0.00077 -0.00080
Mg4 -0.00495 -0.00648 0.00666
Mg5 0.00036 0.00016 -0.00146
S1 -0.00153 0.00202 0.00494
S2 -0.00825 0.01410 -0.00340
S3 -0.00112 -0.00061 -0.00265
S4 0.00064 -0.00296 0.00267
S5 0.02135 0.08917 0.01909
S6 0.00151 -0.00263 -0.00265
S7 -0.01002 -0.01770 -0.00446
S8 -0.00170 -0.00136 -0.00040
S9 -0.00117 0.00052 0.00194
S10 0.00023 0.00013 0.00262
S11 0.00042 0.00061 -0.00105
S12 0.00059 -0.00481 0.00279
V1 -0.00147 -0.00233 -0.00078
V2 -0.01294 -0.03146 -0.02427
V3 0.00105 -0.00020 0.00041
V4 0.00368 0.00007 -0.00112
Se1 0.01200 -0.03575 -0.00028

S5 moved by 0.00268 0.00414 0.01417
Mg1 0.00225 -0.00157 0.00869
Mg2 0.00161 -0.00098 0.00095
Mg3 -0.00063 -0.00117 -0.00270
Mg4 -0.00307 -0.00115 0.00369
Mg5 0.00103 -0.00072 -0.00135
S1 -0.00320 0.00305 0.00647
S2 0.00438 -0.00449 -0.00651
S3 0.00263 -0.00028 0.00494
S4 0.00037 -0.00303 0.00384
S5 -0.02139 -0.04242 -0.09380
S6 0.00112 0.00449 0.00471
S7 0.00231 0.00385 -0.00077
S8 0.00192 0.00222 0.00521
S9 -0.00147 0.00082 0.00290
S10 0.00090 -0.00031 0.00177
S11 -0.00003 0.00045 -0.00061
S12 0.00173 -0.00294 -0.00210
V1 -0.00040 0.00072 -0.00226
V2 0.00735 0.03406 0.04448
V3 -0.00041 -0.00010 -0.00269
V4 -0.00154 0.00071 0.00421
Se1 0.00455 0.00880 0.02095

S5 moved by -0.00268 -0.00414 -0.01417
Mg1 -0.00199 0.00012 -0.00707
Mg2 -0.00314 0.00024 -0.00055
Mg3 0.00093 -0.00029 0.00150
Mg4 0.00236 0.00204 -0.00421
Mg5 -0.00072 -0.00030 0.00104
S1 0.00387 -0.00301 -0.00571
S2 -0.00158 0.00291 0.00320
S3 -0.00272 -0.00113 -0.00565
S4 -0.00030 0.00293 -0.00607
S5 0.01953 0.04317 0.09079
S6 -0.00007 -0.00275 -0.00316
S7 -0.00312 -0.00107 0.00224
S8 -0.00286 -0.00313 -0.00292
S9 0.00119 -0.00153 -0.00332
S10 -0.00108 0.00267 -0.00075
S11 0.00039 0.00020 -0.00099
S12 -0.00075 0.00173 0.00341
V1 -0.00006 -0.00133 0.00120
V2 -0.00826 -0.03599 -0.04369
V3 0.00044 0.00075 0.00352
V4 0.00223 -0.00034 -0.00179
Se1 -0.00434 -0.00588 -0.02104

S6 moved by 0.01500 0.00000 -0.00002
Mg1 0.00045 -0.00051 0.00105
Mg2 -0.00112 0.00054 0.00173
Mg3 0.00080 -0.00072 -0.00075
Mg4 0.00395 0.00250 -0.00469
Mg5 -0.00033 -0.00105 -0.00087
S1 0.00349 0.00982 0.00268
S2 0.00151 -0.00050 -0.00294
S3 0.00041 0.00029 -0.00183
S4 0.00116 0.00084 0.00177
S5 -0.00135 -0.00216 -0.00143
S6 -0.09823 0.00274 0.01241
S7 0.00231 -0.00477 -0.00636
S8 0.00238 -0.00622 0.00201
S9 0.01235 -0.00013 -0.00098
S10 0.02533 -0.00170 0.00446
S11 0.00192 -0.00056 -0.00423
S12 0.00190 0.00127 0.00317
V1 0.01129 0.01047 -0.01549
V2 0.00967 -0.00102 -0.00536
V3 0.02170 -0.01053 0.01345
V4 -0.00117 -0.00029 0.00087
Se1 0.00160 0.00169 0.00133

S6 moved by -0.01500 0.00000 0.00002
Mg1 -0.00054 -0.00069 0.00032
Mg2 -0.00040 -0.00131 -0.00129
Mg3 -0.00054 -0.00072 -0.00046
Mg4 -0.00512 -0.00194 0.00462
Mg5 0.00065 0.00001 0.00054
S1 -0.00288 -0.00968 -0.00187
S2 0.00134 -0.00119 -0.00042
S3 -0.00060 -0.00172 0.00105
S4 -0.00109 -0.00093 -0.00401
S5 -0.00004 -0.00071 -0.00341
S6 0.09985 -0.00210 -0.00852
S7 -0.00305 0.00753 0.00794
S8 -0.00316 0.00537 0.00055
S9 -0.01251 -0.00053 0.00042
S10 -0.02560 0.00412 -0.00340
S11 -0.00158 0.00119 0.00266
S12 -0.00109 -0.00198 -0.00184
V1 -0.01067 -0.01026 0.01324
V2 -0.01028 0.00140 0.00793
V3 -0.02291 0.01206 -0.01409
V4 0.00177 0.00062 0.00150
Se1 -0.00157 0.00147 -0.00145

S6 moved by 0.00716 0.01318 0.00009
Mg1 -0.00023 0.00103 -0.00106
Mg2 -0.00015 0.00279 -0.00011
Mg3 0.00079 -0.00960 -0.00565
Mg4 0.00025 0.00079 -0.00137
Mg5 -0.00052 -0.00219 0.00029
S1 0.00994 0.01849 0.00029
S2 0.00002 -0.00083 -0.00460
S3 0.00022 0.00264 -0.00664
S4 0.00508 -0.00104 0.00619
S5 -0.00076 0.00167 0.00047
S6 -0.04489 -0.09094 0.00892
S7 0.00104 -0.00443 -0.00298
S8 -0.00612 0.00675 -0.00094
S9 0.00713 -0.00164 -0.00416
S10 0.01463 -0.00302 0.00458
S11 -0.00336 -0.00153 0.00297
S12 0.00336 0.00051 0.00264
V1 0.01575 0.01991 -0.01814
V2 0.00124 0.04026 0.01838
V3 -0.00218 0.01664 -0.00342
V4 -0.00156 0.00001 0.00292
Se1 0.00031 0.00374 0.00144

S6 moved by -0.00716 -0.01318 -0.00009
Mg1 0.00013 -0.00225 0.00236
Mg2 -0.00135 -0.00358 0.00047
Mg3 -0.00055 0.00809 0.00447
Mg4 -0.00144 -0.00011 0.00140
Mg5 0.00087 0.00113 -0.00056
S1 -0.00939 -0.01843 0.00046
S2 0.00287 -0.00099 0.00131
S3 -0.00040 -0.00410 0.00574
S4 -0.00509 0.00105 -0.00852
S5 -0.00063 -0.00447 -0.00518
S6 0.04535 0.09061 -0.00810
S7 -0.00174 0.00705 0.00439
S8 0.00528 -0.00759 0.00353
S9 -0.00722 0.00081 0.00360
S10 -0.01497 0.00554 -0.00350
S11 0.00366 0.00220 -0.00448
S12 -0.00244 -0.00117 -0.00131
V1 -0.01485 -0.01971 0.01604
V2 -0.00212 -0.03756 -0.01429
V3 0.00223 -0.01618 0.00435
V4 0.00211 0.00025 -0.00057
Se1 -0.00033 -0.00058 -0.00161

S6 moved by 0.00268 0.00414 0.01417
Mg1 0.00021 -0.00001 -0.00543
Mg2 -0.00145 0.00051 -0.00730
Mg3 0.00035 -0.00608 -0.00022
Mg4 -0.00148 -0.00121 0.00533
Mg5 -0.00009 -0.00143 0.00377
S1 0.00547 0.00556 -0.00634
S2 0.00184 -0.00331 -0.00117
S3 0.00035 -0.00662 0.00573
S4 0.00669 -0.00014 0.00836
S5 0.00124 0.00221 0.00136
S6 -0.00615 -0.02443 -0.09582
S7 -0.00747 0.00477 0.00848
S8 -0.00407 0.00383 -0.00465
S9 0.00250 -0.00485 0.00084
S10 0.00185 0.00220 -0.00517
S11 -0.00577 0.00004 0.00720
S12 0.00496 0.00160 0.00513
V1 -0.00648 -0.00220 0.01674
V2 -0.00512 0.02997 0.02403
V3 0.01208 -0.00301 0.02708
V4 -0.00061 0.00033 0.00799
Se1 0.00114 0.00230 0.00406

S6 moved by -0.00268 -0.00414 -0.01417
Mg1 -0.00030 -0.00121 0.00671
Mg2 -0.00006 -0.00131 0.00769
Mg3 -0.00006 0.00444 -0.00112
Mg4 0.00069 0.00209 -0.00579
Mg5 0.00040 0.00037 -0.00409
S1 -0.00491 -0.00542 0.00709
S2 0.00103 0.00150 -0.00214
S3 -0.00051 0.00529 -0.00655
S4 -0.00681 0.00006 -0.01076
S5 -0.00259 -0.00494 -0.00609
S6 0.00834 0.02337 0.09716
S7 0.00672 -0.00201 -0.00693
S8 0.00325 -0.00466 0.00715
S9 -0.00277 0.00421 -0.00133
S10 -0.00203 0.00017 0.00633
S11 0.00627 0.00060 -0.00889
S12 -0.00400 -0.00216 -0.00375
V1 0.00617 0.00173 -0.01784
V2 0.00407 -0.02727 -0.02010
V3 -0.01298 0.00431 -0.02703
V4 0.00118 -0.00002 -0.00556
Se1 -0.00111 0.00086 -0.00416

S7 moved by 0.01500 0.00000 -0.00002
Mg1 -0.00153 -0.00098 0.00052
Mg2 0.00113 -0.00166 -0.00045
Mg3 -0.00042 -0.00016 0.00028
Mg4 0.00100 0.00066 0.00066
Mg5 0.00070 -0.00194 -0.00208
S1 0.00471 -0.00102 0.00056
S2 0.00435 -0.01395 -0.00268
S3 -0.00004 -0.00071 0.00035
S4 0.00036 0.00071 0.00243
S5 0.00172 0.00823 -0.00278
S6 0.00316 0.00106 -0.00744
S7 -0.08685 0.01090 -0.00803
S8 -0.00328 0.00142 0.00264
S9 -0.00034 -0.00076 -0.00060
S10 0.00121 0.00508 0.01013
S11 0.00235 -0.00016 -0.00294
S12 0.02165 0.00617 -0.00231
V1 -0.00425 0.00038 -0.00035
V2 0.02446 0.00622 -0.00890
V3 0.00394 -0.00013 -0.00040
V4 0.02612 -0.01903 0.02156
Se1 -0.00016 -0.00030 -0.00017

S7 moved by -0.01500 0.00000 0.00002
Mg1 0.00131 -0.00038 0.00078
Mg2 -0.00255 0.00066 0.00067
Mg3 0.00069 -0.00131 -0.00134
Mg4 -0.00163 0.00051 -0.00114
Mg5 -0.00026 0.00062 0.00173
S1 -0.00452 0.00117 0.00001
S2 -0.00149 0.01156 -0.00088
S3 -0.00017 -0.00077 -0.00114
S4 -0.00041 -0.00071 -0.00456
S5 -0.00322 -0.01096 -0.00194
S6 -0.00218 0.00066 0.00877
S7 0.08745 -0.01056 0.01247
S8 0.00227 -0.00189 0.00019
S9 0.00008 -0.00006 0.00004
S10 -0.00153 -0.00201 -0.00842
S11 -0.00189 0.00085 0.00139
S12 -0.02022 -0.00580 0.00335
V1 0.00348 -0.00083 -0.00069
V2 -0.02422 -0.00505 0.01122
V3 -0.00359 0.00080 0.00108
V4 -0.02760 0.02007 -0.02153
Se1 0.00019 0.00344 -0.00005

S7 moved by 0.00716 0.01318 0.00009
Mg1 -0.00094 -0.00117 -0.00063
Mg2 0.00007 0.01604 0.01893
Mg3 0.00011 -0.00095 0.00068
Mg4 -0.00023 0.02338 0.01479
Mg5 0.00057 -0.00230 -0.00020
S1 0.00146 0.00029 -0.00335
S2 -0.00790 0.00662 -0.00580
S3 0.00052 -0.00155 -0.00018
S4 0.00042 -0.00023 0.00080
S5 0.01091 0.01668 -0.00621
S6 -0.00364 -0.00187 0.00199
S7 -0.03325 -0.10167 -0.01616
S8 -0.00125 0.00283 -0.00423
S9 -0.00104 -0.00129 -0.00011
S10 0.00563 0.00082 0.01161
S11 0.00098 -0.00006 -0.00085
S12 0.01040 0.00141 0.00082
V1 -0.00217 0.00300 -0.00092
V2 0.02360 0.02339 -0.01060
V3 0.00215 0.00157 0.00033
V4 -0.00583 0.01694 -0.00096
Se1 -0.00058 -0.00187 0.00031

S7 moved by -0.00716 -0.01318 -0.00009
Mg1 0.00078 -0.00010 0.00193
Mg2 -0.00165 -0.01638 -0.01764
Mg3 0.00016 -0.00053 -0.00182
Mg4 -0.00016 -0.02399 -0.01640
Mg5 -0.00020 0.00111 -0.00016
S1 -0.00098 -0.00017 0.00406
S2 0.01066 -0.00877 0.00236
S3 -0.00071 0.00008 -0.00062
S4 -0.00043 0.00019 -0.00299
S5 -0.01221 -0.01928 0.00142
S6 0.00462 0.00366 -0.00046
S7 0.03129 0.10487 0.01900
S8 0.00033 -0.00343 0.00686
S9 0.00079 0.00048 -0.00043
S10 -0.00596 0.00203 -0.01032
S11 -0.00055 0.00074 -0.00077
S12 -0.00916 -0.00159 0.00039
V1 0.00158 -0.00352 -0.00013
V2 -0.02305 -0.02219 0.01269
V3 -0.00194 -0.00088 0.00043
V4 0.00609 -0.01729 0.00311
Se1 0.00070 0.00496 -0.00050

S7 moved by 0.00268 0.00414 0.01417
Mg1 -0.00043 -0.00124 0.00037
Mg2 -0.00050 0.01876 0.02542
Mg3 -0.00063 0.00061 -0.00251
Mg4 -0.00054 0.02687 0.02068
Mg5 0.00068 -0.00070 -0.00337
S1 0.00150 -0.00340 0.00028
S2 -0.00486 0.00435 -0.00677
S3 0.00060 -0.00142 0.00102
S4 0.00326 0.00099 0.00563
S5 0.00633 0.00831 -0.00685
S6 -0.00736 -0.00024 0.01006
S7 -0.02244 -0.04416 -0.12958
S8 -0.00081 -0.00309 0.00555
S9 -0.00091 -0.00050 0.00104
S10 0.00890 0.00135 0.01420
S11 -0.00234 0.00119 0.00618
S12 0.00378 0.00229 -0.00387
V1 -0.00178 0.00285 -0.00306
V2 -0.00865 -0.00194 0.02769
V3 0.00155 -0.00026 -0.00226
V4 0.02480 -0.00909 0.04029
Se1 -0.00018 -0.00154 -0.00016

S7 moved by -0.00268 -0.00414 -0.01417
Mg1 0.00034 0.00001 0.00099
Mg2 -0.00110 -0.01770 -0.02308
Mg3 0.00088 -0.00208 0.00130
Mg4 0.00000 -0.02759 -0.02183
Mg5 -0.00034 -0.00036 0.00304
S1 -0.00095 0.00357 0.00047
S2 0.00770 -0.00604 0.00340
S3 -0.00078 0.00000 -0.00183
S4 -0.00314 -0.00104 -0.00773
S5 -0.00766 -0.01103 0.00199
S6 0.00858 0.00215 -0.00840
S7 0.02253 0.04551 0.13056
S8 -0.00001 0.00234 -0.00296
S9 0.00070 -0.00023 -0.00153
S10 -0.00936 0.00108 -0.01330
S11 0.00265 -0.00053 -0.00771
S12 -0.00289 -0.00293 0.00512
V1 0.00131 -0.00347 0.00197
V2 0.00815 0.00271 -0.02498
V3 -0.00150 0.00090 0.00296
V4 -0.02532 0.01007 -0.03844
Se1 0.00019 0.00466 0.00002

S8 moved by 0.01500 0.00000 -0.00002
Mg1 0.00051 0.00100 0.00098
Mg2 -0.00003 -0.00136 -0.00078
Mg3 0.00288 -0.00088 0.00287
Mg4 -0.00091 0.00033 -0.00012
Mg5 0.00550 0.00185 -0.00613
S1 0.02783 0.00048 0.00000
S2 0.00204 -0.00251 -0.00429
S3 0.00390 -0.00805 -0.00872
S4 -0.00143 -0.00014 -0.00117
S5 0.00028 -0.00049 -0.00032
S6 0.00331 -0.00703 -0.00122
S7 -0.00315 0.00196 0.00064
S8 -0.11642 0.00159 0.00404
S9 0.00277 0.00661 0.00677
S10 0.00280 0.00957 0.00253
S11 -0.00142 0.00012 -0.00008
S12 0.00989 -0.00162 0.00238
V1 -0.00343 -0.00071 -0.00063
V2 0.02738 -0.01867 0.01535
V3 0.01656 -0.00115 0.00083
V4 0.02047 0.01714 -0.01329
Se1 0.00064 0.00198 0.00036

S8 moved by -0.01500 0.00000 0.00002
Mg1 -0.00062 -0.00222 0.00028
Mg2 -0.00147 0.00057 0.00111
Mg3 -0.00311 -0.00033 -0.00451
Mg4 0.00025 0.00060 -0.00038
Mg5 -0.00458 -0.00251 0.00531
S1 -0.02732 -0.00038 0.00079
S2 0.00084 0.00076 0.00096
S3 -0.00409 0.00656 0.00778
S4 0.00148 0.00013 -0.00102
S5 -0.00165 -0.00233 -0.00446
S6 -0.00223 0.00891 0.00289
S7 0.00239 0.00075 0.00081
S8 0.11546 -0.00074 -0.00314
S9 -0.00298 -0.00740 -0.00737
S10 -0.00301 -0.00713 -0.00141
S11 0.00179 0.00042 -0.00137
S12 -0.00899 0.00095 -0.00089
V1 0.00294 0.00016 -0.00038
V2 -0.02668 0.01820 -0.01141
V3 -0.01654 0.00178 0.00000
V4 -0.02123 -0.01797 0.01694
Se1 -0.00066 0.00122 -0.00051

S8 moved by 0.00716 0.01318 0.00009
Mg1 0.00213 0.00066 0.00283
Mg2 -0.00228 -0.00083 0.00111
Mg3 0.00473 -0.00208 0.00246
Mg4 -0.00047 -0.00059 -0.00122
Mg5 0.00166 -0.00061 -0.00404
S1 0.01230 -0.00281 0.00260
S2 0.00193 -0.00157 -0.00180
S3 0.00114 -0.00644 -0.00437
S4 -0.00073 0.00240 0.00120
S5 -0.00053 0.00015 0.00085
S6 -0.00326 0.00708 0.00181
S7 -0.00026 0.00395 -0.00269
S8 -0.05417 -0.08611 0.02160
S9 0.00218 0.00109 0.00326
S10 0.00620 0.01743 0.00489
S11 -0.00059 0.00570 -0.00722
S12 0.00569 0.00158 -0.00379
V1 -0.00217 -0.00031 -0.00214
V2 -0.00264 0.00774 -0.00784
V3 0.00693 0.03216 0.01194
V4 0.02143 0.02142 -0.02152
Se1 0.00078 -0.00002 0.00210

S8 moved by -0.00716 -0.01318 -0.00009
Mg1 -0.00224 -0.00190 -0.00151
Mg2 0.00077 0.00003 -0.00071
Mg3 -0.00440 0.00061 -0.00358
Mg4 -0.00022 0.00152 0.00068
Mg5 -0.00076 -0.00019 0.00317
S1 -0.01165 0.00290 -0.00181
S2 0.00097 -0.00020 -0.00163
S3 -0.00136 0.00506 0.00365
S4 0.00081 -0.00249 -0.00345
S5 -0.00085 -0.00301 -0.00564
S6 0.00433 -0.00515 -0.00016
S7 -0.00038 -0.00122 0.00424
S8 0.05445 0.08716 -0.01880
S9 -0.00241 -0.00184 -0.00378
S10 -0.00644 -0.01501 -0.00375
S11 0.00092 -0.00500 0.00560
S12 -0.00493 -0.00225 0.00514
V1 0.00167 -0.00030 0.00107
V2 0.00168 -0.00688 0.01052
V3 -0.00681 -0.03313 -0.01234
V4 -0.02240 -0.02194 0.02528
Se1 -0.00078 0.00324 -0.00220

S8 moved by 0.00268 0.00414 0.01417
Mg1 -0.00147 -0.00157 -0.00551
Mg2 0.00070 -0.00241 -0.00662
Mg3 0.00131 -0.00204 0.00571
Mg4 -0.00051 0.00074 0.00375
Mg5 -0.00066 -0.00361 0.00452
S1 0.00507 0.00352 -0.00781
S2 -0.00055 -0.00325 0.00233
S3 -0.00531 0.00383 0.00605
S4 -0.00064 0.00442 0.00164
S5 0.00236 -0.00068 0.00223
S6 0.00005 -0.00003 -0.00414
S7 0.00074 -0.00453 0.00567
S8 -0.01772 -0.00579 -0.09623
S9 0.00534 0.00629 0.00780
S10 0.00094 0.00556 -0.00171
S11 0.00023 -0.00427 0.00555
S12 0.00385 0.00188 0.00320
V1 -0.00161 0.00055 0.00446
V2 0.01045 -0.01212 0.02151
V3 0.00326 0.01802 0.02465
V4 -0.00637 -0.00888 0.01917
Se1 0.00053 0.00437 0.00379

S8 moved by -0.00268 -0.00414 -0.01417
Mg1 0.00137 0.00032 0.00682
Mg2 -0.00221 0.00157 0.00699
Mg3 -0.00144 0.00087 -0.00718
Mg4 -0.00016 0.00022 -0.00423
Mg5 0.00109 0.00256 -0.00485
S1 -0.00460 -0.00335 0.00849
S2 0.00337 0.00139 -0.00562
S3 0.00521 -0.00532 -0.00690
S4 0.00069 -0.00452 -0.00384
S5 -0.00364 -0.00214 -0.00688
S6 0.00098 0.00196 0.00578
S7 -0.00122 0.00718 -0.00412
S8 0.01645 0.00732 0.09979
S9 -0.00566 -0.00716 -0.00846
S10 -0.00118 -0.00297 0.00300
S11 0.00015 0.00501 -0.00717
S12 -0.00285 -0.00232 -0.00195
V1 0.00107 -0.00112 -0.00556
V2 -0.01054 0.01201 -0.01809
V3 -0.00310 -0.01921 -0.02517
V4 0.00673 0.00887 -0.01699
Se1 -0.00052 -0.00117 -0.00385

S9 moved by 0.01500 0.00000 -0.00002
Mg1 -0.00151 -0.00081 0.00033
Mg2 0.00137 -0.00011 0.00021
Mg3 0.00018 -0.00102 -0.00103
Mg4 -0.00122 0.00039 0.00120
Mg5 0.00023 -0.00035 0.00008
S1 0.00245 -0.00221 -0.00437
S2 0.00238 -0.00105 0.00035
S3 0.02264 -0.00064 -0.00057
S4 0.00412 -0.00861 -0.00014
S5 0.00035 -0.00078 -0.00423
S6 0.01296 0.00233 0.00088
S7 -0.00056 0.00048 0.00017
S8 0.00245 0.00057 0.00618
S9 -0.10760 0.00133 -0.00225
S10 -0.00032 0.00165 0.00013
S11 0.00404 0.00907 -0.00154
S12 0.00094 -0.00034 0.00089
V1 0.02730 0.01418 -0.02160
V2 -0.00226 0.00036 -0.00019
V3 0.03033 -0.01586 0.02459
V4 0.00130 -0.00036 0.00112
Se1 0.00042 0.00176 -0.00021

S9 moved by -0.01500 0.00000 0.00002
Mg1 0.00143 -0.00038 0.00098
Mg2 -0.00289 -0.00056 0.00026
Mg3 0.00011 -0.00065 -0.00023
Mg4 0.00054 0.00054 -0.00176
Mg5 0.00009 -0.00069 -0.00038
S1 -0.00184 0.00232 0.00517
S2 0.00047 -0.00070 -0.00370
S3 -0.02286 -0.00081 -0.00019
S4 -0.00407 0.00850 -0.00210
S5 -0.00173 -0.00208 -0.00061
S6 -0.01187 -0.00048 0.00086
S7 -0.00016 0.00227 0.00130
S8 -0.00330 -0.00140 -0.00368
S9 0.10732 0.00051 -0.00189
S10 0.00012 0.00071 0.00096
S11 -0.00366 -0.00844 -0.00007
S12 -0.00012 -0.00034 0.00037
V1 -0.02942 -0.01596 0.02229
V2 0.00152 0.00017 0.00300
V3 -0.02853 0.01533 -0.02203
V4 -0.00069 0.00073 0.00129
Se1 -0.00045 0.00138 0.00013

S9 moved by 0.00716 0.01318 0.00009
Mg1 -0.00072 -0.00062 -0.00015
Mg2 0.00025 0.01374 0.00957
Mg3 -0.00033 0.02686 0.01657
Mg4 -0.00094 -0.00118 0.00020
Mg5 0.00021 -0.00162 0.00119
S1 -0.00362 -0.00042 0.00424
S2 0.00337 -0.00110 0.00089
S3 0.01066 -0.00247 0.00112
S4 -0.00890 0.00898 -0.00383
S5 -0.00151 -0.00132 -0.00183
S6 0.00659 0.00029 -0.00299
S7 -0.00075 0.00022 0.00064
S8 0.00721 -0.00189 0.00941
S9 -0.04999 -0.11210 0.00006
S10 -0.00105 0.00424 -0.00646
S11 0.01296 0.01786 -0.00453
S12 0.00082 -0.00128 0.00165
V1 0.02796 0.02854 -0.02212
V2 -0.00187 0.00443 -0.00054
V3 -0.00143 0.01430 0.00019
V4 0.00084 0.00180 0.00033
Se1 0.00023 0.00274 -0.00360

S9 moved by -0.00716 -0.01318 -0.00009
Mg1 0.00065 -0.00059 0.00148
Mg2 -0.00169 -0.01544 -0.01001
Mg3 0.00040 -0.02640 -0.01655
Mg4 0.00027 0.00216 -0.00073
Mg5 0.00010 0.00054 -0.00149
S1 0.00424 0.00054 -0.00352
S2 -0.00050 -0.00067 -0.00423
S3 -0.01084 0.00101 -0.00194
S4 0.00899 -0.00901 0.00156
S5 0.00009 -0.00153 -0.00294
S6 -0.00561 0.00157 0.00468
S7 0.00002 0.00250 0.00087
S8 -0.00795 0.00101 -0.00672
S9 0.05194 0.11075 -0.00237
S10 0.00088 -0.00182 0.00768
S11 -0.01278 -0.01737 0.00298
S12 0.00004 0.00062 -0.00037
V1 -0.03006 -0.02969 0.02237
V2 0.00110 -0.00388 0.00327
V3 0.00123 -0.01319 0.00043
V4 -0.00027 -0.00152 0.00205
Se1 -0.00027 0.00041 0.00345

S9 moved by 0.00268 0.00414 0.01417
Mg1 -0.00037 -0.00022 -0.00063
Mg2 -0.00045 0.01084 0.00689
Mg3 -0.00060 0.02720 0.01957
Mg4 -0.00098 0.00047 -0.00265
Mg5 0.00038 -0.00192 0.00313
S1 -0.00611 0.00161 0.00833
S2 0.00339 -0.00271 0.00348
S3 0.00422 0.00000 -0.00252
S4 -0.00627 0.00529 -0.00596
S5 -0.00184 -0.00325 0.00152
S6 0.00217 -0.00306 0.00199
S7 -0.00082 0.00131 0.00192
S8 0.00883 -0.00073 0.01083
S9 -0.01994 -0.03261 -0.11675
S10 0.00080 -0.00464 0.00633
S11 0.00787 0.00899 -0.00579
S12 0.00091 -0.00068 0.00206
V1 -0.01777 -0.00402 0.02755
V2 -0.00208 0.00278 -0.00238
V3 0.02760 -0.00812 0.03622
V4 0.00073 0.00057 -0.00115
Se1 0.00033 0.00290 0.00799

S9 moved by -0.00268 -0.00414 -0.01417
Mg1 0.00029 -0.00097 0.00192
Mg2 -0.00102 -0.01294 -0.00726
Mg3 0.00080 -0.02702 -0.02025
Mg4 0.00030 0.00045 0.00211
Mg5 -0.00006 0.00087 -0.00342
S1 0.00659 -0.00147 -0.00750
S2 -0.00062 0.00097 -0.00697
S3 -0.00437 -0.00140 0.00172
S4 0.00634 -0.00542 0.00378
S5 0.00050 0.00040 -0.00639
S6 -0.00107 0.00492 -0.00025
S7 0.00006 0.00140 -0.00044
S8 -0.00945 -0.00006 -0.00814
S9 0.01880 0.03276 0.11617
S10 -0.00099 0.00691 -0.00517
S11 -0.00754 -0.00845 0.00428
S12 -0.00006 -0.00001 -0.00076
V1 0.01695 0.00314 -0.02888
V2 0.00131 -0.00215 0.00509
V3 -0.02631 0.00803 -0.03500
V4 -0.00012 -0.00022 0.00359
Se1 -0.00034 0.00024 -0.00827

S10 moved by 0.01500 0.00000 -0.00002
Mg1 -0.00143 -0.00051 0.00008
Mg2 0.00065 -0.00117 -0.00140
Mg3 -0.00094 -0.00026 0.00022
Mg4 0.00315 -0.00148 0.00314
Mg5 0.00160 -0.00048 0.00052
S1 0.00378 -0.00995 -0.00170
S2 0.00032 -0.00043 -0.00235
S3 0.01179 -0.00119 0.00067
S4 0.00212 -0.00095 -0.00450
S5 -0.00034 -0.00203 -0.00129
S6 0.02603 0.00398 -0.00284
S7 0.00102 0.00722 0.00843
S8 0.00248 0.00517 0.00016
S9 -0.00034 -0.00135 0.00104
S10 -0.09921 -0.00292 -0.00463
S11 0.00216 0.00133 0.00333
S12 0.00079 -0.00295 -0.00062
V1 0.01000 -0.00810 0.01389
V2 -0.00083 0.00084 0.00165
V3 0.02589 0.01186 -0.01711
V4 0.00980 0.00120 0.00418
Se1 0.00149 0.00220 -0.00088

S10 moved by -0.01500 0.00000 0.00002
Mg1 0.00136 -0.00067 0.00126
Mg2 -0.00219 0.00042 0.00184
Mg3 0.00123 -0.00121 -0.00144
Mg4 -0.00334 0.00206 -0.00324
Mg5 -0.00128 -0.00051 -0.00082
S1 -0.00318 0.01005 0.00253
S2 0.00255 -0.00130 -0.00098
S3 -0.01200 -0.00016 -0.00150
S4 -0.00206 0.00087 0.00227
S5 -0.00104 -0.00080 -0.00357
S6 -0.02488 -0.00204 0.00446
S7 -0.00180 -0.00445 -0.00691
S8 -0.00334 -0.00602 0.00236
S9 0.00013 0.00060 -0.00150
S10 0.09835 0.00379 0.00796
S11 -0.00176 -0.00070 -0.00490
S12 0.00002 0.00223 0.00193
V1 -0.01161 0.00832 -0.01613
V2 0.00011 -0.00028 0.00112
V3 -0.02449 -0.01022 0.01640
V4 -0.00924 -0.00095 -0.00192
Se1 -0.00154 0.00096 0.00078

S10 moved by 0.00716 0.01318 0.00009
Mg1 -0.00045 0.00192 -0.00011
Mg2 -0.00076 -0.00054 -0.00179
Mg3 -0.00008 -0.00219 0.00064
Mg4 0.00312 -0.00018 0.00247
Mg5 0.00058 -0.00404 0.00016
S1 -0.00751 0.00957 -0.00273
S2 0.00101 0.00009 -0.00067
S3 0.00437 -0.00177 -0.00385
S4 -0.00437 -0.00183 0.00412
S5 0.00063 -0.00119 -0.00356
S6 0.01013 -0.00048 0.00132
S7 0.00351 0.00180 0.00477
S8 0.00834 0.01465 -0.00019
S9 0.00021 0.00194 -0.00589
S10 -0.05110 -0.08357 0.00546
S11 0.00580 -0.00101 0.00659
S12 0.00133 0.00214 0.00134
V1 -0.00477 0.01077 -0.00325
V2 -0.00087 -0.00037 0.00259
V3 0.02581 0.02827 -0.02080
V4 0.00421 0.02299 0.01401
Se1 0.00087 0.00306 -0.00062

S10 moved by -0.00716 -0.01318 -0.00009
Mg1 0.00035 -0.00317 0.00145
Mg2 -0.00075 -0.00032 0.00214
Mg3 0.00033 0.00072 -0.00178
Mg4 -0.00384 0.00122 -0.00302
Mg5 -0.00018 0.00239 -0.00091
S1 0.00804 -0.00941 0.00338
S2 0.00184 -0.00196 -0.00268
S3 -0.00446 0.00031 0.00298
S4 0.00437 0.00181 -0.00625
S5 -0.00204 -0.00161 -0.00123
S6 -0.00904 0.00240 0.00038
S7 -0.00397 0.00080 -0.00321
S8 -0.00914 -0.01528 0.00288
S9 -0.00043 -0.00270 0.00532
S10 0.04920 0.08445 -0.00354
S11 -0.00546 0.00172 -0.00822
S12 -0.00037 -0.00262 -0.00011
V1 0.00439 -0.01145 0.00238
V2 0.00011 0.00085 0.00017
V3 -0.02421 -0.02683 0.02016
V4 -0.00387 -0.02134 -0.01075
Se1 -0.00088 0.00004 0.00049

S10 moved by 0.00268 0.00414 0.01417
Mg1 -0.00072 0.00005 -0.00540
Mg2 0.00023 -0.00168 -0.00707
Mg3 -0.00037 -0.00178 0.00407
Mg4 0.00119 -0.00049 0.00506
Mg5 0.00097 0.00051 0.00698
S1 -0.00506 0.00203 -0.00769
S2 0.00088 0.00001 0.00079
S3 0.00161 -0.00559 0.00102
S4 -0.00683 -0.00025 0.00874
S5 -0.00130 -0.00300 -0.00077
S6 0.00795 0.00299 -0.00626
S7 0.00994 0.00856 0.01252
S8 0.00423 0.00833 -0.00281
S9 -0.00035 -0.00707 0.00600
S10 -0.02471 -0.01691 -0.10045
S11 0.00732 0.00032 0.00868
S12 0.00011 0.00589 0.00354
V1 0.00946 -0.00459 0.02281
V2 -0.00030 0.00029 0.00694
V3 -0.00555 -0.00079 0.02309
V4 0.00216 0.01295 0.01876
Se1 -0.00087 0.00023 0.00145

S10 moved by -0.00268 -0.00414 -0.01417
Mg1 0.00057 -0.00143 0.00671
Mg2 -0.00171 0.00069 0.00733
Mg3 0.00060 0.00029 -0.00521
Mg4 -0.00148 0.00129 -0.00521
Mg5 -0.00056 -0.00257 -0.00789
S1 0.00540 -0.00175 0.00814
S2 0.00199 -0.00210 -0.00423
S3 -0.00194 0.00420 -0.00174
S4 0.00699 0.00025 -0.01095
S5 -0.00013 0.00023 -0.00402
S6 -0.00688 -0.00111 0.00790
S7 -0.00979 -0.00580 -0.01065
S8 -0.00514 -0.00880 0.00561
S9 0.00017 0.00643 -0.00654
S10 0.02453 0.01828 0.10190
S11 -0.00711 0.00036 -0.01040
S12 0.00099 -0.00588 -0.00229
V1 -0.01093 0.00457 -0.02440
V2 -0.00047 0.00003 -0.00391
V3 0.00606 0.00162 -0.02260
V4 -0.00206 -0.01161 -0.01594
Se1 0.00089 0.00283 -0.00159

S11 moved by 0.01500 0.00000 -0.00002
Mg1 0.01614 -0.01116 0.01283
Mg2 0.01759 0.00847 -0.01578
Mg3 0.02174 0.01321 -0.01468
Mg4 -0.00103 0.00107 -0.00011
Mg5 0.01947 -0.01190 0.01443
S1 -0.00072 0.00003 0.00046
S2 0.00047 -0.00005 -0.00198
S3 0.00323 -0.01196 -0.00392
S4 0.03689 0.00036 -0.00094
S5 -0.00084 -0.00160 -0.00255
S6 0.00230 -0.00393 -0.00438
S7 0.00174 0.00107 -0.00222
S8 -0.00202 -0.00034 0.00160
S9 0.00374 0.01222 0.00354
S10 0.00184 0.00656 0.00633
S11 -0.13747 -0.00250 0.00141
S12 0.00178 -0.00008 0.00379
V1 0.01581 -0.00039 -0.00103
V2 -0.00096 0.00167 0.00230
V3 -0.00179 0.00053 0.00059
V4 0.00206 -0.00195 0.00031
Se1 0.00003 0.00071 -0.00001

S11 moved by -0.01500 0.00000 0.00002
Mg1 -0.01721 0.01073 -0.01238
Mg2 -0.01808 -0.00864 0.01511
Mg3 -0.02260 -0.01573 0.01441
Mg4 0.00035 -0.00011 -0.00041
Mg5 -0.01807 0.00998 -0.01380
S1 0.00132 0.00009 0.00026
S2 0.00241 -0.00180 -0.00130
S3 -0.00338 0.01056 0.00310
S4 -0.03688 -0.00040 -0.00127
S5 -0.00055 -0.00121 -0.00226
S6 -0.00120 0.00590 0.00617
S7 -0.00246 0.00160 0.00372
S8 0.00118 -0.00036 0.00092
S9 -0.00397 -0.01284 -0.00402
S10 -0.00208 -0.00402 -0.00509
S11 0.13788 0.00362 -0.00285
S12 -0.00088 -0.00054 -0.00253
V1 -0.01629 -0.00037 -0.00017
V2 0.00022 -0.00112 0.00037
V3 0.00186 0.00006 0.00013
V4 -0.00154 0.00214 0.00204
Se1 -0.00003 0.00245 -0.00013

S11 moved by 0.00716 0.01318 0.00009
Mg1 -0.00161 0.00343 -0.00203
Mg2 0.01623 0.01077 -0.01610
Mg3 0.02040 0.01350 -0.01416
Mg4 -0.00012 -0.00003 -0.00080
Mg5 0.00228 -0.00123 0.00073
S1 -0.00028 0.00264 0.00268
S2 0.00103 0.00179 -0.00491
S3 -0.00538 0.00642 0.00007
S4 0.01728 -0.00323 0.00043
S5 -0.00097 -0.00168 -0.00226
S6 0.00059 -0.00282 -0.00133
S7 0.00015 0.00105 0.00035
S8 -0.00129 0.00499 -0.00434
S9 0.00947 0.01911 0.00431
S10 0.00175 0.00191 0.00368
S11 -0.06789 -0.09485 0.01415
S12 0.00120 -0.00004 0.00170
V1 0.00806 0.03631 0.01591
V2 0.00196 0.00093 0.00207
V3 -0.00085 0.00121 -0.00017
V4 -0.00179 -0.00058 0.00124
Se1 -0.00022 0.00040 -0.00121

S11 moved by -0.00716 -0.01318 -0.00009
Mg1 0.00164 -0.00479 0.00346
Mg2 -0.01675 -0.01121 0.01553
Mg3 -0.02177 -0.01595 0.01420
Mg4 -0.00055 0.00096 0.00027
Mg5 -0.00214 0.00025 -0.00112
S1 0.00085 -0.00248 -0.00191
S2 0.00185 -0.00356 0.00155
S3 0.00521 -0.00789 -0.00091
S4 -0.01727 0.00318 -0.00266
S5 -0.00042 -0.00114 -0.00254
S6 0.00051 0.00469 0.00300
S7 -0.00091 0.00162 0.00123
S8 0.00050 -0.00584 0.00701
S9 -0.00961 -0.01963 -0.00472
S10 -0.00197 0.00050 -0.00255
S11 0.06896 0.09430 -0.01749
S12 -0.00031 -0.00061 -0.00039
V1 -0.00856 -0.03516 -0.01566
V2 -0.00271 -0.00034 0.00059
V3 0.00090 -0.00052 0.00095
V4 0.00234 0.00087 0.00112
Se1 0.00021 0.00275 0.00106

S11 moved by 0.00268 0.00414 0.01417
Mg1 0.00753 -0.00563 0.00896
Mg2 -0.00510 -0.00241 0.00618
Mg3 -0.00572 -0.00567 0.00623
Mg4 -0.00132 0.00097 -0.00343
Mg5 0.01416 -0.01003 0.01325
S1 0.00011 0.00335 0.00262
S2 0.00191 -0.00405 0.00244
S3 -0.00125 -0.00218 -0.00397
S4 0.00645 0.00048 -0.00595
S5 -0.00121 -0.00099 -0.00224
S6 -0.00265 0.00537 0.00701
S7 -0.00217 0.00226 0.00752
S8 -0.00013 -0.00599 0.00787
S9 0.00230 0.00244 -0.00257
S10 0.00445 0.00744 0.00888
S11 -0.02348 -0.01412 -0.09091
S12 0.00425 -0.00075 0.00707
V1 0.00315 0.02899 0.03373
V2 -0.00344 0.00035 -0.00160
V3 -0.00046 0.00049 0.00247
V4 0.00219 -0.00135 -0.00375
Se1 0.00041 0.00103 0.00018

S11 moved by -0.00268 -0.00414 -0.01417
Mg1 -0.00806 0.00483 -0.00787
Mg2 0.00372 0.00175 -0.00580
Mg3 0.00604 0.00425 -0.00751
Mg4 0.00065 -0.00003 0.00292
Mg5 -0.01328 0.00852 -0.01331
S1 0.00048 -0.00316 -0.00188
S2 0.00097 0.00231 -0.00581
S3 0.00107 0.00072 0.00312
S4 -0.00638 -0.00057 0.00376
S5 -0.00018 -0.00184 -0.00256
S6 0.00370 -0.00341 -0.00527
S7 0.00148 0.00043 -0.00608
S8 -0.00071 0.00515 -0.00530
S9 -0.00252 -0.00319 0.00205
S10 -0.00458 -0.00488 -0.00760
S11 0.02352 0.01228 0.08783
S12 -0.00346 0.00011 -0.00589
V1 -0.00364 -0.02737 -0.03328
V2 0.00269 0.00020 0.00432
V3 0.00051 0.00016 -0.00165
V4 -0.00160 0.00162 0.00615
Se1 -0.00043 0.00213 -0.00033

S12 moved by 0.01500 0.00000 -0.00002
Mg1 0.00179 -0.00141 -0.00036
Mg2 -0.00292 -0.00189 -0.00076
Mg3 -0.00004 -0.00119 -0.00159
Mg4 -0.00014 0.00115 0.00066
Mg5 -0.00061 -0.00150 0.00091
S1 -0.00398 0.00169 -0.00204
S2 0.00525 -0.00050 -0.00273
S3 -0.00044 -0.00152 -0.00077
S4 0.00221 0.00051 -0.00403
S5 0.00631 -0.00531 -0.00121
S6 0.00198 0.00340 0.00451
S7 0.02065 0.00106 0.00049
S8 0.00903 0.00061 0.00274
S9 0.00044 -0.00024 0.00011
S10 0.00028 0.00201 -0.00023
S11 0.00151 0.00046 0.00299
S12 -0.13323 0.00367 0.00241
V1 0.00082 -0.00009 -0.00079
V2 0.04348 -0.01264 0.03130
V3 -0.00067 0.00113 -0.00053
V4 0.04392 0.00980 -0.03062
Se1 0.00434 0.00080 -0.00048

S12 moved by -0.01500 0.00000 0.00002
Mg1 -0.00187 0.00006 0.00164
Mg2 0.00140 0.00102 0.00117
Mg3 0.00033 -0.00028 0.00050
Mg4 -0.00051 -0.00009 -0.00129
Mg5 0.00096 0.00038 -0.00116
S1 0.00443 -0.00152 0.00281
S2 -0.00213 -0.00118 -0.00058
S3 0.00027 0.00006 -0.00007
S4 -0.00214 -0.00055 0.00179
S5 -0.00801 0.00272 -0.00353
S6 -0.00095 -0.00156 -0.00295
S7 -0.02093 0.00162 0.00107
S8 -0.00986 -0.00125 -0.00031
S9 -0.00067 -0.00052 -0.00064
S10 -0.00051 0.00047 0.00139
S11 -0.00116 0.00023 -0.00460
S12 0.13396 -0.00596 0.00359
V1 -0.00137 -0.00048 -0.00021
V2 -0.04664 0.01372 -0.03070
V3 0.00081 -0.00048 0.00135
V4 -0.04108 -0.00886 0.03058
Se1 -0.00432 0.00247 0.00016

S12 moved by 0.00716 0.01318 0.00009
Mg1 0.00038 0.01135 0.02862
Mg2 -0.00145 -0.00211 -0.00002
Mg3 -0.00031 -0.00137 -0.00026
Mg4 0.00021 0.00155 -0.00033
Mg5 0.00059 -0.00291 0.00011
S1 -0.00353 0.00370 -0.00918
S2 0.02858 0.01093 -0.00728
S3 -0.00070 -0.00150 -0.00058
S4 0.00069 0.00078 -0.00256
S5 -0.02479 0.01588 -0.00439
S6 0.00265 0.00221 0.00402
S7 0.01523 -0.00030 0.00259
S8 0.00293 0.00274 0.00378
S9 0.00017 -0.00127 -0.00010
S10 -0.00227 0.00553 0.00534
S11 0.00106 0.00060 0.00059
S12 -0.05962 -0.06007 -0.00450
V1 -0.00088 0.00115 -0.00086
V2 0.00822 -0.00121 0.00992
V3 0.00094 0.00205 -0.00123
V4 0.02934 0.00985 -0.02402
Se1 0.00255 0.00246 0.00034

S12 moved by -0.00716 -0.01318 -0.00009
Mg1 -0.00073 -0.01244 -0.02653
Mg2 0.00000 0.00118 0.00024
Mg3 0.00051 -0.00012 -0.00082
Mg4 -0.00089 -0.00056 -0.00003
Mg5 -0.00014 0.00169 -0.00039
S1 0.00385 -0.00348 0.00960
S2 -0.02605 -0.01293 0.00387
S3 0.00046 0.00005 -0.00022
S4 -0.00062 -0.00076 0.00039
S5 0.02427 -0.01896 -0.00039
S6 -0.00158 -0.00032 -0.00242
S7 -0.01524 0.00275 -0.00085
S8 -0.00387 -0.00333 -0.00084
S9 -0.00037 0.00052 -0.00042
S10 0.00195 -0.00268 -0.00383
S11 -0.00068 0.00009 -0.00216
S12 0.05925 0.05973 0.00602
V1 0.00024 -0.00159 -0.00018
V2 -0.00908 0.00175 -0.00698
V3 -0.00074 -0.00143 0.00185
V4 -0.02814 -0.01009 0.02475
Se1 -0.00240 0.00093 -0.00064

S12 moved by 0.00268 0.00414 0.01417
Mg1 0.00042 0.02583 0.04735
Mg2 -0.00140 -0.00018 -0.00054
Mg3 -0.00003 0.00048 -0.00439
Mg4 -0.00028 0.00012 0.00218
Mg5 0.00014 0.00097 -0.00339
S1 0.00002 -0.00648 0.00977
S2 0.01259 0.00268 -0.00530
S3 -0.00034 0.00016 0.00052
S4 -0.00283 -0.00046 0.00514
S5 -0.00993 0.00268 -0.00492
S6 0.00355 0.00219 0.00564
S7 0.00219 0.00253 -0.00320
S8 0.00238 -0.00511 0.00592
S9 0.00026 0.00030 0.00090
S10 -0.00190 0.00387 0.00461
S11 0.00351 -0.00013 0.00586
S12 -0.02210 -0.02485 -0.13870
V1 0.00045 -0.00121 -0.00280
V2 0.03418 -0.00712 0.04354
V3 -0.00096 -0.00016 -0.00233
V4 -0.02145 -0.00367 0.03364
Se1 0.00152 0.00756 0.00048

S12 moved by -0.00268 -0.00414 -0.01417
Mg1 -0.00065 -0.02490 -0.04285
Mg2 -0.00013 -0.00063 0.00093
Mg3 0.00029 -0.00193 0.00317
Mg4 -0.00039 0.00087 -0.00271
Mg5 0.00016 -0.00198 0.00306
S1 0.00065 0.00674 -0.00906
S2 -0.00968 -0.00437 0.00207
S3 0.00018 -0.00156 -0.00133
S4 0.00286 0.00039 -0.00731
S5 0.00854 -0.00542 0.00029
S6 -0.00256 -0.00036 -0.00409
S7 -0.00318 0.00009 0.00474
S8 -0.00336 0.00429 -0.00340
S9 -0.00048 -0.00102 -0.00138
S10 0.00176 -0.00151 -0.00357
S11 -0.00309 0.00079 -0.00733
S12 0.02435 0.02109 0.13832
V1 -0.00092 0.00059 0.00170
V2 -0.03679 0.00842 -0.04228
V3 0.00100 0.00077 0.00312
V4 0.02289 0.00418 -0.03132
Se1 -0.00147 -0.00450 -0.00077

V1 moved by 0.01500 0.00000 -0.00002
Mg1 0.00154 0.00663 0.00744
Mg2 -0.00165 -0.00664 -0.00473
Mg3 0.00088 0.01061 0.00645
Mg4 0.01174 0.00090 0.00042
Mg5 0.00034 -0.01267 -0.00805
S1 0.00917 0.00030 0.00056
S2 0.00316 -0.00214 -0.00114
S3 0.02291 -0.01827 0.02242
S4 -0.00183 0.00009 -0.00124
S5 0.00030 -0.00057 -0.00302
S6 0.01095 0.01211 -0.01079
S7 -0.00415 0.00135 -0.00013
S8 -0.00360 -0.00083 0.00059
S9 0.02906 0.01799 -0.03006
S10 0.01127 -0.01030 0.01315
S11 0.01624 0.00115 -0.00039
S12 0.00154 -0.00149 0.00151
V1 -0.15574 -0.00275 0.00232
V2 -0.00103 -0.00819 -0.00647
V3 0.04774 0.00221 0.00138
V4 0.00209 0.00856 0.00859
Se1 -0.00095 0.00196 0.00116

V1 moved by -0.01500 0.00000 0.00002
Mg1 -0.00159 -0.00790 -0.00616
Mg2 0.00010 0.00577 0.00506
Mg3 -0.00059 -0.01206 -0.00762
Mg4 -0.01241 0.00007 -0.00104
Mg5 -0.00004 0.01160 0.00776
S1 -0.00860 -0.00018 0.00017
S2 -0.00030 0.00032 -0.00220
S3 -0.02456 0.01795 -0.02455
S4 0.00189 -0.00015 -0.00097
S5 -0.00169 -0.00228 -0.00179
S6 -0.01100 -0.01096 0.01358
S7 0.00344 0.00137 0.00170
S8 0.00278 0.00005 0.00201
S9 -0.02763 -0.01770 0.02796
S10 -0.01033 0.01202 -0.01087
S11 -0.01587 -0.00026 -0.00102
S12 -0.00067 0.00084 -0.00021
V1 0.15502 0.00131 -0.00272
V2 0.00030 0.00882 0.00916
V3 -0.04763 -0.00151 -0.00068
V4 -0.00158 -0.00832 -0.00625
Se1 0.00094 0.00122 -0.00131

V1 moved by 0.00716 0.01318 0.00009
Mg1 0.00671 -0.00449 0.00694
Mg2 -0.00689 -0.01037 0.00018
Mg3 0.01114 0.01731 -0.00086
Mg4 0.00521 0.01063 0.00151
Mg5 -0.01018 0.00624 -0.00702
S1 0.00422 0.01303 0.00034
S2 0.00092 -0.00069 -0.00317
S3 -0.00057 0.01462 -0.00016
S4 -0.00096 0.00093 -0.00120
S5 0.00125 0.00020 -0.00239
S6 0.01415 0.02096 -0.01219
S7 -0.00166 0.00431 0.00228
S8 -0.00233 -0.00043 0.00179
S9 0.02734 0.03037 -0.02684
S10 -0.00217 0.01100 -0.00095
S11 0.00787 0.03550 0.01463
S12 0.00111 0.00038 -0.00021
V1 -0.07656 -0.12701 0.00407
V2 -0.00711 -0.01235 -0.00114
V3 0.02182 -0.00805 0.01705
V4 0.00727 -0.00487 0.00729
Se1 -0.00060 0.00278 0.00003

V1 moved by -0.00716 -0.01318 -0.00009
Mg1 -0.00677 0.00332 -0.00564
Mg2 0.00533 0.00956 0.00018
Mg3 -0.01078 -0.01872 -0.00039
Mg4 -0.00588 -0.00965 -0.00213
Mg5 0.01049 -0.00730 0.00670
S1 -0.00361 -0.01163 0.00125
S2 0.00198 -0.00111 -0.00016
S3 0.00075 -0.01640 -0.00044
S4 0.00101 -0.00097 -0.00102
S5 -0.00265 -0.00306 -0.00243
S6 -0.01431 -0.01977 0.01494
S7 0.00098 -0.00155 -0.00077
S8 0.00149 -0.00038 0.00080
S9 -0.02591 -0.03050 0.02487
S10 0.00173 -0.00836 0.00188
S11 -0.00746 -0.03667 -0.01768
S12 -0.00027 -0.00101 0.00147
V1 0.07537 0.12702 -0.00397
V2 0.00643 0.01297 0.00389
V3 -0.02177 0.00877 -0.01625
V4 -0.00674 0.00508 -0.00492
Se1 0.00058 0.00037 -0.00016

V1 moved by 0.00268 0.00414 0.01417
Mg1 0.00860 0.00089 0.01482
Mg2 -0.00732 -0.00163 0.01054
Mg3 0.00968 0.00237 -0.01374
Mg4 0.00180 0.00274 0.00965
Mg5 -0.00925 -0.00185 -0.01621
S1 0.00146 0.01114 0.01252
S2 0.00124 0.00034 -0.00518
S3 0.01722 -0.00847 0.03097
S4 -0.00044 0.00010 0.00132
S5 0.00006 -0.00069 -0.00422
S6 -0.00830 -0.00355 0.01930
S7 -0.00072 0.00185 -0.00119
S8 -0.00120 -0.00214 0.00682
S9 -0.01152 -0.00307 0.02680
S10 0.01422 -0.00731 0.02478
S11 0.00268 0.02746 0.03213
S12 0.00036 -0.00038 -0.00175
V1 -0.02630 -0.03563 -0.14462
V2 -0.00791 -0.00010 0.00688
V3 0.00749 0.01529 -0.01996
V4 0.00857 0.00199 0.00971
Se1 -0.00043 0.00066 0.00067

V1 moved by -0.00268 -0.00414 -0.01417
Mg1 -0.00885 -0.00216 -0.01373
Mg2 0.00587 0.00085 -0.01022
Mg3 -0.00943 -0.00385 0.01254
Mg4 -0.00247 -0.00179 -0.01028
Mg5 0.00959 0.00085 0.01594
S1 -0.00085 -0.00974 -0.01083
S2 0.00164 -0.00206 0.00191
S3 -0.01817 0.00762 -0.03200
S4 0.00050 -0.00022 -0.00351
S5 -0.00148 -0.00218 -0.00057
S6 0.00916 0.00531 -0.01762
S7 -0.00001 0.00099 0.00269
S8 0.00039 0.00131 -0.00447
S9 0.01141 0.00255 -0.02698
S10 -0.01352 0.00906 -0.02313
S11 -0.00230 -0.02911 -0.03517
S12 0.00042 -0.00034 0.00300
V1 0.02582 0.03603 0.14369
V2 0.00714 0.00064 -0.00398
V3 -0.00743 -0.01471 0.02066
V4 -0.00787 -0.00151 -0.00718
Se1 0.00041 0.00247 -0.00077

V2 moved by 0.01500 0.00000 -0.00002
Mg1 0.00031 0.00333 0.00794
Mg2 -0.00184 -0.00461 -0.00209
Mg3 0.01190 -0.00109 0.00011
Mg4 -0.00009 0.01159 0.00419
Mg5 -0.00834 -0.00121 0.00051
S1 0.01408 0.00549 -0.00336
S2 0.00340 0.00475 -0.00155
S3 0.00125 -0.00108 -0.00054
S4 0.00181 -0.00263 -0.00003
S5 0.00545 0.00934 0.00134
S6 0.01045 -0.00235 -0.00483
S7 0.02330 0.01437 -0.01612
S8 0.02591 -0.01715 0.01159
S9 -0.00201 -0.00102 -0.00151
S10 -0.00056 0.00084 0.00079
S11 -0.00041 0.00333 -0.00481
S12 0.04668 -0.01563 0.03507
V1 -0.00093 -0.00760 -0.00624
V2 -0.17396 0.00497 -0.02230
V3 0.00051 0.01062 0.00819
V4 0.03942 0.00039 -0.00242
Se1 0.00367 -0.01465 -0.00395

V2 moved by -0.01500 0.00000 0.00002
Mg1 -0.00040 -0.00446 -0.00650
Mg2 0.00032 0.00389 0.00255
Mg3 -0.01160 -0.00035 -0.00121
Mg4 -0.00057 -0.01068 -0.00481
Mg5 0.00868 0.00018 -0.00083
S1 -0.01236 -0.00474 0.00337
S2 -0.00049 -0.00636 -0.00177
S3 -0.00139 -0.00033 -0.00027
S4 -0.00176 0.00253 -0.00224
S5 -0.00701 -0.01236 -0.00640
S6 -0.00954 0.00461 0.00665
S7 -0.02542 -0.01252 0.01882
S8 -0.02813 0.01729 -0.01047
S9 0.00178 0.00029 0.00099
S10 0.00040 0.00141 0.00021
S11 0.00079 -0.00269 0.00322
S12 -0.04349 0.01409 -0.03168
V1 0.00039 0.00698 0.00519
V2 0.17280 -0.00455 0.02377
V3 -0.00038 -0.01007 -0.00740
V4 -0.03892 0.00014 0.00499
Se1 -0.00368 0.01772 0.00381

V2 moved by 0.00716 0.01318 0.00009
Mg1 0.00358 -0.00240 0.00562
Mg2 -0.00491 -0.00767 0.00024
Mg3 0.00650 0.00758 -0.00198
Mg4 0.00937 0.01840 -0.00129
Mg5 -0.00410 0.00298 -0.00567
S1 0.00934 0.01226 -0.00252
S2 0.00320 0.00363 -0.00092
S3 -0.00007 0.00084 -0.00181
S4 -0.00044 -0.00051 -0.00251
S5 0.00860 0.03214 0.02383
S6 0.00423 0.03774 0.01272
S7 0.01568 0.02761 -0.01587
S8 -0.00347 0.00732 -0.00621
S9 -0.00097 0.00339 0.00019
S10 0.00016 0.00022 0.00104
S11 0.00116 0.00174 -0.00288
S12 0.01051 -0.00250 0.01014
V1 -0.00810 -0.01240 0.00038
V2 -0.07914 -0.12127 -0.02397
V3 0.00960 -0.00437 0.00848
V4 0.02378 -0.00771 0.00816
Se1 -0.00448 0.00298 -0.00513

V2 moved by -0.00716 -0.01318 -0.00009
Mg1 -0.00368 0.00117 -0.00435
Mg2 0.00342 0.00696 0.00023
Mg3 -0.00618 -0.00900 0.00090
Mg4 -0.01005 -0.01754 0.00078
Mg5 0.00441 -0.00406 0.00530
S1 -0.00764 -0.01150 0.00246
S2 -0.00036 -0.00549 -0.00246
S3 -0.00007 -0.00231 0.00105
S4 0.00045 0.00044 0.00024
S5 -0.00999 -0.03360 -0.02709
S6 -0.00306 -0.03790 -0.01256
S7 -0.01754 -0.02563 0.01844
S8 0.00296 -0.00846 0.00884
S9 0.00069 -0.00417 -0.00070
S10 -0.00038 0.00221 0.00013
S11 -0.00075 -0.00107 0.00130
S12 -0.00981 0.00190 -0.00931
V1 0.00758 0.01184 -0.00144
V2 0.07849 0.12280 0.02678
V3 -0.00953 0.00511 -0.00772
V4 -0.02346 0.00803 -0.00579
Se1 0.00449 0.00026 0.00498

V2 moved by 0.00268 0.00414 0.01417
Mg1 0.00185 -0.00052 0.01272
Mg2 -0.00455 -0.00183 0.01218
Mg3 0.00474 0.00278 0.00790
Mg4 0.00789 0.00472 -0.01607
Mg5 -0.00278 -0.00430 0.00242
S1 -0.00621 -0.00418 0.01783
S2 0.00640 0.00455 0.00015
S3 0.00029 -0.00108 -0.00320
S4 -0.00157 -0.00098 -0.00695
S5 0.00455 0.03584 0.04293
S6 -0.00415 0.03228 0.02103
S7 -0.00362 0.00267 0.02516
S8 0.01151 -0.01495 0.02140
S9 -0.00202 -0.00045 -0.00328
S10 0.00013 0.00216 0.00598
S11 0.00141 0.00120 -0.00479
S12 0.03528 -0.00872 0.04465
V1 -0.01018 -0.00304 0.00601
V2 -0.05253 -0.05255 -0.16664
V3 0.01185 0.00380 0.01422
V4 0.01005 0.00945 -0.02825
Se1 -0.00836 -0.00686 -0.00540

V2 moved by -0.00268 -0.00414 -0.01417
Mg1 -0.00193 -0.00071 -0.01139
Mg2 0.00300 0.00105 -0.01167
Mg3 -0.00437 -0.00416 -0.00898
Mg4 -0.00853 -0.00377 0.01548
Mg5 0.00308 0.00323 -0.00277
S1 0.00660 0.00428 -0.01691
S2 -0.00354 -0.00648 -0.00355
S3 -0.00046 -0.00036 0.00239
S4 0.00157 0.00093 0.00470
S5 -0.00585 -0.03602 -0.04555
S6 0.00536 -0.03279 -0.02085
S7 0.00335 0.00018 -0.02372
S8 -0.01330 0.01478 -0.01932
S9 0.00177 -0.00036 0.00272
S10 -0.00036 0.00042 -0.00469
S11 -0.00098 -0.00050 0.00317
S12 -0.03236 0.00782 -0.04210
V1 0.00963 0.00240 -0.00710
V2 0.05057 0.05270 0.16837
V3 -0.01186 -0.00316 -0.01360
V4 -0.00974 -0.00933 0.03021
Se1 0.00834 0.00986 0.00516

V3 moved by 0.01500 0.00000 -0.00002
Mg1 0.00066 -0.00761 -0.00600
Mg2 -0.00002 0.00556 0.00492
Mg3 0.00059 -0.01101 -0.00737
Mg4 -0.00919 0.00029 -0.00091
Mg5 0.00064 0.01081 0.00717
S1 -0.00158 0.00011 0.00046
S2 0.00025 0.00018 -0.00159
S3 0.02549 0.01810 -0.02385
S4 0.01579 -0.00090 -0.00119
S5 -0.00123 -0.00228 -0.00251
S6 0.02349 -0.01412 0.01473
S7 0.00339 0.00161 0.00157
S8 0.01615 -0.00168 0.00179
S9 0.02846 -0.01755 0.02706
S10 0.02441 0.01573 -0.01415
S11 -0.00163 0.00031 -0.00097
S12 -0.00031 0.00098 -0.00064
V1 0.04740 -0.00145 -0.00123
V2 0.00006 0.01081 0.01073
V3 -0.17191 -0.00019 -0.00109
V4 -0.00173 -0.00889 -0.00575
Se1 0.00081 0.00120 -0.00118

V3 moved by -0.01500 0.00000 0.00002
Mg1 -0.00078 0.00635 0.00724
Mg2 -0.00147 -0.00637 -0.00456
Mg3 -0.00034 0.00957 0.00620
Mg4 0.00852 0.00061 0.00043
Mg5 -0.00030 -0.01187 -0.00746
S1 0.00214 0.00004 0.00029
S2 0.00261 -0.00198 -0.00175
S3 -0.02411 -0.01839 0.02171
S4 -0.01573 0.00102 -0.00088
S5 -0.00014 -0.00057 -0.00230
S6 -0.02111 0.01533 -0.01194
S7 -0.00406 0.00107 -0.00013
S8 -0.01695 0.00073 0.00065
S9 -0.03041 0.01789 -0.02919
S10 -0.02598 -0.01403 0.01647
S11 0.00201 0.00031 -0.00063
S12 0.00119 -0.00161 0.00193
V1 -0.04795 0.00080 0.00029
V2 -0.00085 -0.01024 -0.00794
V3 0.17225 0.00019 0.00243
V4 0.00230 0.00918 0.00808
Se1 -0.00083 0.00197 0.00107

V3 moved by 0.00716 0.01318 0.00009
Mg1 -0.00584 -0.01069 0.00037
Mg2 0.00533 -0.00300 0.00526
Mg3 -0.00951 0.00583 -0.00729
Mg4 -0.00514 0.00342 -0.00424
Mg5 0.01015 0.01709 0.00023
S1 -0.00040 -0.00146 0.00077
S2 0.00072 -0.00064 -0.00040
S3 0.02462 0.03169 -0.02185
S4 0.00771 0.03194 0.01217
S5 -0.00094 -0.00131 -0.00301
S6 0.00125 0.01578 -0.00064
S7 0.00096 0.00293 0.00022
S8 0.00623 0.03321 0.01013
S9 0.00059 0.01214 0.00244
S10 0.02076 0.03018 -0.01540
S11 -0.00049 0.00108 -0.00098
S12 0.00076 0.00161 -0.00095
V1 0.02419 -0.01010 0.01536
V2 0.00897 -0.00437 0.01026
V3 -0.08262 -0.14537 -0.00188
V4 -0.00794 -0.01243 0.00073
Se1 0.00064 0.00246 -0.00130

V3 moved by -0.00716 -0.01318 -0.00009
Mg1 0.00572 0.00949 0.00095
Mg2 -0.00685 0.00226 -0.00491
Mg3 0.00974 -0.00729 0.00612
Mg4 0.00453 -0.00248 0.00377
Mg5 -0.00981 -0.01816 -0.00054
S1 0.00099 0.00160 0.00001
S2 0.00216 -0.00112 -0.00292
S3 -0.02298 -0.03218 0.01965
S4 -0.00757 -0.03372 -0.01572
S5 -0.00044 -0.00154 -0.00178
S6 -0.00039 -0.01371 0.00205
S7 -0.00175 -0.00021 0.00122
S8 -0.00703 -0.03237 -0.00637
S9 -0.00043 -0.01332 -0.00265
S10 -0.02245 -0.02852 0.01778
S11 0.00084 -0.00041 -0.00063
S12 0.00009 -0.00232 0.00224
V1 -0.02467 0.00958 -0.01634
V2 -0.00976 0.00494 -0.00751
V3 0.08212 0.14605 0.00285
V4 0.00858 0.01272 0.00162
Se1 -0.00066 0.00070 0.00114

V3 moved by 0.00268 0.00414 0.01417
Mg1 -0.00819 -0.00112 0.01191
Mg2 0.00572 0.00147 0.01208
Mg3 -0.00875 -0.00136 -0.01565
Mg4 -0.00243 -0.00275 0.00297
Mg5 0.00910 0.00291 -0.01299
S1 0.00045 0.00018 0.00605
S2 0.00102 -0.00005 -0.00244
S3 -0.01005 -0.00211 0.02228
S4 0.00334 0.02467 0.02929
S5 -0.00112 -0.00126 -0.00569
S6 0.01489 -0.00655 0.02902
S7 -0.00049 0.00224 -0.00199
S8 0.00254 0.02347 0.02556
S9 0.02232 -0.00881 0.03612
S10 -0.00838 -0.00280 0.02471
S11 0.00014 -0.00021 0.00142
S12 -0.00039 -0.00082 -0.00213
V1 0.00969 0.01404 -0.02122
V2 0.01001 0.00375 0.01575
V3 -0.03247 -0.04580 -0.16471
V4 -0.00720 0.00023 0.00919
Se1 0.00026 0.00068 0.00048

V3 moved by -0.00268 -0.00414 -0.01417
Mg1 0.00826 -0.00014 -0.01073
Mg2 -0.00734 -0.00232 -0.01182
Mg3 0.00909 -0.00012 0.01446
Mg4 0.00173 0.00366 -0.00351
Mg5 -0.00881 -0.00397 0.01268
S1 0.00015 -0.00007 -0.00534
S2 0.00183 -0.00169 -0.00087
S3 0.00987 0.00076 -0.02261
S4 -0.00325 -0.02685 -0.03286
S5 -0.00026 -0.00163 0.00091
S6 -0.01291 0.00796 -0.02663
S7 -0.00026 0.00051 0.00345
S8 -0.00339 -0.02237 -0.02177
S9 -0.02364 0.00886 -0.03704
S10 0.00813 0.00515 -0.02354
S11 0.00021 0.00082 -0.00295
S12 0.00122 0.00010 0.00343
V1 -0.01024 -0.01476 0.02002
V2 -0.01062 -0.00309 -0.01279
V3 0.03272 0.04653 0.16491
V4 0.00777 0.00017 -0.00676
Se1 -0.00027 0.00249 -0.00059

V4 moved by 0.01500 0.00000 -0.00002
Mg1 -0.00213 -0.00385 -0.00512
Mg2 0.00102 0.00650 0.00526
Mg3 -0.00931 -0.00056 -0.00130
Mg4 0.00025 -0.01299 -0.00788
Mg5 0.01231 0.00119 0.00046
S1 0.01333 -0.00685 0.00764
S2 0.01045 -0.00567 -0.00393
S3 -0.00165 0.00022 -0.00045
S4 -0.00051 0.00220 -0.00402
S5 0.00126 -0.00628 -0.00330
S6 -0.00092 -0.00040 0.00054
S7 0.02745 -0.02080 0.02918
S8 0.02104 0.01375 -0.01437
S9 0.00087 -0.00026 -0.00003
S10 0.00940 0.00073 0.00125
S11 0.00198 -0.00304 0.00184
S12 0.04164 0.00941 -0.03283
V1 0.00159 0.00664 0.00580
V2 0.03873 0.00579 0.00298
V3 -0.00198 -0.00795 -0.00473
V4 -0.16784 0.00436 0.01892
Se1 0.00302 0.01787 0.00411

V4 moved by -0.01500 0.00000 0.00002
Mg1 0.00201 0.00264 0.00661
Mg2 -0.00251 -0.00732 -0.00481
Mg3 0.00953 -0.00091 0.00013
Mg4 -0.00091 0.01396 0.00728
Mg5 -0.01194 -0.00232 -0.00063
S1 -0.01397 0.00770 -0.00777
S2 -0.00749 0.00377 0.00040
S3 0.00149 -0.00172 -0.00041
S4 0.00059 -0.00224 0.00180
S5 -0.00271 0.00364 -0.00143
S6 0.00199 0.00224 0.00113
S7 -0.02657 0.02229 -0.02616
S8 -0.02064 -0.01366 0.01560
S9 -0.00109 -0.00047 -0.00048
S10 -0.00964 0.00199 0.00005
S11 -0.00162 0.00370 -0.00346
S12 -0.04327 -0.01078 0.03619
V1 -0.00211 -0.00718 -0.00685
V2 -0.03966 -0.00535 -0.00025
V3 0.00207 0.00863 0.00552
V4 0.16947 -0.00374 -0.01811
Se1 -0.00301 -0.01487 -0.00435

V4 moved by 0.00716 0.01318 0.00009
Mg1 -0.00366 -0.00574 -0.00184
Mg2 0.00316 -0.00183 0.00313
Mg3 -0.00422 0.00277 -0.00710
Mg4 -0.00938 0.00648 -0.00563
Mg5 0.00484 0.01126 -0.00126
S1 0.00527 0.00539 0.00375
S2 0.00166 0.02742 0.02003
S3 0.00016 0.00416 0.00091
S4 0.00179 0.00031 -0.00229
S5 0.00007 -0.00352 -0.00234
S6 -0.00047 0.00040 0.00098
S7 -0.00417 0.01762 0.00072
S8 0.02554 0.01990 -0.02140
S9 -0.00014 0.00159 -0.00028
S10 0.00533 0.02216 0.00566
S11 -0.00075 -0.00100 -0.00065
S12 0.02830 0.01056 -0.02202
V1 0.00798 -0.00589 0.00538
V2 0.01839 -0.00525 0.01314
V3 -0.00880 -0.01186 0.00183
V4 -0.07689 -0.11210 0.01058
Se1 0.00599 0.01717 -0.00127

V4 moved by -0.00716 -0.01318 -0.00009
Mg1 0.00347 0.00438 0.00330
Mg2 -0.00463 0.00070 -0.00287
Mg3 0.00435 -0.00427 0.00605
Mg4 0.00879 -0.00542 0.00521
Mg5 -0.00435 -0.01259 0.00106
S1 -0.00494 -0.00511 -0.00328
S2 0.00112 -0.02820 -0.02231
S3 -0.00043 -0.00569 -0.00167
S4 -0.00177 -0.00024 0.00018
S5 -0.00146 0.00088 -0.00235
S6 0.00158 0.00150 0.00065
S7 0.00400 -0.01478 0.00069
S8 -0.02497 -0.01966 0.02275
S9 -0.00004 -0.00239 -0.00024
S10 -0.00565 -0.02051 -0.00504
S11 0.00113 0.00173 -0.00088
S12 -0.02811 -0.01030 0.02405
V1 -0.00874 0.00553 -0.00647
V2 -0.01936 0.00538 -0.01004
V3 0.00917 0.01263 -0.00123
V4 0.07683 0.11054 -0.00870
Se1 -0.00599 -0.01410 0.00117

V4 moved by 0.00268 0.00414 0.01417
Mg1 -0.00230 -0.00144 0.00877
Mg2 0.00352 0.00099 0.01314
Mg3 -0.00124 -0.00398 0.00254
Mg4 -0.00777 -0.00170 -0.01783
Mg5 0.00169 0.00395 0.01001
S1 0.01160 -0.00481 0.01974
S2 -0.00231 0.03426 0.04149
S3 0.00058 0.00027 -0.00301
S4 0.00174 0.00028 -0.00552
S5 -0.00425 0.00235 -0.00005
S6 -0.00004 0.00274 0.00719
S7 0.02023 -0.00813 0.04125
S8 -0.00620 -0.01124 0.02002
S9 -0.00018 -0.00062 -0.00236
S10 0.00462 0.01889 0.01540
S11 -0.00089 0.00038 -0.00562
S12 -0.01835 -0.00730 0.03338
V1 0.00934 0.00091 0.00779
V2 0.00313 0.00841 -0.02634
V3 -0.00925 -0.00075 0.00888
V4 -0.01127 -0.03320 -0.16536
Se1 0.00761 -0.00025 -0.00352

V4 moved by -0.00268 -0.00414 -0.01417
Mg1 0.00209 0.00004 -0.00741
Mg2 -0.00489 -0.00207 -0.01283
Mg3 0.00138 0.00249 -0.00359
Mg4 0.00715 0.00273 0.01743
Mg5 -0.00116 -0.00533 -0.01029
S1 -0.01205 0.00563 -0.01997
S2 0.00505 -0.03411 -0.04307
S3 -0.00087 -0.00182 0.00220
S4 -0.00175 -0.00015 0.00345
S5 0.00286 -0.00504 -0.00475
S6 0.00114 -0.00077 -0.00548
S7 -0.01927 0.00995 -0.03902
S8 0.00511 0.01087 -0.01679
S9 0.00000 -0.00020 0.00184
S10 -0.00519 -0.01745 -0.01461
S11 0.00127 0.00038 0.00405
S12 0.01931 0.00724 -0.03227
V1 -0.01014 -0.00125 -0.00890
V2 -0.00401 -0.00798 0.02909
V3 0.00967 0.00141 -0.00850
V4 0.01185 0.03203 0.16608
Se1 -0.00756 0.00340 0.00336

Se1 moved by 0.01500 0.00000 -0.00002
Mg1 0.00383 -0.00100 0.00051
Mg2 -0.00812 -0.00059 0.00010
Mg3 0.00047 -0.00061 -0.00027
Mg4 0.01368 0.00106 -0.00046
Mg5 -0.00007 -0.00084 -0.00028
S1 -0.00027 0.00045 -0.00012
S2 0.06746 0.04765 -0.00714
S3 -0.00063 -0.00070 -0.00068
S4 -0.00018 0.00056 -0.00157
S5 0.06210 -0.04980 0.00466
S6 0.00211 0.00045 0.00187
S7 -0.00055 0.00072 0.00085
S8 0.00022 0.00018 0.00161
S9 0.00033 -0.00031 -0.00007
S10 0.00143 0.00142 -0.00071
S11 0.00022 0.00007 -0.00026
S12 0.00478 0.00025 0.00128
V1 -0.00120 -0.00043 -0.00075
V2 0.00338 -0.00673 -0.00624
V3 0.00086 0.00061 0.00041
V4 0.00319 0.00523 0.00710
Se1 -0.15305 0.00234 0.00018

Se1 moved by -0.01500 0.00000 0.00002
Mg1 -0.00390 -0.00020 0.00069
Mg2 0.00659 -0.00024 0.00038
Mg3 -0.00022 -0.00086 -0.00091
Mg4 -0.01434 -0.00013 -0.00024
Mg5 0.00040 -0.00023 -0.00002
S1 0.00088 -0.00029 0.00084
S2 -0.06865 -0.05301 0.00436
S3 0.00048 -0.00072 -0.00014
S4 0.00023 -0.00060 -0.00063
S5 -0.05984 0.04364 -0.00897
S6 -0.00106 0.00143 -0.00023
S7 -0.00022 0.00203 0.00077
S8 -0.00107 -0.00090 0.00100
S9 -0.00055 -0.00040 -0.00056
S10 -0.00160 0.00103 0.00180
S11 0.00015 0.00059 -0.00129
S12 -0.00390 -0.00069 0.00002
V1 0.00070 -0.00015 -0.00032
V2 -0.00396 0.00739 0.00878
V3 -0.00079 0.00002 0.00035
V4 -0.00281 -0.00496 -0.00480
Se1 0.15345 0.00727 -0.00087

Se1 moved by 0.00716 0.01318 0.00009
Mg1 0.00164 0.00821 0.00003
Mg2 -0.00382 0.00903 -0.00845
Mg3 0.00016 -0.00138 -0.00160
Mg4 0.00581 -0.00664 0.00900
Mg5 0.00008 -0.00094 -0.00103
S1 0.00019 -0.00237 0.00098
S2 0.06089 0.07419 -0.00718
S3 -0.00016 -0.00043 0.00068
S4 0.00078 -0.00075 -0.00132
S5 0.00198 0.02780 -0.00220
S6 0.00142 0.00280 0.00141
S7 -0.00211 -0.00144 -0.00105
S8 0.00022 -0.00197 0.00448
S9 0.00026 0.00070 0.00082
S10 0.00117 0.00258 -0.00174
S11 -0.00057 -0.00056 -0.00067
S12 0.00188 0.00065 0.00644
V1 -0.00036 0.00068 -0.00185
V2 -0.01294 0.00617 -0.01004
V3 0.00007 0.00153 -0.00069
V4 0.01608 0.01045 -0.00278
Se1 -0.07268 -0.12827 0.01677

Se1 moved by -0.00716 -0.01318 -0.00009
Mg1 -0.00174 -0.00929 0.00123
Mg2 0.00240 -0.00984 0.00891
Mg3 0.00009 -0.00009 0.00040
Mg4 -0.00661 0.00760 -0.00956
Mg5 0.00025 -0.00012 0.00072
S1 0.00041 0.00248 -0.00023
S2 -0.06423 -0.08101 0.00457
S3 0.00000 -0.00098 -0.00148
S4 -0.00071 0.00068 -0.00089
S5 -0.00254 -0.03147 -0.00246
S6 -0.00030 -0.00094 0.00032
S7 0.00132 0.00415 0.00261
S8 -0.00107 0.00114 -0.00192
S9 -0.00049 -0.00141 -0.00135
S10 -0.00134 -0.00011 0.00277
S11 0.00093 0.00122 -0.00090
S12 -0.00082 -0.00207 -0.00501
V1 -0.00011 -0.00125 0.00077
V2 0.01207 -0.00539 0.01264
V3 -0.00003 -0.00089 0.00143
V4 -0.01558 -0.01013 0.00506
Se1 0.07810 0.13774 -0.01764

Se1 moved by 0.00268 0.00414 0.01417
Mg1 0.00069 0.00501 -0.00519
Mg2 -0.00206 0.00014 -0.00113
Mg3 0.00027 -0.00032 -0.00114
Mg4 0.00155 0.00030 0.00161
Mg5 -0.00003 -0.00011 -0.00086
S1 0.00038 -0.00088 0.00230
S2 0.01113 0.01818 0.01613
S3 -0.00069 0.00056 0.00039
S4 0.00020 -0.00118 -0.00063
S5 0.01307 0.00065 0.01846
S6 0.00219 0.00243 0.00467
S7 -0.00097 0.00089 -0.00003
S8 0.00022 0.00112 0.00535
S9 -0.00015 -0.00387 0.00951
S10 -0.00048 0.00148 0.00158
S11 0.00000 -0.00121 -0.00014
S12 0.00070 0.00103 0.00302
V1 0.00087 -0.00050 -0.00030
V2 -0.00788 -0.00151 -0.00599
V3 -0.00100 0.00001 0.00099
V4 0.00932 -0.00002 -0.00302
Se1 -0.02736 -0.02220 -0.04558

Se1 moved by -0.00268 -0.00414 -0.01417
Mg1 -0.00079 -0.00619 0.00644
Mg2 0.00055 -0.00092 0.00142
Mg3 0.00000 -0.00116 -0.00002
Mg4 -0.00228 0.00062 -0.00201
Mg5 0.00035 -0.00096 0.00057
S1 0.00022 0.00102 -0.00153
S2 -0.00807 -0.01959 -0.01916
S3 0.00051 -0.00199 -0.00122
S4 -0.00013 0.00111 -0.00159
S5 -0.01493 -0.00285 -0.02321
S6 -0.00110 -0.00053 -0.00295
S7 0.00021 0.00180 0.00150
S8 -0.00104 -0.00211 -0.00303
S9 -0.00011 0.00300 -0.00966
S10 0.00023 0.00090 -0.00043
S11 0.00036 0.00186 -0.00146
S12 0.00013 -0.00131 -0.00160
V1 -0.00133 -0.00006 -0.00077
V2 0.00711 0.00205 0.00885
V3 0.00104 0.00071 -0.00022
V4 -0.00870 0.00027 0.00557
Se1 0.02777 0.02433 0.04454
```

### The modes' shifts

Each relaxed mode's eigenvector was applied to the two cells' dynamical matrices, which gives its frequency in each to first order and keeps the modes paired. The bulk modulus from the two cells is 1.4251/0.02400 = 59.4 GPa. For the highest mode the slope is (403.09 − 391.17)/1.4251 = 8.37 cm⁻¹ per GPa, and its Grüneisen parameter, the modulus times the slope over the frequency, is 59.4 × 8.37/397.1 = 1.25. An error bar is half the difference between the slopes from squeezing and from stretching, so it holds both the noise and the curvature.

| cm⁻¹ | Symmetry | Squeezed | Stretched | Slope (cm⁻¹ per GPa) | Grüneisen parameter | Kinetic energy and motion |
| --- | --- | --- | --- | --- | --- | --- |
| 75.16 | A | 78.30 | 72.21 | 4.28 ± 0.03 | 3.38 | Se 38%, S 35%, Mg 19% |
| 85.95 | A | 88.05 | 84.10 | 2.77 ± 0.11 | 1.91 | S 35%, Se 24%, Mg 21% |
| 96.89 | A | 99.18 | 94.48 | 3.30 ± 0.18 | 2.02 | Se 47%, S 32% |
| 99.18 | A | 101.65 | 96.91 | 3.33 ± 0.05 | 1.99 | S 37%, Mg 24%, Se 21% |
| 106.26 | A | 107.71 | 104.93 | 1.95 ± 0.03 | 1.09 | Mg 38%, S 37% |
| 115.13 | A | 116.44 | 113.39 | 2.14 ± 0.37 | 1.10 | S 44%, Mg 31%, V 22% |
| 116.25 | A | 117.32 | 115.51 | 1.27 ± 0.20 | 0.65 | S 46%, Se 18%, Mg 18% |
| 124.07 | A | 124.75 | 123.46 | 0.90 ± 0.03 | 0.43 | V 37%, S 36%, Mg 23% |
| 127.08 | A | 127.70 | 126.30 | 0.98 ± 0.14 | 0.46 | S 47%, V 30%, Mg 23% |
| 129.51 | A | 131.26 | 127.66 | 2.53 ± 0.15 | 1.16 | S 43%, Mg 28%, V 26% |
| 139.61 | A | 139.92 | 139.24 | 0.47 ± 0.06 | 0.20 | S 51%, V 39% |
| 142.70 | A | 143.94 | 141.34 | 1.83 ± 0.15 | 0.76 | S 49%, V 33% |
| 145.96 | A | 146.95 | 145.03 | 1.34 ± 0.01 | 0.55 | S 42%, V 37%, Mg 20% |
| 154.01 | A | 157.01 | 151.25 | 4.04 ± 0.05 | 1.56 | Mg 61%, S 27% |
| 162.37 | A | 164.92 | 159.95 | 3.49 ± 0.01 | 1.28 | Mg 39%, S 30%, V 27% |
| 166.88 | A | 169.93 | 163.97 | 4.18 ± 0.02 | 1.49 | Mg 47%, V 27%, S 24% |
| 171.90 | A | 174.32 | 169.64 | 3.28 ± 0.03 | 1.13 | Mg 45%, S 33% |
| 173.73 | A | 176.68 | 170.51 | 4.33 ± 0.31 | 1.48 | S 60%, Mg 21%, V 16% |
| 178.03 | A | 181.11 | 175.04 | 4.26 ± 0.06 | 1.42 | S 53%, Mg 25%, V 17% |
| 182.74 | A | 185.51 | 180.03 | 3.85 ± 0.08 | 1.25 | S 45%, V 26%, Mg 24% |
| 187.03 | A | 191.40 | 182.76 | 6.06 ± 0.11 | 1.92 | Mg 54%, S 32% |
| 187.99 | A | 191.28 | 184.72 | 4.60 ± 0.13 | 1.45 | Mg 47%, S 39% |
| 191.92 | A | 194.89 | 188.98 | 4.15 ± 0.10 | 1.28 | Mg 50%, S 36% |
| 199.19 | A | 202.65 | 195.79 | 4.81 ± 0.10 | 1.43 | S 52%, Mg 33% |
| 206.84 | A | 211.67 | 201.96 | 6.81 ± 0.23 | 1.96 | S 50%, Mg 45% |
| 207.76 | A | 210.73 | 204.70 | 4.23 ± 0.19 | 1.21 | S 80%, Mg 16% |
| 214.47 | A | 217.79 | 211.21 | 4.62 ± 0.09 | 1.28 | S 53%, Mg 37% |
| 219.12 | A | 221.10 | 217.20 | 2.74 ± 0.05 | 0.74 | S 88%; stretches V–S |
| 225.97 | A | 228.51 | 223.44 | 3.56 ± 0.10 | 0.94 | S 89%; stretches V–S |
| 230.14 | A | 233.50 | 226.69 | 4.78 ± 0.20 | 1.23 | S 77%, Mg 17% |
| 236.50 | A | 239.93 | 233.00 | 4.86 ± 0.19 | 1.22 | S 80%, Mg 17% |
| 239.34 | A | 242.49 | 236.20 | 4.41 ± 0.12 | 1.09 | S 88%; stretches V–S |
| 240.99 | A | 244.84 | 237.18 | 5.37 ± 0.12 | 1.32 | S 46%, Mg 44% |
| 246.43 | A | 248.65 | 244.15 | 3.15 ± 0.13 | 0.76 | S 72%, Mg 21% |
| 252.17 | A | 256.49 | 247.96 | 5.99 ± 0.09 | 1.41 | S 57%, Mg 25%, V 17%; stretches V–S |
| 257.31 | A | 261.24 | 253.45 | 5.47 ± 0.11 | 1.26 | S 45%, Mg 37%, V 17%; stretches V–S |
| 257.71 | A | 261.16 | 254.39 | 4.75 ± 0.04 | 1.09 | S 53%, V 25%, Mg 21%; stretches V–S |
| 261.70 | A | 263.90 | 259.50 | 3.09 ± 0.09 | 0.70 | S 54%, V 44%; stretches V–S |
| 263.32 | A | 266.71 | 259.99 | 4.72 ± 0.09 | 1.06 | S 58%, Mg 22%, V 18%; stretches V–S |
| 273.78 | A | 277.17 | 270.42 | 4.73 ± 0.12 | 1.03 | S 66%, Mg 23% |
| 278.62 | A | 281.19 | 276.05 | 3.60 ± 0.11 | 0.77 | S 82%; stretches V–S |
| 281.75 | A | 285.14 | 278.51 | 4.65 ± 0.02 | 0.98 | S 63%, V 34%; stretches V–S |
| 287.52 | A | 292.11 | 283.02 | 6.38 ± 0.12 | 1.32 | S 78%; stretches V–S |
| 290.54 | A | 295.39 | 285.68 | 6.81 ± 0.20 | 1.39 | S 68%, Mg 21% |
| 292.05 | A | 295.86 | 288.27 | 5.32 ± 0.12 | 1.08 | S 70%, V 17%; stretches V–S |
| 294.58 | A | 298.81 | 290.37 | 5.92 ± 0.15 | 1.19 | S 65%, Mg 19%, V 16%; stretches V–S |
| 299.09 | A | 302.50 | 295.71 | 4.77 ± 0.12 | 0.95 | S 76%, V 20%; stretches V–S |
| 299.99 | A | 303.89 | 296.10 | 5.47 ± 0.15 | 1.08 | S 59%, V 26%; stretches V–S |
| 306.23 | A | 311.15 | 301.34 | 6.89 ± 0.18 | 1.34 | S 59%, Mg 36% |
| 309.84 | A | 313.87 | 305.79 | 5.67 ± 0.17 | 1.09 | S 67%, V 16%; stretches V–S |
| 311.36 | A | 314.91 | 307.86 | 4.95 ± 0.10 | 0.94 | S 70% |
| 315.93 | A | 321.86 | 310.02 | 8.31 ± 0.22 | 1.56 | S 69%, Mg 26% |
| 320.46 | A | 322.99 | 317.90 | 3.57 ± 0.13 | 0.66 | S 63% |
| 325.19 | A | 328.97 | 321.44 | 5.28 ± 0.13 | 0.96 | S 59%, V 27%; stretches V–S |
| 328.65 | A | 332.04 | 325.23 | 4.77 ± 0.16 | 0.86 | S 62%, V 27%; stretches V–S |
| 331.80 | A | 336.30 | 327.15 | 6.42 ± 0.29 | 1.15 | S 51%, V 26%, Mg 23%; stretches V–S |
| 339.83 | A | 342.93 | 336.80 | 4.30 ± 0.07 | 0.75 | V 47%, S 36%, Mg 17%; stretches V–S |
| 343.80 | A | 347.23 | 340.40 | 4.79 ± 0.12 | 0.83 | S 52%, Mg 27%, V 18% |
| 352.81 | A | 356.48 | 349.16 | 5.13 ± 0.13 | 0.86 | S 62%, V 28%; stretches V–S |
| 356.91 | A | 361.30 | 352.56 | 6.13 ± 0.15 | 1.02 | S 73%, Mg 15% |
| 360.81 | A | 364.93 | 356.65 | 5.81 ± 0.19 | 0.96 | S 54%, V 27%, Mg 17%; stretches V–S |
| 380.23 | A | 383.61 | 376.86 | 4.74 ± 0.13 | 0.74 | S 50%, V 42%; stretches V–S |
| 397.14 | A | 403.09 | 391.17 | 8.37 ± 0.25 | 1.25 | Mg 50%, S 44% |

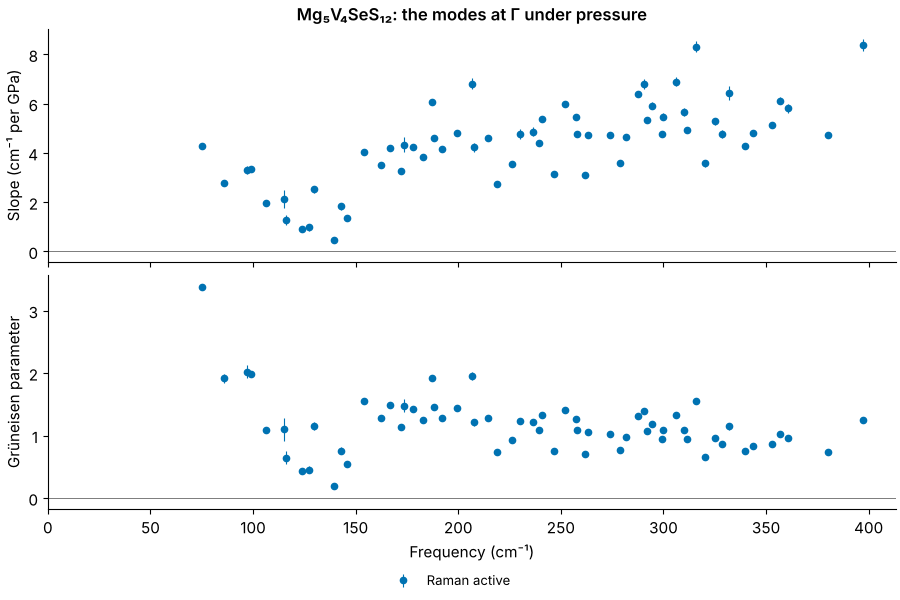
The slope with pressure (top) and the Grüneisen parameter (bottom) of each mode at Γ of polymorph S721 of Mg5V4SeS12. An error bar is half the difference between the slopes from squeezing and from stretching.

The error bars are numerical, and rounded up. They leave out the functional's own error, which is usually the larger, and all effects of temperature.


```
Our DFT code, r²SCAN+rVV10+U with spin, the forces in the squeezed cell: 22 atoms (P1 at rest), 5×5×3 k-points, 500 eV, 13 s (median of 133 runs) on one NVIDIA GB200 GPU
Our DFT code, r²SCAN+rVV10+U with spin, the forces in the stretched cell: 22 atoms (P1 at rest), 5×5×3 k-points, 500 eV, 13 s (median of 133 runs) on one NVIDIA GB200 GPU
```

## Thermal expansion and heat capacity of polymorph S721

The phonons here are calculated in the learned interatomic potential that was used for the structure search.

A harmonic crystal doesn't expand. A real one does because its frequencies change with strain, so that straining it can lower the phonons' free energy at the cost of some elastic energy. Two routes are taken. The first expands to first order about the static structure, which gives every direction. The second finds the least of the free energy over several volumes, which also gives the bulk modulus against temperature, but it keeps the static shape of the cell at each volume. Neither includes the change of frequency that the phonons' own amplitudes bring.

### Polymorph S721

The structure (P1, 22 atoms) was taken from DFT and relaxed again in the learned potential, since phonons need a structure at rest in the forces that are used. Its volume went from 18.736 to 18.743 Å³ per atom, a change of 0.0%, and the furthest that an atom moved within the cell was 0.075 Å. The conventional cell is then a = 7.009, b = 7.366 and c = 9.600 Å, with α = 71.1°, β = 79.5° and γ = 61.6°.

The force constants come from moving each of the 22 atoms of the primitive cell by ±0.02 Å along three axes, in a supercell of 2200 atoms whose shortest repeat is 36.3 Å. On a mesh of 10×10×8 wave vectors, which avoids Γ, the frequencies reach 12.24 THz and average 6.89 THz. The lowest is 0.26 THz, so none is imaginary.

The mesh's modes are spread as follows, per atom of the crystal. Each mode is divided among the elements by their shares of its kinetic energy.

| Frequency (THz) | All | Mg | S | V | Se |
| --- | --- | --- | --- | --- | --- |
| 0.00 to 0.41 | 0.0003 | 0.0001 | 0.0002 | 0.0001 | 0.0000 |
| 0.41 to 0.82 | 0.0037 | 0.0006 | 0.0018 | 0.0010 | 0.0004 |
| 0.82 to 1.22 | 0.0115 | 0.0014 | 0.0054 | 0.0029 | 0.0018 |
| 1.22 to 1.63 | 0.0248 | 0.0026 | 0.0111 | 0.0059 | 0.0051 |
| 1.63 to 2.04 | 0.0362 | 0.0038 | 0.0148 | 0.0076 | 0.0100 |
| 2.04 to 2.45 | 0.0614 | 0.0081 | 0.0213 | 0.0114 | 0.0205 |
| 2.45 to 2.86 | 0.0807 | 0.0165 | 0.0282 | 0.0175 | 0.0185 |
| 2.86 to 3.26 | 0.1165 | 0.0242 | 0.0438 | 0.0337 | 0.0148 |
| 3.26 to 3.67 | 0.1283 | 0.0251 | 0.0473 | 0.0484 | 0.0075 |
| 3.67 to 4.08 | 0.1507 | 0.0278 | 0.0538 | 0.0581 | 0.0109 |
| 4.08 to 4.49 | 0.1289 | 0.0339 | 0.0466 | 0.0422 | 0.0060 |
| 4.49 to 4.90 | 0.1364 | 0.0554 | 0.0427 | 0.0333 | 0.0049 |
| 4.90 to 5.30 | 0.1135 | 0.0480 | 0.0386 | 0.0225 | 0.0045 |
| 5.30 to 5.71 | 0.0816 | 0.0377 | 0.0312 | 0.0106 | 0.0020 |
| 5.71 to 6.12 | 0.0388 | 0.0225 | 0.0125 | 0.0031 | 0.0007 |
| 6.12 to 6.53 | 0.1260 | 0.0401 | 0.0751 | 0.0082 | 0.0026 |
| 6.53 to 6.93 | 0.1892 | 0.0481 | 0.1298 | 0.0095 | 0.0017 |
| 6.93 to 7.34 | 0.1381 | 0.0295 | 0.0917 | 0.0160 | 0.0009 |
| 7.34 to 7.75 | 0.1593 | 0.0352 | 0.1067 | 0.0163 | 0.0012 |
| 7.75 to 8.16 | 0.1619 | 0.0240 | 0.1152 | 0.0216 | 0.0010 |
| 8.16 to 8.57 | 0.1455 | 0.0243 | 0.1006 | 0.0190 | 0.0016 |
| 8.57 to 8.97 | 0.1672 | 0.0272 | 0.1099 | 0.0290 | 0.0010 |
| 8.97 to 9.38 | 0.1564 | 0.0220 | 0.1059 | 0.0272 | 0.0013 |
| 9.38 to 9.79 | 0.1674 | 0.0280 | 0.1019 | 0.0361 | 0.0014 |
| 9.79 to 10.20 | 0.1177 | 0.0248 | 0.0687 | 0.0236 | 0.0006 |
| 10.20 to 10.61 | 0.0917 | 0.0145 | 0.0592 | 0.0143 | 0.0037 |
| 10.61 to 11.01 | 0.1181 | 0.0166 | 0.0813 | 0.0120 | 0.0083 |
| 11.01 to 11.42 | 0.0983 | 0.0177 | 0.0655 | 0.0120 | 0.0031 |
| 11.42 to 11.83 | 0.0047 | 0.0005 | 0.0029 | 0.0011 | 0.0002 |
| 11.83 to 12.24 | 0.0455 | 0.0216 | 0.0225 | 0.0013 | 0.0001 |

#### Heat capacity and entropy

With x = hν/kT, a mode adds k·x²eˣ/(eˣ − 1)² to the heat capacity, k[x/(eˣ − 1) − ln(1 − e⁻ˣ)] to the entropy, and hν/2 + kT ln(1 − e⁻ˣ) to the free energy. These are averaged over the mesh, and given per atom. The mean square frequency is 54.90 THz², which corresponds to a Debye temperature of (h/k)·√(5⟨ν²⟩/3) = 459 K.

| T (K) | Free energy (meV) | Energy (meV) | Entropy (k) | Cv (k) | Cv (J/(g K)) |
| --- | --- | --- | --- | --- | --- |
| 0 | 42.77 | 42.77 | 0.0000 | 0.0000 | 0.0000 |
| 30 | 42.73 | 42.88 | 0.0552 | 0.1559 | 0.0362 |
| 40 | 42.66 | 43.07 | 0.1196 | 0.3043 | 0.0705 |
| 50 | 42.52 | 43.41 | 0.2058 | 0.4774 | 0.1107 |
| 75 | 41.79 | 44.94 | 0.4880 | 0.9493 | 0.2201 |
| 100 | 40.38 | 47.47 | 0.8229 | 1.3880 | 0.3218 |
| 125 | 38.23 | 50.86 | 1.1723 | 1.7415 | 0.4037 |
| 150 | 35.33 | 54.91 | 1.5147 | 2.0096 | 0.4659 |
| 200 | 27.42 | 64.40 | 2.1455 | 2.3592 | 0.5470 |
| 250 | 16.96 | 75.03 | 2.6954 | 2.5596 | 0.5934 |
| 300 | 4.30 | 86.34 | 3.1738 | 2.6815 | 0.6217 |
| 350 | −10.30 | 98.08 | 3.5934 | 2.7601 | 0.6399 |
| 400 | −26.60 | 110.09 | 3.9657 | 2.8132 | 0.6522 |
| 450 | −44.42 | 122.30 | 4.2993 | 2.8507 | 0.6609 |
| 500 | −63.60 | 134.64 | 4.6011 | 2.8781 | 0.6672 |
| 600 | −105.59 | 159.61 | 5.1294 | 2.9144 | 0.6757 |
| 700 | −151.79 | 184.83 | 5.5804 | 2.9367 | 0.6808 |
| 800 | −201.61 | 210.21 | 5.9736 | 2.9513 | 0.6842 |
| 900 | −254.61 | 235.68 | 6.3218 | 2.9614 | 0.6866 |
| 1000 | −310.46 | 261.24 | 6.6342 | 2.9687 | 0.6883 |

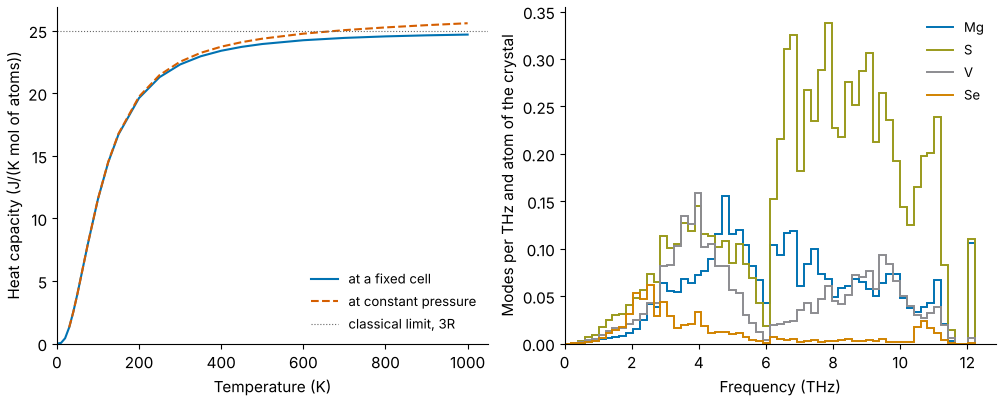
The lattice's heat capacity in S721 (left), and the density of the phonons from which it comes, divided among the elements by their shares of each mode's kinetic energy (right).

#### Stiffness

The cell was strained by ±0.6% in each of the six Voigt directions, with shears as engineering strains, and its atoms were relaxed each time. x, y and z are the Cartesian axes in which the conventional cell's unit vectors are a = (1.000, 0.000, 0.000), b = (0.476, 0.880, 0.000), c = (0.183, 0.269, 0.946). Stresses are in GPa, and positive in tension.

| Strain | xx | yy | zz | yz | xz | xy | Energy (meV/atom) | Largest shift (Å) |
| --- | --- | --- | --- | --- | --- | --- | --- | --- |
| +xx | 0.743 | 0.205 | 0.158 | 0.010 | 0.001 | 0.001 | 0.264 | 0.010 |
| −xx | −0.755 | −0.208 | −0.156 | −0.004 | −0.001 | −0.001 | 0.266 | 0.010 |
| +yy | 0.202 | 0.648 | 0.218 | −0.024 | −0.001 | 0.003 | 0.232 | 0.020 |
| −yy | −0.211 | −0.683 | −0.229 | 0.016 | 0.002 | −0.002 | 0.240 | 0.018 |
| +zz | 0.156 | 0.220 | 0.654 | 0.033 | 0.002 | 0.004 | 0.230 | 0.007 |
| −zz | −0.159 | −0.228 | −0.666 | −0.035 | −0.001 | −0.004 | 0.235 | 0.007 |
| +yz | 0.007 | −0.020 | 0.032 | 0.118 | 0.000 | 0.001 | 0.041 | 0.011 |
| −yz | −0.008 | 0.018 | −0.036 | −0.118 | 0.000 | 0.000 | 0.044 | 0.012 |
| +xz | −0.004 | −0.003 | −0.004 | 0.001 | 0.130 | 0.005 | 0.048 | 0.017 |
| −xz | −0.006 | −0.001 | −0.007 | 0.002 | −0.129 | −0.006 | 0.048 | 0.017 |
| +xy | 0.002 | 0.002 | 0.002 | 0.002 | 0.005 | 0.132 | 0.049 | 0.017 |
| −xy | 0.000 | −0.002 | −0.006 | 0.001 | −0.005 | −0.131 | 0.046 | 0.017 |

Each column of the stiffness is the difference between two such stresses over 0.012. So C₁₁ = (0.743 − (−0.755))/0.012 = 124.8 GPa. Making the matrix symmetric and giving it the relaxed structure's symmetry changes no entry by more than 0.1 GPa.

| C (GPa) | xx | yy | zz | yz | xz | xy |
| --- | --- | --- | --- | --- | --- | --- |
| xx | 124.8 | 34.4 | 26.2 | 1.2 | 0.2 | 0.2 |
| yy | 34.4 | 110.9 | 37.3 | −3.2 | −0.2 | 0.3 |
| zz | 26.2 | 37.3 | 110.0 | 5.7 | 0.2 | 0.6 |
| yz | 1.2 | −3.2 | 5.7 | 19.6 | 0.0 | 0.1 |
| xz | 0.2 | −0.2 | 0.2 | 0.0 | 21.6 | 0.9 |
| xy | 0.2 | 0.3 | 0.6 | 0.1 | 0.9 | 21.9 |

Its least eigenvalue is 18.8 GPa, so it resists every strain. Its inverse is the compliance S, and one over the sum of S's upper left nine entries is the static bulk modulus under even pressure, 60.0 GPa.

#### Grüneisen parameters

The force constants were calculated again in each of the twelve strained cells. A mode with eigenvector e and angular frequency ω then has γᵢ = −⟨e|∂D/∂εᵢ|e⟩/(2ω²) = −∂ln ω/∂εᵢ, where D is the dynamical matrix, and its volume parameter is the mean of γ along x, y and z. The optical modes at Γ are these. Modes within 0.005 THz share their mean. No separate long-range electric term is added to the phonons, so the splitting of longitudinal from transverse optical modes is missing at Γ and rough near it.

| Mode | THz | Mostly | γ xx | γ yy | γ zz | γ volume |
| --- | --- | --- | --- | --- | --- | --- |
| 4 | 2.33 | Se 36% | 3.86 | 1.92 | 3.29 | 3.02 |
| 5 | 2.62 | Se 38% | −0.11 | 3.42 | 1.46 | 1.59 |
| 6 | 2.89 | Se 37% | 2.54 | 2.59 | 3.78 | 2.97 |
| 7 | 2.94 | Mg 36% | 0.18 | 2.78 | 1.48 | 1.48 |
| 8 | 3.06 | S 42% | −0.05 | 0.11 | 0.48 | 0.18 |
| 9 | 3.34 | S 40% | 0.60 | 0.35 | 0.50 | 0.48 |
| 10 | 3.56 | V 38% | 0.14 | −0.22 | −0.67 | −0.25 |
| 11 | 3.60 | S 39% | 0.70 | 1.07 | 0.91 | 0.89 |
| 12 | 3.66 | S 38% | 0.90 | −0.25 | 0.61 | 0.42 |
| 13 | 3.71 | V 49% | 1.44 | 0.16 | −0.01 | 0.53 |
| 14 | 3.89 | V 61% | 0.73 | 0.78 | 0.55 | 0.69 |
| 15 | 4.08 | S 45% | −1.65 | 0.46 | −0.16 | −0.45 |
| 16 | 4.21 | S 36% | 1.89 | 0.54 | 1.07 | 1.17 |
| 17 | 4.37 | V 46% | 1.35 | 0.31 | 0.28 | 0.65 |
| 18 | 4.63 | Mg 50% | 0.86 | 1.92 | 1.01 | 1.26 |
| 19 | 4.79 | Mg 56% | 1.16 | 1.66 | 1.58 | 1.46 |
| 20 | 5.06 | S 39% | 0.51 | 0.63 | 0.73 | 0.62 |
| 21 | 5.17 | Mg 45% | 1.51 | 0.43 | 0.04 | 0.66 |
| 22 | 5.45 | S 44% | 0.95 | 1.43 | 1.03 | 1.14 |
| 23 | 5.59 | S 52% | 1.36 | 1.52 | 1.37 | 1.42 |
| 24 | 5.62 | Mg 50% | 1.06 | 1.84 | 1.72 | 1.54 |
| 25 | 5.80 | Mg 78% | 2.03 | 1.58 | 2.02 | 1.87 |
| 26 | 6.12 | S 75% | 1.60 | 0.71 | 1.60 | 1.30 |
| 27 | 6.20 | S 55% | 1.29 | 0.71 | 0.64 | 0.88 |
| 28 | 6.41 | S 60% | 1.76 | 1.20 | 1.39 | 1.45 |
| 29 | 6.54 | S 53% | 1.65 | 1.49 | 1.61 | 1.58 |
| 30 | 6.69 | S 78% | 1.55 | 1.68 | 1.37 | 1.53 |
| 31 | 6.75 | S 85% | 0.78 | 0.81 | 1.28 | 0.96 |
| 32 | 6.85 | S 75% | 1.50 | 1.38 | 1.32 | 1.40 |
| 33 | 6.97 | S 68% | 1.00 | 0.73 | 1.14 | 0.95 |
| 34 | 7.17 | S 78% | 0.78 | 1.01 | 1.05 | 0.94 |
| 35 | 7.19 | S 76% | 1.26 | 0.86 | 0.98 | 1.04 |
| 36 | 7.40 | S 51% | 1.15 | 1.21 | 1.56 | 1.31 |
| 37 | 7.46 | S 55% | 0.45 | 1.21 | 1.54 | 1.06 |
| 38 | 7.68 | S 71% | 1.03 | 0.84 | 0.68 | 0.85 |
| 39 | 7.76 | S 87% | 0.27 | 0.97 | 0.96 | 0.73 |
| 40 | 7.83 | S 51% | 1.06 | 0.93 | 1.07 | 1.02 |
| 41 | 7.93 | S 64% | 1.12 | 1.01 | 1.12 | 1.08 |
| 42 | 8.12 | S 63% | 1.67 | 0.74 | 0.78 | 1.06 |
| 43 | 8.46 | S 72% | 2.10 | 0.73 | 1.17 | 1.33 |
| 44 | 8.57 | S 64% | 0.99 | 1.04 | 1.02 | 1.02 |
| 45 | 8.65 | S 79% | 1.13 | 0.51 | 0.45 | 0.70 |
| 46 | 8.78 | S 62% | 0.76 | 1.21 | 1.26 | 1.07 |
| 47 | 8.93 | S 76% | 0.88 | 1.12 | 1.03 | 1.01 |
| 48 | 8.98 | S 60% | 1.07 | 0.55 | 0.93 | 0.85 |
| 49 | 9.10 | S 84% | 1.46 | 1.01 | 0.80 | 1.09 |
| 50 | 9.15 | S 66% | 1.11 | 1.12 | 1.22 | 1.15 |
| 51 | 9.30 | S 67% | 1.76 | 1.29 | 1.55 | 1.53 |
| 52 | 9.44 | S 75% | 1.13 | 0.55 | 0.91 | 0.86 |
| 53 | 9.53 | S 61% | 0.91 | 0.84 | 0.93 | 0.89 |
| 54 | 9.57 | S 57% | 1.50 | 0.67 | 0.81 | 0.99 |
| 55 | 9.73 | S 59% | 1.85 | 1.19 | 1.48 | 1.51 |
| 56 | 9.87 | S 55% | 1.85 | 1.33 | 1.38 | 1.52 |
| 57 | 9.97 | S 49% | 1.27 | 1.02 | 1.19 | 1.16 |
| 58 | 10.05 | S 41% | 0.79 | 0.75 | 0.76 | 0.77 |
| 59 | 10.20 | S 63% | 1.03 | 1.77 | 1.33 | 1.37 |
| 60 | 10.58 | S 73% | 0.45 | −0.22 | 0.07 | 0.10 |
| 61 | 10.64 | S 56% | 0.94 | 1.02 | 1.36 | 1.11 |
| 62 | 10.82 | S 61% | 1.37 | 0.41 | 0.96 | 0.91 |
| 63 | 11.08 | S 71% | 1.03 | 1.03 | 0.72 | 0.93 |
| 64 | 11.15 | S 69% | 1.67 | 1.07 | 1.36 | 1.37 |
| 65 | 11.45 | S 65% | 0.67 | 0.40 | 0.36 | 0.47 |
| 66 | 12.17 | S 50% | 0.56 | 1.28 | 2.22 | 1.35 |

Over the whole mesh, with the branches numbered by frequency at each wave vector:

| Branch | Range (THz) | Mean γ | Its standard deviation | Heat capacity at 300 K (k) | Mostly |
| --- | --- | --- | --- | --- | --- |
| 1 | 0.26 to 2.15 | 1.27 | 0.95 | 0.995 | S 43% |
| 2 | 0.32 to 2.28 | 1.14 | 0.68 | 0.993 | S 38% |
| 3 | 0.51 to 2.64 | 1.21 | 0.50 | 0.989 | S 38% |
| 4 | 2.17 to 2.84 | 1.13 | 0.53 | 0.987 | S 36% |
| 5 | 2.28 to 3.03 | 1.01 | 0.49 | 0.984 | S 36% |
| 6 | 2.75 to 3.17 | 0.92 | 0.57 | 0.981 | S 37% |
| 7 | 2.92 to 3.34 | 0.97 | 0.44 | 0.980 | S 37% |
| 8 | 3.02 to 3.50 | 0.47 | 0.47 | 0.977 | S 37% |
| 9 | 3.29 to 3.61 | 0.32 | 0.36 | 0.975 | V 39% |
| 10 | 3.40 to 3.73 | 0.29 | 0.28 | 0.973 | V 39% |
| 11 | 3.58 to 3.87 | 0.46 | 0.27 | 0.971 | V 39% |
| 12 | 3.66 to 4.00 | 0.46 | 0.29 | 0.969 | V 40% |
| 13 | 3.73 to 4.16 | 0.48 | 0.30 | 0.967 | V 37% |
| 14 | 3.89 to 4.25 | 0.68 | 0.17 | 0.965 | S 36% |
| 15 | 4.03 to 4.44 | 0.58 | 0.38 | 0.963 | S 38% |
| 16 | 4.21 to 4.57 | 0.74 | 0.19 | 0.960 | S 36% |
| 17 | 4.27 to 4.70 | 0.69 | 0.18 | 0.958 | S 34% |
| 18 | 4.54 to 4.84 | 0.94 | 0.23 | 0.955 | Mg 42% |
| 19 | 4.63 to 4.96 | 0.93 | 0.24 | 0.952 | Mg 45% |
| 20 | 4.77 to 5.10 | 0.81 | 0.26 | 0.950 | Mg 42% |
| 21 | 4.91 to 5.30 | 1.05 | 0.23 | 0.946 | Mg 44% |
| 22 | 5.11 to 5.43 | 1.13 | 0.19 | 0.943 | Mg 41% |
| 23 | 5.17 to 5.63 | 1.23 | 0.16 | 0.939 | Mg 48% |
| 24 | 5.52 to 5.88 | 1.25 | 0.20 | 0.934 | Mg 46% |
| 25 | 5.78 to 6.40 | 1.59 | 0.24 | 0.924 | Mg 56% |
| 26 | 5.98 to 6.47 | 1.36 | 0.24 | 0.920 | S 59% |
| 27 | 6.19 to 6.61 | 1.36 | 0.23 | 0.917 | S 62% |
| 28 | 6.41 to 6.70 | 1.62 | 0.21 | 0.913 | S 66% |
| 29 | 6.53 to 6.74 | 1.31 | 0.25 | 0.911 | S 68% |
| 30 | 6.68 to 6.91 | 1.33 | 0.23 | 0.908 | S 69% |
| 31 | 6.73 to 6.97 | 1.38 | 0.17 | 0.906 | S 67% |
| 32 | 6.81 to 7.08 | 1.36 | 0.13 | 0.903 | S 71% |
| 33 | 6.96 to 7.23 | 1.11 | 0.23 | 0.899 | S 65% |
| 34 | 7.03 to 7.33 | 1.23 | 0.17 | 0.895 | S 67% |
| 35 | 7.20 to 7.46 | 1.21 | 0.16 | 0.893 | S 69% |
| 36 | 7.30 to 7.55 | 1.26 | 0.24 | 0.890 | S 61% |
| 37 | 7.46 to 7.72 | 1.03 | 0.19 | 0.886 | S 68% |
| 38 | 7.59 to 7.79 | 1.03 | 0.19 | 0.883 | S 71% |
| 39 | 7.74 to 7.88 | 0.93 | 0.14 | 0.880 | S 75% |
| 40 | 7.81 to 7.97 | 0.96 | 0.12 | 0.877 | S 69% |
| 41 | 7.91 to 8.11 | 0.90 | 0.15 | 0.874 | S 71% |
| 42 | 8.02 to 8.33 | 1.01 | 0.18 | 0.869 | S 66% |
| 43 | 8.18 to 8.48 | 0.97 | 0.15 | 0.865 | S 69% |
| 44 | 8.28 to 8.60 | 0.87 | 0.12 | 0.861 | S 72% |
| 45 | 8.38 to 8.68 | 0.89 | 0.13 | 0.858 | S 73% |
| 46 | 8.53 to 8.88 | 0.98 | 0.10 | 0.854 | S 62% |
| 47 | 8.61 to 8.93 | 0.95 | 0.12 | 0.851 | S 63% |
| 48 | 8.72 to 9.02 | 0.97 | 0.11 | 0.848 | S 65% |
| 49 | 8.86 to 9.14 | 0.99 | 0.10 | 0.844 | S 70% |
| 50 | 8.97 to 9.23 | 0.97 | 0.12 | 0.841 | S 70% |
| 51 | 9.07 to 9.30 | 1.01 | 0.21 | 0.838 | S 68% |
| 52 | 9.20 to 9.54 | 1.04 | 0.27 | 0.833 | S 64% |
| 53 | 9.29 to 9.66 | 0.98 | 0.18 | 0.829 | S 61% |
| 54 | 9.36 to 9.72 | 0.95 | 0.19 | 0.826 | S 61% |
| 55 | 9.52 to 9.85 | 1.11 | 0.17 | 0.823 | S 59% |
| 56 | 9.63 to 9.94 | 1.17 | 0.20 | 0.819 | S 59% |
| 57 | 9.76 to 10.08 | 1.17 | 0.22 | 0.815 | S 59% |
| 58 | 9.84 to 10.23 | 1.21 | 0.18 | 0.809 | S 59% |
| 59 | 10.13 to 10.35 | 1.07 | 0.17 | 0.803 | S 61% |
| 60 | 10.34 to 10.66 | 0.80 | 0.35 | 0.794 | S 67% |
| 61 | 10.56 to 10.77 | 0.64 | 0.34 | 0.789 | S 70% |
| 62 | 10.67 to 11.03 | 0.80 | 0.25 | 0.783 | S 68% |
| 63 | 10.84 to 11.14 | 0.84 | 0.27 | 0.778 | S 69% |
| 64 | 10.94 to 11.30 | 0.99 | 0.22 | 0.773 | S 68% |
| 65 | 11.02 to 11.55 | 0.87 | 0.23 | 0.769 | S 65% |
| 66 | 12.07 to 12.24 | 1.37 | 0.03 | 0.737 | S 49% |

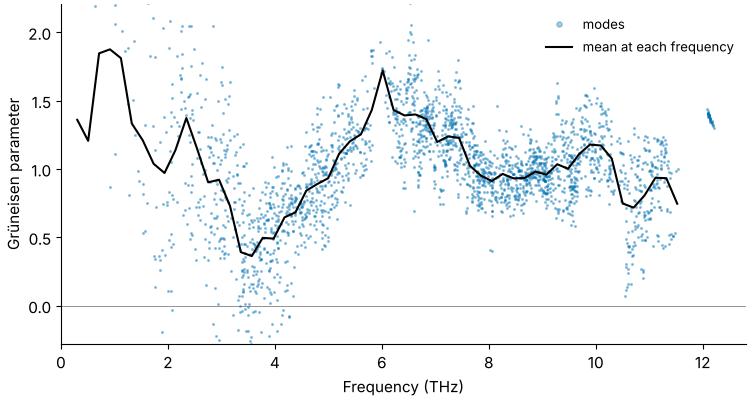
The volume Grüneisen parameters of 2,500 modes of S721 picked at random from the mesh, of which 21 lie outside the plot. A positive one softens as the crystal swells. Modes with a negative one hold 1.4% of the heat capacity at 300 K.

#### Expansion to first order

Warming at a fixed cell builds up a thermal pressure, positive in compression, whose slope with temperature is Σ c·γᵢ/V over the modes, where c is a mode's heat capacity. Letting the cell yield turns that into α = S·Σ c·γ/V. At 300 K, Cv = 2.6815 k per atom and V = 18.743 Å³ per atom, so Cv/V = 1.9753 MPa/K.

| Direction | γ, weighted by heat capacity | Thermal pressure's slope (MPa/K) | α (10⁻⁶/K) |
| --- | --- | --- | --- |
| xx | 1.012 | 1.999 | 10.83 |
| yy | 0.979 | 1.935 | 9.73 |
| zz | 0.988 | 1.952 | 12.26 |
| yz | −0.053 | −0.104 | −7.94 |
| xz | 0.000 | −0.001 | −0.27 |
| xy | 0.035 | 0.070 | 2.64 |

The first three add up to a volume coefficient of 32.8×10⁻⁶/K, and the shears are engineering strains. The tensor's principal values are 6.6, 10.9, 15.3×10⁻⁶/K. Zero-point motion alone swells the static cell by 0.62% in volume. The heat capacity at constant pressure adds T·V·α·C·α, which is 0.0266 k per atom at 300 K.

| T (K) | γ = αBV/Cv | α along a (10⁻⁶/K) | along b | along c | α volume | Volume over the static one (%) | Cp (J/(K mol of atoms)) |
| --- | --- | --- | --- | --- | --- | --- | --- |
| 30 | 1.032 | 0.40 | 0.62 | 0.40 | 1.98 | 0.621 | 1.297 |
| 40 | 0.949 | 0.75 | 1.27 | 0.70 | 3.55 | 0.623 | 2.531 |
| 50 | 0.930 | 1.27 | 2.02 | 1.08 | 5.46 | 0.628 | 3.971 |
| 75 | 0.950 | 3.07 | 4.04 | 2.49 | 11.08 | 0.648 | 7.900 |
| 100 | 0.970 | 4.97 | 5.88 | 4.15 | 16.54 | 0.683 | 11.560 |
| 125 | 0.981 | 6.55 | 7.33 | 5.64 | 20.99 | 0.730 | 14.518 |
| 150 | 0.987 | 7.77 | 8.41 | 6.85 | 24.37 | 0.787 | 16.770 |
| 200 | 0.992 | 9.36 | 9.81 | 8.50 | 28.77 | 0.921 | 19.729 |
| 250 | 0.995 | 10.27 | 10.60 | 9.49 | 31.29 | 1.072 | 21.450 |
| 300 | 0.996 | 10.83 | 11.09 | 10.10 | 32.82 | 1.232 | 22.517 |
| 350 | 0.997 | 11.18 | 11.39 | 10.49 | 33.80 | 1.399 | 23.222 |
| 400 | 0.997 | 11.43 | 11.60 | 10.76 | 34.47 | 1.570 | 23.716 |
| 450 | 0.998 | 11.60 | 11.75 | 10.96 | 34.94 | 1.743 | 24.078 |
| 500 | 0.998 | 11.72 | 11.86 | 11.10 | 35.28 | 1.919 | 24.355 |
| 600 | 0.998 | 11.88 | 12.00 | 11.28 | 35.74 | 2.274 | 24.756 |
| 700 | 0.998 | 11.99 | 12.09 | 11.40 | 36.02 | 2.633 | 25.038 |
| 800 | 0.998 | 12.05 | 12.15 | 11.47 | 36.20 | 2.994 | 25.255 |
| 900 | 0.999 | 12.10 | 12.19 | 11.53 | 36.33 | 3.357 | 25.434 |
| 1000 | 0.999 | 12.13 | 12.21 | 11.56 | 36.42 | 3.721 | 25.589 |

Under 30 K the mesh is too coarse for the few modes that count.

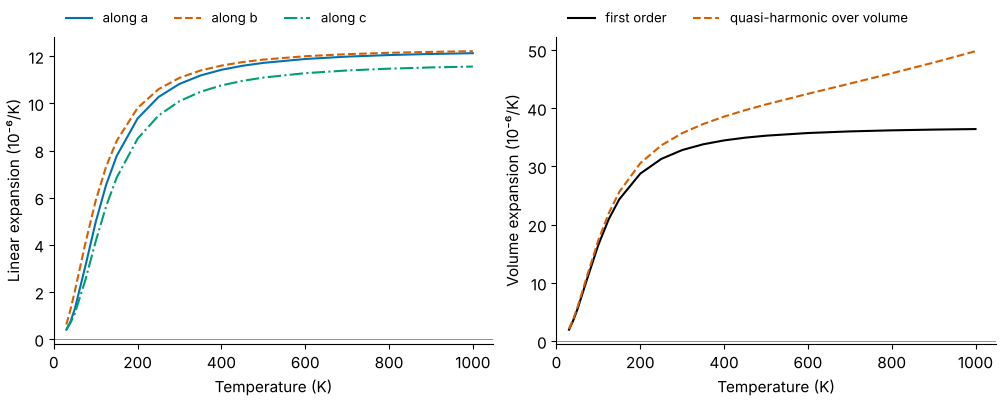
The coefficients of thermal expansion of S721, along the conventional cell's axes to first order (left) and of its volume (right). The quasi-harmonic curve ends where its least free energy leaves the volumes in the fit, or at 1,000 K.

#### The quasi-harmonic approximation over volume

At each of these volumes the cell's shape and the atoms were relaxed in the static potential, and the phonons were calculated again. Energies are in meV per atom, the static one being measured from the static minimum.

| Change (%) | Volume (Å³/atom) | Static energy | Static pressure (GPa) | Lowest mode (THz) | Mean (THz) | Phonons' free energy at 0 K | 300 K | 600 K | 900 K | In the fit |
| --- | --- | --- | --- | --- | --- | --- | --- | --- | --- | --- |
| −3.5 | 18.087 | 4.50 | 2.239 | 0.28 | 7.143 | 44.31 | 7.21 | −100.25 | −246.74 | yes |
| −2.0 | 18.368 | 1.44 | 1.250 | 0.27 | 7.034 | 43.64 | 5.97 | −102.53 | −250.09 | yes |
| −1.0 | 18.555 | 0.36 | 0.612 | 0.27 | 6.964 | 43.20 | 5.14 | −104.04 | −252.32 | yes |
| 0.0 | 18.743 | 0.00 | 0.000 | 0.26 | 6.894 | 42.77 | 4.30 | −105.60 | −254.61 | yes |
| 1.0 | 18.930 | 0.35 | −0.587 | 0.26 | 6.823 | 42.33 | 3.41 | −107.24 | −257.04 | yes |
| 2.0 | 19.118 | 1.36 | −1.148 | 0.25 | 6.756 | 41.91 | 2.55 | −108.83 | −259.39 | yes |
| 3.5 | 19.399 | 4.08 | −1.940 | 0.24 | 6.656 | 41.29 | 1.24 | −111.26 | −262.98 | yes |
| 5.0 | 19.680 | 8.13 | −2.668 | 0.23 | 6.555 | 40.66 | −0.15 | −113.87 | −266.85 | yes |
| 7.0 | 20.055 | 15.41 | −3.538 | 0.21 | 6.429 | 39.88 | −1.95 | −117.26 | −271.88 | yes |
| 9.5 | 20.523 | 27.12 | −4.434 | 0.21 | 6.307 | 39.13 | −3.64 | −120.44 | −276.58 | no |

Modes that are imaginary or under 0.1 THz are left out of the sums, and take their entropy with them. So the fit uses the longest run of volumes round the static one in which a real lowest mode keeps a third of its frequency, the share that is left out changes by under 0.05%, the cell relaxed, and the results lie on smooth curves.

The static energy is fitted by a third-order Birch–Murnaghan curve, which gives the calculated pressures within 0.03 GPa, and the phonons' free energy by a parabola, which misses it at 300 K by at most 0.025 meV per atom. Their sum F is least at the equilibrium volume. There B = V·∂²F/∂V², α = (∂s/∂V)/B with s the entropy, and Cp = Cv + T·V·B·α².

| T (K) | Volume (Å³/atom) | B (GPa) | α volume (10⁻⁶/K) | The same to first order | Cp (J/(K mol of atoms)) |
| --- | --- | --- | --- | --- | --- |
| 0 | 18.8578 | 58.9 | 0.0 | 0.0 | 0.000 |
| 50 | 18.8593 | 58.8 | 5.8 | 5.5 | 4.015 |
| 75 | 18.8637 | 58.6 | 11.7 | 11.1 | 7.977 |
| 100 | 18.8706 | 58.4 | 17.3 | 16.5 | 11.654 |
| 125 | 18.8795 | 58.1 | 22.0 | 21.0 | 14.617 |
| 150 | 18.8908 | 57.8 | 25.6 | 24.4 | 16.867 |
| 200 | 18.9179 | 57.2 | 30.5 | 28.8 | 19.820 |
| 250 | 18.9484 | 56.6 | 33.6 | 31.3 | 21.536 |
| 300 | 18.9813 | 56.0 | 35.7 | 32.8 | 22.602 |
| 350 | 19.0158 | 55.4 | 37.3 | 33.8 | 23.311 |
| 400 | 19.0522 | 54.8 | 38.6 | 34.5 | 23.813 |
| 450 | 19.0891 | 54.1 | 39.7 | 34.9 | 24.186 |
| 500 | 19.1274 | 53.5 | 40.6 | 35.3 | 24.478 |
| 600 | 19.2072 | 52.2 | 42.5 | 35.7 | 24.919 |
| 700 | 19.2908 | 50.9 | 44.2 | 36.0 | 25.256 |
| 800 | 19.3779 | 49.5 | 46.0 | 36.2 | 25.543 |
| 900 | 19.4689 | 48.2 | 47.8 | 36.3 | 25.809 |
| 1000 | 19.5643 | 46.8 | 49.8 | 36.4 | 26.070 |

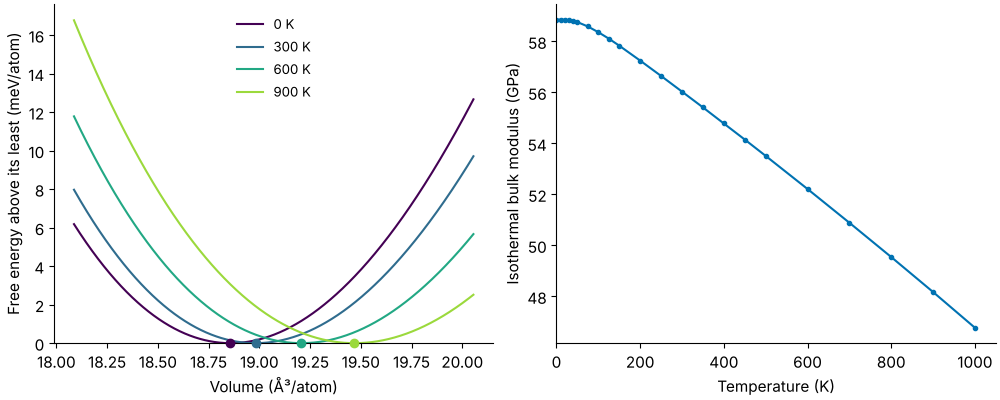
The fitted quasi-harmonic free energy of S721 against volume, each curve measured from its own lowest value, with a dot on each minimum that lies inside the range (left). The bulk modulus is the curvature at the minimum (right).

#### Error bars

The first-order calculation was repeated with a supercell of 880 atoms, a mesh of 8×8×6 and strains of ±1.0%. Its lowest mode is 0.34 THz. At 300 K the two runs give the following.

| Run | α along a (10⁻⁶/K) | along b | along c | α volume | γ = αBV/Cv | Static B (GPa) | Cp (J/(K mol of atoms)) | Entropy (J/(K mol of atoms)) |
| --- | --- | --- | --- | --- | --- | --- | --- | --- |
| Main | 10.83 | 11.09 | 10.10 | 32.82 | 1.00 | 59.96 | 22.52 | 26.39 |
| Repeated | 10.96 | 11.06 | 9.82 | 33.09 | 1.00 | 59.95 | 22.52 | 26.39 |

The fit over volume was repeated without an outer volume.

| Fit | B (GPa) | α volume (10⁻⁶/K) |
| --- | --- | --- |
| All volumes | 56.03 | 35.71 |
| Without the smallest | 56.30 | 35.57 |
| Without the largest | 56.11 | 35.75 |

The potential was tested against r²SCAN+rVV10 (with 1 of the cell's spins up and 3 down, and U = 4.60 eV on V, from the calculation of U) in a cell of 22 atoms of S721, at rest and with every atom moved at random by about 0.06 Å along each axis, one way and then the opposite way. The part of the forces that changes sign is harmonic, and the part that keeps its sign is anharmonic.

| Part | DFT's rms force (eV/Å) | The potential's over DFT's, by least squares | Rms miss |
| --- | --- | --- | --- |
| Harmonic | 0.5755 | 0.84 | 21% |
| Anharmonic | 0.1148 | 0.86 | 20% |

Scaling each set of constants to match DFT gives a further row. The expansion goes as the cubic constants over the square of the harmonic ones, γ as their plain ratio, B as the harmonic ones, and the entropy as −1.5R times their logarithm.

| Value | Source | Arithmetic | Change |
| --- | --- | --- | --- |
| Volume expansion, first order (10⁻⁶/K) | supercell, mesh and strain | 33.09 − 32.82 | 0.27 |
| Volume expansion, first order (10⁻⁶/K) | the two theories | 35.71 − 32.82 | 2.89 |
| Volume expansion, first order (10⁻⁶/K) | the potential against DFT | 32.82 × (0.84²/0.86 − 1) | −5.89 |
| Volume expansion, quasi-harmonic over volume (10⁻⁶/K) | the two theories | 32.82 − 35.71 | −2.89 |
| Volume expansion, quasi-harmonic over volume (10⁻⁶/K) | the fit's range | 35.57 − 35.71 | −0.14 |
| Volume expansion, quasi-harmonic over volume (10⁻⁶/K) | the potential against DFT | 35.71 × (0.84²/0.86 − 1) | −6.41 |
| Grüneisen parameter, αBV/Cv | supercell, mesh and strain | 1.00 − 1.00 | 0.00 |
| Grüneisen parameter, αBV/Cv | the two theories | 2.89 × 0.0304, which is BV/Cv in 10⁶ K | 0.09 |
| Grüneisen parameter, αBV/Cv | the potential against DFT | 1.00 × (0.84/0.86 − 1) | −0.02 |
| Cp (J/(K mol of atoms)) | supercell, mesh and strain | 22.52 − 22.52 | 0.00 |
| Cp (J/(K mol of atoms)) | the expansion's bar | 2 × 6.57/32.82 × 0.22, which is Cp − Cv | 0.09 |
| Vibrational entropy (J/(K mol of atoms)) | supercell, mesh and strain | 26.39 − 26.39 | 0.00 |
| Vibrational entropy (J/(K mol of atoms)) | the potential against DFT | 1.5R × ln 0.84 | −2.17 |
| Static bulk modulus (GPa) | supercell, mesh and strain | 59.95 − 59.96 | −0.01 |
| Static bulk modulus (GPa) | the potential against DFT | 59.96 × (1/0.84 − 1) | 11.42 |
| Bulk modulus, quasi-harmonic over volume (GPa) | the fit's range | 56.30 − 56.03 | 0.27 |
| Bulk modulus, quasi-harmonic over volume (GPa) | the potential against DFT | 56.03 × (1/0.84 − 1) | 10.67 |

A value's bar is the root of the sum of the squares of its changes, and at least one in the last place that is printed.

### The polymorph's values

| At 300 K | Value | Error bar | The bar covers |
| --- | --- | --- | --- |
| Volume expansion, first order (10⁻⁶/K) | 32.8 | ±6.6 | supercell, mesh and strain; the two theories; the potential against DFT |
| Volume expansion, quasi-harmonic over volume (10⁻⁶/K) | 35.7 | ±7.0 | the two theories; the fit's range; the potential against DFT |
| Grüneisen parameter, αBV/Cv | 1.00 | ±0.09 | supercell, mesh and strain; the two theories; the potential against DFT |
| Cp (J/(K mol of atoms)) | 22.52 | ±0.09 | supercell, mesh and strain; the expansion's bar |
| Vibrational entropy (J/(K mol of atoms)) | 26.39 | ±2.17 | supercell, mesh and strain; the potential against DFT |
| Static bulk modulus (GPa) | 60.0 | ±11.4 | supercell, mesh and strain; the potential against DFT |
| Bulk modulus, quasi-harmonic over volume (GPa) | 56.0 | ±10.7 | the fit's range; the potential against DFT |
| Cp (J/(g K)) | 0.628 | ±0.003 | supercell, mesh and strain; the expansion's bar |
| Debye temperature of the hot limit, from the mean square frequency (K) | 459 | not calculated | nothing |

The linear expansion of S721 at 300 K, to first order and in 10⁻⁶/K, is:

| Run | Along a | Along b | Along c | Least principal value | Middle | Greatest |
| --- | --- | --- | --- | --- | --- | --- |
| Main | 10.8 | 11.1 | 10.1 | 6.6 | 10.9 | 15.3 |
| Repeated with other settings | 11.0 | 11.1 | 9.8 | 6.0 | 11.0 | 16.0 |

No bar covers anharmonicity beyond the quasi-harmonic level or the functional's error. The test against DFT enters only as overall ratios of the forces in a fixed cell, and strains nothing, so the potential's error can be far over these bars, most of all in the bulk modulus. The potential has no spins, so magnetic order, its heat capacity and its coupling to the lattice are left out. No separate long-range electric term is added to the phonons, so the splitting of longitudinal from transverse optical modes is missing at Γ and rough near it. Values above room temperature assume that the phase survives. The electrons' heat capacity is left out.

## The gap against temperature of Mg5V4SeS12 in polymorph S721

Structure: S721 (P1), 22 atoms
Spins: collinear, with opposed sublattices (V↑, V↓, V↓, V↓), held fully ordered at every temperature; U − J: V 4.6 eV, from the calculation of the Hubbard U

Atoms move even at 0 K, and that moves the band edges. The shift is found here by freezing the motion. In a supercell every phonon is given its root mean square amplitude at a temperature, with a random sign, and DFT gives the levels of that one arrangement. Each pattern of signs is calculated forward and reversed, which cancels every term that is odd in the displacements, and several patterns show how much is left of the cross terms between modes. The same signs serve at every temperature. Freezing the atoms is sound between levels that lie far more than a phonon's energy apart, and is rough for closer ones.

The levels are from VASP with r²SCAN+rVV10+U at a cutoff of 500 eV. The density is summed at the one wave vector (¼, ¼, ¼) of the supercell, which can split degenerate levels a little, and the wave vectors of the band edges are added with no weight. The weighted point alone sets the Fermi level, so the occupations that VASP prints at the others mean nothing, and the edges are found by counting bands. Only differences from the same supercell at rest are used. A single edge's shift is measured from the cell's mean electrostatic potential, and only the gap's is free of that reference.

### The magnetic state

The crystal's own cell was first run in r²SCAN+rVV10+U with its moment free, at 600 eV and on a 4×4×3 mesh. VASP's last line, and its levels at the edges, were:

```
   1 F= -.20879488E+03 E0= -.20879488E+03  d E =-.175360E-19  mag=    -4.0001
 spin component 2
 k-point    19 :       0.0000    0.5000    0.3333
  band No.  band energies     occupation
     71       4.7335      1.00000
     72       5.2487      1.00000
     73       6.3813      0.00000
     74       6.5587      0.00000
 spin component 2
 k-point     6 :       0.5000    0.2500    0.0000
  band No.  band energies     occupation
     71       4.3622      1.00000
     72       4.6919      1.00000
     73       6.2366      0.00000
     74       6.8539      0.00000
```

The moments within the atoms' spheres, in μB, are +1.81 on V, −1.80 on V, −1.79 on V and −1.81 on V, and the gap is 0.988 eV. Every supercell that is shown ends with this cell's net moment, −4 μB for each cell in it, and takes these edges' wave vectors. The supercells' energies can't be compared with this one, as their cutoff and wave vectors differ.

### The supercells and their phonons

A displaced supercell samples only the phonons whose waves fit it, so it should be wide in every direction. Among the multiples of the cell of its size, the roundest was taken, and a smaller one to show how much the size matters.

| Supercell | Atoms | Rows, in the cell's vectors | Lengths (Å) | Volume (Å³) |
| --- | --- | --- | --- | --- |
| Main | 66 | −1 0 1; −1 1 −1; −1 −1 0 | 10.85, 11.20, 12.30 | 1237 |
| Small | 22 | 1 0 0; 0 1 0; 0 0 1 | 7.00, 7.34, 9.63 | 412 |

The phonons come from PET-MAD, a potential learned from r²SCAN, which is the one meant here unless another is named, by displacements of 0.02 Å at DFT's lattice. Its atoms were first relaxed, and moved by at most 0.349 Å. The modes are then laid on DFT's own positions. The main supercell has 195 modes besides the translations, all real. Their frequencies in THz are:

```
1.09 1.13 1.13 1.97 1.97 2.34 2.38 2.38 2.65 2.65 2.74 2.80 2.80 2.92 2.92 2.96
3.05 3.17 3.17 3.19 3.22 3.29 3.29 3.37 3.39 3.39 3.50 3.50 3.64 3.70 3.70 3.94
3.95 3.95 4.02 4.02 4.18 4.22 4.22 4.37 4.39 4.39 4.52 4.52 4.56 4.64 4.70 4.70
4.76 4.77 4.77 4.81 4.81 4.95 5.06 5.10 5.10 5.23 5.23 5.25 5.36 5.37 5.37 5.52
5.58 5.62 5.62 5.75 5.75 5.79 5.86 5.95 5.95 6.01 6.01 6.09 6.14 6.16 6.24 6.24
6.26 6.33 6.33 6.47 6.47 6.48 6.48 6.54 6.54 6.66 6.66 6.66 6.76 6.76 6.76 6.82
6.82 6.89 6.93 6.93 7.04 7.18 7.18 7.28 7.28 7.28 7.30 7.30 7.47 7.47 7.54 7.58
7.58 7.63 7.74 7.74 7.83 7.83 7.86 7.86 7.86 7.94 7.98 7.98 8.06 8.08 8.21 8.21
8.32 8.41 8.41 8.47 8.48 8.48 8.61 8.71 8.72 8.72 8.75 8.75 8.83 9.01 9.05 9.05
9.18 9.18 9.27 9.27 9.37 9.37 9.38 9.45 9.45 9.50 9.51 9.51 9.54 9.66 9.70 9.70
9.73 9.86 9.86 10.03 10.03 10.06 10.09 10.09 10.14 10.26 10.31 10.31 10.33 10.43 10.43 10.52
10.55 10.63 10.63 10.94 11.00 11.00 11.00 11.19 11.19 11.29 11.44 11.55 11.55 11.65 11.91 11.91
12.46 12.60 12.60
```

A mode of angular frequency ω has the mean square amplitude σ² = (ħ/2ω) coth(ħω/2kT), in coordinates weighted by the square root of the mass. Summed over the modes, that gives each element's root mean square displacement along one axis, in pm:

| T (K) | Mg | S | V | Se |
| --- | --- | --- | --- | --- |
| 0 | 6.0 | 4.9 | 4.8 | 4.4 |
| 75 | 6.5 | 5.3 | 6.0 | 5.3 |
| 150 | 7.7 | 6.3 | 7.8 | 7.0 |
| 300 | 10.1 | 8.3 | 10.7 | 9.6 |
| 600 | 14.1 | 11.4 | 15.0 | 13.5 |

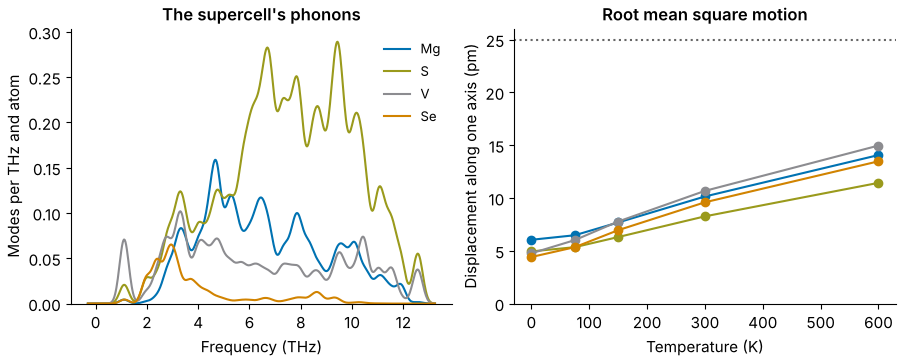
The phonons from which the supercell of 66 atoms is displaced, divided among the elements by their shares of each mode's kinetic energy (left), and each element's harmonic motion (right). Temperatures at which any element passes the dotted line aren't used.

Harmonic motion is taken as a guide only up to 25 pm, and the supercells are displaced as at 0, 300 and 600 K.

### The main supercell, of 66 atoms

At rest its 420 electrons fill 204 and 216 bands in the two spins. VASP's settings, its cycles and its levels round the gap were:

```
ENCUT = 500
EDIFF = 1.98e-05
NBANDS = 276
ISMEAR = 0
SIGMA = 0.02
ISPIN = 2
NUPDOWN = -12
LDAU = True
LDAUL = -1 -1 2 -1
LDAUU = 0.0 0.0 4.6 0.0
METAGGA = R2SCAN
LUSE_VDW = True
BPARAM = 11.95
CPARAM = 0.0093
ISYM = -1
```

```
       N       E                     dE             d eps       ncg     rms          rms(c)
DAV:   1     0.560220523540E+04    0.56022E+04   -0.17117E+05  3990   0.141E+03
DAV:   2     0.536747544361E+03   -0.50655E+04   -0.47442E+04  5410   0.877E+02
DAV:   3    -0.628326711348E+03   -0.11651E+04   -0.11013E+04  6040   0.453E+02
DAV:   4    -0.780001083060E+03   -0.15167E+03   -0.14692E+03  5840   0.208E+02
DAV:   5    -0.803791520227E+03   -0.23790E+02   -0.23244E+02  6420   0.823E+01
DAV:   6    -0.806969352718E+03   -0.31778E+01   -0.30820E+01  6170   0.204E+01    0.684E+01
DAV:   7    -0.604227057601E+03    0.20274E+03   -0.22699E+02  5880   0.826E+01    0.304E+01
DAV:   8    -0.612949430921E+03   -0.87224E+01   -0.56980E+01  6250   0.351E+01    0.335E+01
DAV:   9    -0.614042627634E+03   -0.10932E+01   -0.11118E+01  6150   0.196E+01    0.257E+01
DAV:  10    -0.620003979215E+03   -0.59614E+01   -0.16061E+01  6260   0.236E+01    0.176E+01
DAV:  11    -0.622858085936E+03   -0.28541E+01   -0.11082E+01  6350   0.177E+01    0.113E+01
DAV:  12    -0.624776612476E+03   -0.19185E+01   -0.37943E+00  6370   0.141E+01    0.719E+00
DAV:  13    -0.625753560730E+03   -0.97695E+00   -0.16415E+00  6370   0.843E+00    0.453E+00
DAV:  14    -0.625945592195E+03   -0.19203E+00   -0.59386E-01  6200   0.734E+00    0.184E+00
DAV:  15    -0.626069626976E+03   -0.12403E+00   -0.22099E-01  6450   0.333E+00    0.137E+00
DAV:  16    -0.626072066403E+03   -0.24394E-02   -0.68079E-02  6340   0.231E+00    0.784E-01
DAV:  17    -0.626099244166E+03   -0.27178E-01   -0.25220E-02  6410   0.136E+00    0.498E-01
DAV:  18    -0.626111968739E+03   -0.12725E-01   -0.15206E-02  6400   0.979E-01    0.280E-01
DAV:  19    -0.626116093413E+03   -0.41247E-02   -0.51007E-03  6510   0.540E-01    0.212E-01
DAV:  20    -0.626118570285E+03   -0.24769E-02   -0.23488E-03  6440   0.357E-01    0.185E-01
DAV:  21    -0.626121309017E+03   -0.27387E-02   -0.23397E-03  6180   0.417E-01    0.167E-01
DAV:  22    -0.626123459528E+03   -0.21505E-02   -0.20860E-03  6090   0.369E-01    0.159E-01
DAV:  23    -0.626126147474E+03   -0.26879E-02   -0.26294E-03  6280   0.515E-01    0.148E-01
DAV:  24    -0.626129809112E+03   -0.36616E-02   -0.76430E-03  6260   0.829E-01    0.145E-01
DAV:  25    -0.626132702690E+03   -0.28936E-02   -0.57412E-03  6330   0.626E-01    0.138E-01
DAV:  26    -0.626135017372E+03   -0.23147E-02   -0.31899E-03  6110   0.579E-01    0.119E-01
DAV:  27    -0.626137846419E+03   -0.28290E-02   -0.26178E-02  6400   0.170E+00    0.150E-01
DAV:  28    -0.626140943141E+03   -0.30967E-02   -0.86300E-03  5480   0.463E-01    0.938E-02
DAV:  29    -0.626141520566E+03   -0.57742E-03   -0.86333E-04  5520   0.184E-01    0.862E-02
DAV:  30    -0.626142847603E+03   -0.13270E-02   -0.53738E-03  6150   0.790E-01    0.101E-01
DAV:  31    -0.626144106970E+03   -0.12594E-02   -0.77643E-03  6350   0.709E-01    0.115E-01
DAV:  32    -0.626144968418E+03   -0.86145E-03   -0.21091E-03  6170   0.444E-01    0.121E-01
DAV:  33    -0.626145561814E+03   -0.59340E-03   -0.34028E-03  6210   0.538E-01    0.141E-01
DAV:  34    -0.626146245443E+03   -0.68363E-03   -0.20073E-03  6250   0.353E-01    0.136E-01
DAV:  35    -0.626146645202E+03   -0.39976E-03   -0.28879E-04  4630   0.155E-01    0.122E-01
DAV:  36    -0.626147050409E+03   -0.40521E-03   -0.55008E-04  4880   0.286E-01    0.114E-01
DAV:  37    -0.626147451489E+03   -0.40108E-03   -0.47018E-04  5690   0.192E-01    0.828E-02
DAV:  38    -0.626147864222E+03   -0.41273E-03   -0.53171E-04  5200   0.263E-01    0.701E-02
DAV:  39    -0.626148248699E+03   -0.38448E-03   -0.93179E-04  6120   0.235E-01    0.551E-02
DAV:  40    -0.626148629329E+03   -0.38063E-03   -0.13952E-03  5940   0.414E-01    0.452E-02
DAV:  41    -0.626148830475E+03   -0.20115E-03   -0.42503E-03  6180   0.638E-01    0.542E-02
DAV:  42    -0.626149332236E+03   -0.50176E-03   -0.12594E-03  5820   0.178E-01    0.310E-02
DAV:  43    -0.626149318478E+03    0.13758E-04   -0.10296E-04  3760   0.178E-01
   1 F= -.62614932E+03 E0= -.62614932E+03  d E =-.248195E-36  mag=   -12.0002
```

```
 spin component 2
 k-point     2 :       0.3333    0.1667   -0.5000
  band No.  band energies     occupation
    211       4.0738      1.00000
    212       4.2317      1.00000
    213       4.5496      1.00000
    214       4.6678      1.00000
    215       4.7383      1.00000
    216       5.2305      0.00000
    217       6.2028      0.00000
    218       6.2051      0.00000
    219       6.3875      0.00000
    220       6.5507      0.00000
    221       6.6754      0.00000
    222       6.7301      0.00000
```

In the supercell's zone the valence edge lies at (0.333, 0.167, −0.5) in spin 2, and the conduction edge at (0.333, 0.167, −0.5) in spin 2. The gap at rest is 6.2028 − 5.2305 = 0.9723 eV, the energy is −626.1493 eV, and the root mean square force 0.270 eV/Å.

Vibrations mix levels that are closer than a phonon's energy, which here reaches 52 meV. So each edge is followed as the mean of a group of levels, cut off at the widest spacing that starts within 52 meV of the edge and ends beyond 35 meV. That is one level for the valence edge, at 5.2305 eV, and the mean of 2 levels within 0.002 eV for the conduction edge, at 6.2039 eV. Their separation at rest is 0.9734 eV, and its change is taken as the gap's shift.

#### Main supercell at 0 K

Pattern 1, forward: 93 cycles, energy −624.6364 eV, root mean square force 0.516 eV/Å.

```
 spin component 2
 k-point     2 :       0.3333    0.1667   -0.5000
  band No.  band energies     occupation
    211       4.1035      1.00000
    212       4.2392      1.00000
    213       4.5795      1.00000
    214       4.7215      1.00000
    215       4.7846      1.00000
    216       5.3341      0.00000
    217       6.1390      0.00000
    218       6.2688      0.00000
    219       6.2988      0.00000
    220       6.4758      0.00000
    221       6.6285      0.00000
    222       6.6634      0.00000
```

Pattern 1, reversed: 49 cycles, energy −624.3160 eV, root mean square force 0.525 eV/Å.

```
 spin component 2
 k-point     2 :       0.3333    0.1667   -0.5000
  band No.  band energies     occupation
    211       4.1564      1.00000
    212       4.2760      1.00000
    213       4.5397      1.00000
    214       4.6409      1.00000
    215       4.6947      1.00000
    216       5.1643      0.00365
    217       6.1278      0.00000
    218       6.2380      0.00000
    219       6.3607      0.00000
    220       6.5113      0.00000
    221       6.6314      0.00000
    222       6.7280      0.00000
```

Pattern 2, forward: 37 cycles, energy −624.5866 eV, root mean square force 0.487 eV/Å.

```
 spin component 2
 k-point     2 :       0.3333    0.1667   -0.5000
  band No.  band energies     occupation
    211       4.1113      1.00000
    212       4.2756      1.00000
    213       4.5011      1.00000
    214       4.6196      1.00000
    215       4.7298      1.00000
    216       5.2209      0.00000
    217       6.1855      0.00000
    218       6.2353      0.00000
    219       6.3907      0.00000
    220       6.4948      0.00000
    221       6.5777      0.00000
    222       6.6642      0.00000
```

Pattern 2, reversed: 70 cycles, energy −624.2695 eV, root mean square force 0.554 eV/Å.

```
 spin component 2
 k-point     2 :       0.3333    0.1667   -0.5000
  band No.  band energies     occupation
    211       4.1529      1.00000
    212       4.2455      1.00000
    213       4.5880      1.00000
    214       4.7483      1.00000
    215       4.8420      1.00000
    216       5.2471      0.00000
    217       6.0339      0.00000
    218       6.1263      0.00000
    219       6.3718      0.00000
    220       6.5284      0.00000
    221       6.5846      0.00000
    222       6.6896      0.00000
```

Pattern 3, forward: 42 cycles, energy −624.5090 eV, root mean square force 0.530 eV/Å.

```
 spin component 2
 k-point     2 :       0.3333    0.1667   -0.5000
  band No.  band energies     occupation
    211       4.1666      1.00000
    212       4.2641      1.00000
    213       4.5689      1.00000
    214       4.6653      1.00000
    215       4.7654      1.00000
    216       5.1770      0.00000
    217       6.1352      0.00000
    218       6.1768      0.00000
    219       6.3412      0.00000
    220       6.5617      0.00000
    221       6.6257      0.00000
    222       6.7131      0.00000
```

Pattern 3, reversed: 54 cycles, energy −624.4216 eV, root mean square force 0.504 eV/Å.

```
 spin component 2
 k-point     2 :       0.3333    0.1667   -0.5000
  band No.  band energies     occupation
    211       4.1051      1.00000
    212       4.2803      1.00000
    213       4.5271      1.00000
    214       4.6682      1.00000
    215       4.7554      1.00000
    216       5.2166      0.00000
    217       6.1916      0.00000
    218       6.2276      0.00000
    219       6.3958      0.00000
    220       6.4325      0.00000
    221       6.6002      0.00000
    222       6.6684      0.00000
```

| Pattern | Separation, forward (eV) | Reversed (eV) | Their mean (eV) | Less that at rest (meV) | Valence edge's shift (meV) | Conduction edge's shift (meV) |
| --- | --- | --- | --- | --- | --- | --- |
| 1 | 0.8698 | 1.0186 | 0.9442 | −29.2 | +18.7 | −10.5 |
| 2 | 0.9895 | 0.8330 | 0.9112 | −62.2 | +3.5 | −58.7 |
| 3 | 0.9790 | 0.9930 | 0.9860 | +12.6 | −33.7 | −21.1 |

The mean shift of the gap is −26.3 meV, with a standard error of 21.6 meV over the 3 patterns.

#### Main supercell at 300 K

Pattern 1, forward: 51 cycles, energy −622.1050 eV, root mean square force 0.720 eV/Å.

```
 spin component 2
 k-point     2 :       0.3333    0.1667   -0.5000
  band No.  band energies     occupation
    211       4.2274      1.00000
    212       4.2947      1.00000
    213       4.6055      1.00000
    214       4.7595      1.00000
    215       4.8212      1.00000
    216       5.3546      0.07277
    217       5.9810      0.00000
    218       6.1201      0.00000
    219       6.1735      0.00000
    220       6.3809      0.00000
    221       6.5164      0.00000
    222       6.5793      0.00000
```

Pattern 1, reversed: 54 cycles, energy −621.7387 eV, root mean square force 0.750 eV/Å.

```
 spin component 2
 k-point     2 :       0.3333    0.1667   -0.5000
  band No.  band energies     occupation
    211       4.2365      1.00000
    212       4.3453      1.00000
    213       4.5798      1.00000
    214       4.6361      1.00000
    215       4.6877      1.00000
    216       5.1701      0.00000
    217       6.0826      0.00000
    218       6.1837      0.00000
    219       6.2460      0.00000
    220       6.4643      0.00000
    221       6.5214      0.00000
    222       6.6872      0.00000
```

Pattern 2, forward: 56 cycles, energy −621.6961 eV, root mean square force 0.717 eV/Å.

```
 spin component 2
 k-point     2 :       0.3333    0.1667   -0.5000
  band No.  band energies     occupation
    211       4.2945      1.00000
    212       4.3948      1.00000
    213       4.5249      1.00000
    214       4.6503      1.00000
    215       4.7879      1.00000
    216       5.2099      0.00000
    217       6.0208      0.00000
    218       6.1619      0.00000
    219       6.3215      0.00000
    220       6.4517      0.00000
    221       6.5009      0.00000
    222       6.6570      0.00000
```

Pattern 2, reversed: 86 cycles, energy −621.4629 eV, root mean square force 0.760 eV/Å.

```
 spin component 2
 k-point     2 :       0.3333    0.1667   -0.5000
  band No.  band energies     occupation
    211       4.2695      1.00000
    212       4.3251      1.00000
    213       4.6185      1.00000
    214       4.8201      1.00000
    215       4.9656      1.00000
    216       5.2447      0.00000
    217       5.7719      0.00000
    218       6.0025      0.00000
    219       6.0824      0.00000
    220       6.4407      0.00000
    221       6.6173      0.00000
    222       6.6964      0.00000
```

Pattern 3, forward: 71 cycles, energy −621.9163 eV, root mean square force 0.748 eV/Å.

```
 spin component 2
 k-point     2 :       0.3333    0.1667   -0.5000
  band No.  band energies     occupation
    211       4.1991      1.00000
    212       4.3399      1.00000
    213       4.5853      1.00000
    214       4.6797      1.00000
    215       4.7528      1.00000
    216       5.0708      0.00071
    217       5.8993      0.00000
    218       6.0927      0.00000
    219       6.2312      0.00000
    220       6.4742      0.00000
    221       6.5605      0.00000
    222       6.6966      0.00000
```

Pattern 3, reversed: 48 cycles, energy −621.7092 eV, root mean square force 0.708 eV/Å.

```
 spin component 2
 k-point     2 :       0.3333    0.1667   -0.5000
  band No.  band energies     occupation
    211       4.2000      1.00000
    212       4.4323      1.00000
    213       4.5315      1.00000
    214       4.6827      1.00000
    215       4.7873      1.00000
    216       5.0627      0.99972
    217       6.0320      0.00000
    218       6.2107      0.00000
    219       6.2908      0.00000
    220       6.3483      0.00000
    221       6.4628      0.00000
    222       6.5920      0.00000
```

| Pattern | Separation, forward (eV) | Reversed (eV) | Their mean (eV) | Less that at rest (meV) | Valence edge's shift (meV) | Conduction edge's shift (meV) |
| --- | --- | --- | --- | --- | --- | --- |
| 1 | 0.6959 | 0.9631 | 0.8295 | −143.9 | +31.8 | −112.1 |
| 2 | 0.8815 | 0.6425 | 0.7620 | −211.5 | −3.2 | −214.7 |
| 3 | 0.9252 | 1.0586 | 0.9919 | +18.5 | −163.7 | −145.3 |

The mean shift of the gap is −112.3 meV, with a standard error of 68.2 meV over the 3 patterns.

#### Main supercell at 600 K

Pattern 1, forward: 68 cycles, energy −618.7050 eV, root mean square force 0.942 eV/Å.

```
 spin component 2
 k-point     2 :       0.3333    0.1667   -0.5000
  band No.  band energies     occupation
    211       4.2972      1.00000
    212       4.3598      1.00000
    213       4.6129      1.00000
    214       4.7714      1.00000
    215       4.8375      1.00000
    216       5.4796      0.00000
    217       5.8870      0.00000
    218       6.1380      0.00000
    219       6.3074      0.00000
    220       6.4389      0.00000
    221       6.4664      0.00000
    222       6.4924      0.00000
```

Pattern 1, reversed: 45 cycles, energy −617.8282 eV, root mean square force 1.035 eV/Å.

```
 spin component 2
 k-point     2 :       0.3333    0.1667   -0.5000
  band No.  band energies     occupation
    211       4.3211      1.00000
    212       4.4644      1.00000
    213       4.6280      1.00000
    214       4.6665      1.00000
    215       4.7115      1.00000
    216       5.1849      0.00000
    217       5.9682      0.00000
    218       6.1323      0.00000
    219       6.2030      0.00000
    220       6.3963      0.00000
    221       6.4304      0.00000
    222       6.5902      0.00000
```

Pattern 2, forward: 75 cycles, energy −617.7208 eV, root mean square force 1.001 eV/Å.

```
 spin component 2
 k-point     2 :       0.3333    0.1667   -0.5000
  band No.  band energies     occupation
    211       4.4477      1.00000
    212       4.5353      1.00000
    213       4.5896      1.00000
    214       4.6517      1.00000
    215       4.8596      1.00000
    216       5.2282      0.00000
    217       5.8738      0.00000
    218       6.0959      0.00000
    219       6.2917      0.00000
    220       6.4805      0.00000
    221       6.5233      0.00000
    222       6.5639      0.00000
```

Pattern 2, reversed: 63 cycles, energy −617.6778 eV, root mean square force 0.932 eV/Å.

```
 spin component 2
 k-point     2 :       0.3333    0.1667   -0.5000
  band No.  band energies     occupation
    211       4.3646      1.00000
    212       4.4506      1.00000
    213       4.5228      1.00000
    214       4.5867      1.00000
    215       4.7638      1.00000
    216       5.0411      0.93344
    217       5.2990      0.00000
    218       5.9450      0.00000
    219       6.1235      0.00000
    220       6.1447      0.00000
    221       6.3012      0.00000
    222       6.5375      0.00000
```

Pattern 3, forward: 79 cycles, energy −618.0073 eV, root mean square force 1.076 eV/Å.

```
 spin component 2
 k-point     2 :       0.3333    0.1667   -0.5000
  band No.  band energies     occupation
    211       4.2908      1.00000
    212       4.4054      1.00000
    213       4.6052      1.00000
    214       4.6868      1.00000
    215       4.7593      1.00000
    216       5.0428      0.00075
    217       5.8879      0.00000
    218       6.0460      0.00000
    219       6.1600      0.00000
    220       6.3048      0.00000
    221       6.4754      0.00000
    222       6.6220      0.00000
```

Pattern 3, reversed: 96 cycles, energy −617.9002 eV, root mean square force 0.975 eV/Å.

```
 spin component 2
 k-point     2 :       0.3333    0.1667   -0.5000
  band No.  band energies     occupation
    211       4.2691      1.00000
    212       4.5050      1.00000
    213       4.5544      1.00000
    214       4.6877      1.00000
    215       4.8178      1.00000
    216       4.9848      0.99991
    217       5.9955      0.00000
    218       6.1596      0.00000
    219       6.2409      0.00000
    220       6.2850      0.00000
    221       6.4440      0.00000
    222       6.5020      0.00000
```

| Pattern | Separation, forward (eV) | Reversed (eV) | Their mean (eV) | Less that at rest (meV) | Valence edge's shift (meV) | Conduction edge's shift (meV) |
| --- | --- | --- | --- | --- | --- | --- |
| 1 | 0.5329 | 0.8654 | 0.6991 | −274.3 | +101.8 | −172.6 |
| 2 | 0.7566 | 0.5809 | 0.6688 | −304.7 | −95.8 | −400.5 |
| 3 | 0.9242 | 1.0928 | 1.0085 | +35.0 | −216.7 | −181.7 |

The mean shift of the gap is −181.3 meV, with a standard error of 108.5 meV over the 3 patterns.

### The small supercell, of 22 atoms

At rest its 140 electrons fill 68 and 72 bands in the two spins. VASP's settings, its cycles and its levels round the gap were:

```
ENCUT = 500
EDIFF = 6.5999999999999995e-06
NBANDS = 92
ISMEAR = 0
SIGMA = 0.02
ISPIN = 2
NUPDOWN = -4
LDAU = True
LDAUL = -1 -1 2 -1
LDAUU = 0.0 0.0 4.6 0.0
METAGGA = R2SCAN
LUSE_VDW = True
BPARAM = 11.95
CPARAM = 0.0093
ISYM = -1
```

```
       N       E                     dE             d eps       ncg     rms          rms(c)
DAV:   1     0.178067172983E+04    0.17807E+04   -0.58719E+04  1328   0.143E+03
DAV:   2     0.110866447163E+03   -0.16698E+04   -0.15832E+04  1808   0.916E+02
DAV:   3    -0.225264453961E+03   -0.33613E+03   -0.32111E+03  1960   0.407E+02
DAV:   4    -0.264161011841E+03   -0.38897E+02   -0.37772E+02  2064   0.152E+02
DAV:   5    -0.268213007617E+03   -0.40520E+01   -0.38889E+01  2048   0.472E+01
DAV:   6    -0.268948965219E+03   -0.73596E+00   -0.70835E+00  2104   0.180E+01    0.396E+01
DAV:   7    -0.200964883723E+03    0.67984E+02   -0.92900E+01  1944   0.839E+01    0.177E+01
DAV:   8    -0.203605481750E+03   -0.26406E+01   -0.21012E+01  2056   0.354E+01    0.189E+01
DAV:   9    -0.204117004991E+03   -0.51152E+00   -0.54402E+00  2000   0.209E+01    0.142E+01
DAV:  10    -0.206186690653E+03   -0.20697E+01   -0.35577E+00  2128   0.207E+01    0.898E+00
DAV:  11    -0.206980550273E+03   -0.79386E+00   -0.23879E+00  2144   0.162E+01    0.528E+00
DAV:  12    -0.207506892688E+03   -0.52634E+00   -0.61640E-01  2032   0.101E+01    0.303E+00
DAV:  13    -0.207734954675E+03   -0.22806E+00   -0.25200E-01  2136   0.658E+00    0.159E+00
DAV:  14    -0.207817305497E+03   -0.82351E-01   -0.79523E-02  2016   0.410E+00    0.867E-01
DAV:  15    -0.207839074951E+03   -0.21769E-01   -0.27487E-02  2096   0.185E+00    0.624E-01
DAV:  16    -0.207853079544E+03   -0.14005E-01   -0.10882E-02  2120   0.162E+00    0.420E-01
DAV:  17    -0.207861651468E+03   -0.85719E-02   -0.73736E-03  2112   0.121E+00    0.312E-01
DAV:  18    -0.207867311707E+03   -0.56602E-02   -0.51702E-03  2096   0.109E+00    0.256E-01
DAV:  19    -0.207871025779E+03   -0.37141E-02   -0.30350E-03  2120   0.707E-01    0.247E-01
DAV:  20    -0.207874373997E+03   -0.33482E-02   -0.17233E-03  2104   0.647E-01    0.239E-01
DAV:  21    -0.207878508726E+03   -0.41347E-02   -0.32127E-03  2056   0.798E-01    0.236E-01
DAV:  22    -0.207883958259E+03   -0.54495E-02   -0.50396E-03  2072   0.111E+00    0.235E-01
DAV:  23    -0.207888514220E+03   -0.45560E-02   -0.49303E-03  2104   0.917E-01    0.232E-01
DAV:  24    -0.207894980827E+03   -0.64666E-02   -0.74874E-03  2064   0.142E+00    0.226E-01
DAV:  25    -0.207905141417E+03   -0.10161E-01   -0.32732E-02  2040   0.273E+00    0.249E-01
DAV:  26    -0.207906008371E+03   -0.86695E-03   -0.76750E-03  1808   0.774E-01    0.204E-01
DAV:  27    -0.207895202399E+03    0.10806E-01   -0.14359E-02  1968   0.189E+00    0.220E-01
DAV:  28    -0.207901404744E+03   -0.62023E-02   -0.45665E-03  1960   0.127E+00    0.234E-01
DAV:  29    -0.207904764556E+03   -0.33598E-02   -0.50426E-03  2048   0.756E-01    0.233E-01
DAV:  30    -0.207908718358E+03   -0.39538E-02   -0.59737E-03  2048   0.108E+00    0.240E-01
DAV:  31    -0.207886406530E+03    0.22312E-01   -0.30063E-01  1976   0.888E+00    0.746E-01
DAV:  32    -0.207924999466E+03   -0.38593E-01   -0.80655E-02  1896   0.446E+00    0.318E-01
DAV:  33    -0.207927358798E+03   -0.23593E-02   -0.17436E-02  1968   0.689E-01    0.289E-01
DAV:  34    -0.207928366248E+03   -0.10074E-02   -0.94594E-04  2000   0.323E-01    0.281E-01
DAV:  35    -0.207924146684E+03    0.42196E-02   -0.54029E-03  1984   0.120E+00    0.245E-01
DAV:  36    -0.207926690843E+03   -0.25442E-02   -0.19139E-03  2032   0.618E-01    0.204E-01
DAV:  37    -0.207931864581E+03   -0.51737E-02   -0.95523E-03  2000   0.148E+00    0.192E-01
DAV:  38    -0.207929479350E+03    0.23852E-02   -0.30744E-03  1984   0.793E-01    0.253E-01
DAV:  39    -0.207933030797E+03   -0.35514E-02   -0.21075E-03  2008   0.779E-01    0.215E-01
DAV:  40    -0.207933715546E+03   -0.68475E-03   -0.13779E-03  2072   0.334E-01    0.228E-01
DAV:  41    -0.207934342231E+03   -0.62668E-03   -0.22137E-04  1624   0.181E-01    0.223E-01
DAV:  42    -0.207936608668E+03   -0.22664E-02   -0.23820E-03  2008   0.735E-01    0.223E-01
DAV:  43    -0.207935308914E+03    0.12998E-02   -0.78038E-04  1920   0.435E-01    0.224E-01
DAV:  44    -0.207935400484E+03   -0.91570E-04   -0.17512E-04  1544   0.629E-02    0.221E-01
DAV:  45    -0.207936302456E+03   -0.90197E-03   -0.28674E-04  1648   0.333E-01    0.183E-01
DAV:  46    -0.207931984190E+03    0.43183E-02   -0.47289E-03  1984   0.107E+00    0.189E-01
DAV:  47    -0.207930621371E+03    0.13628E-02   -0.33665E-03  2040   0.544E-01    0.177E-01
DAV:  48    -0.207931585460E+03   -0.96409E-03   -0.28513E-04  1840   0.181E-01    0.173E-01
DAV:  49    -0.207931825783E+03   -0.24032E-03   -0.52105E-05  1248   0.114E-01    0.177E-01
DAV:  50    -0.207935043290E+03   -0.32175E-02   -0.38373E-03  1976   0.966E-01    0.171E-01
DAV:  51    -0.207935243889E+03   -0.20060E-03   -0.98164E-04  1816   0.157E-01    0.172E-01
DAV:  52    -0.207935616884E+03   -0.37299E-03   -0.13517E-04  1512   0.168E-01    0.173E-01
DAV:  53    -0.207936477650E+03   -0.86077E-03   -0.36941E-04  1832   0.256E-01    0.172E-01
DAV:  54    -0.207938041877E+03   -0.15642E-02   -0.12106E-03  1976   0.524E-01    0.175E-01
DAV:  55    -0.207936209182E+03    0.18327E-02   -0.92414E-04  1920   0.525E-01    0.179E-01
DAV:  56    -0.207938200800E+03   -0.19916E-02   -0.63077E-04  1840   0.573E-01    0.173E-01
DAV:  57    -0.207940476721E+03   -0.22759E-02   -0.37359E-03  2000   0.796E-01    0.174E-01
DAV:  58    -0.207944033545E+03   -0.35568E-02   -0.10738E-02  2016   0.150E+00    0.175E-01
DAV:  59    -0.207945156945E+03   -0.11234E-02   -0.24353E-03  1880   0.290E-01    0.162E-01
DAV:  60    -0.207944840903E+03    0.31604E-03   -0.86721E-05  1472   0.135E-01    0.162E-01
DAV:  61    -0.207943831304E+03    0.10096E-02   -0.37537E-04  1728   0.298E-01    0.168E-01
DAV:  62    -0.207944023926E+03   -0.19262E-03   -0.10467E-04  1544   0.101E-01    0.164E-01
DAV:  63    -0.207943929057E+03    0.94869E-04   -0.72569E-06   884   0.566E-02    0.165E-01
DAV:  64    -0.207944193436E+03   -0.26438E-03   -0.81571E-06   940   0.866E-02    0.161E-01
DAV:  65    -0.207944644651E+03   -0.45121E-03   -0.16043E-04  1444   0.189E-01    0.161E-01
DAV:  66    -0.207945519277E+03   -0.87463E-03   -0.55664E-04  1816   0.320E-01    0.152E-01
DAV:  67    -0.207947938226E+03   -0.24189E-02   -0.44575E-03  2008   0.104E+00    0.136E-01
DAV:  68    -0.207949317704E+03   -0.13795E-02   -0.27041E-03  2072   0.512E-01    0.127E-01
DAV:  69    -0.207949114948E+03    0.20276E-03   -0.17251E-04  1712   0.156E-01    0.123E-01
DAV:  70    -0.207948999888E+03    0.11506E-03   -0.74566E-06  1032   0.521E-02    0.124E-01
DAV:  71    -0.207949930142E+03   -0.93025E-03   -0.45228E-04  1672   0.420E-01    0.116E-01
DAV:  72    -0.207950111948E+03   -0.18181E-03   -0.33986E-04  1736   0.187E-01    0.118E-01
DAV:  73    -0.207950073544E+03    0.38404E-04   -0.29956E-05  1296   0.551E-02    0.117E-01
DAV:  74    -0.207950072030E+03    0.15142E-05   -0.35204E-06   820   0.269E-02
   1 F= -.20795007E+03 E0= -.20795007E+03  d E =-.115964E-86  mag=    -4.0001
```

```
 spin component 2
 k-point     2 :       0.0000   -0.5000    0.3333
  band No.  band energies     occupation
     67       3.6431      1.00000
     68       3.8045      1.00000
     69       3.8483      1.00000
     70       4.2646      1.00000
     71       4.7830      1.00000
     72       5.2957      0.00000
     73       6.4143      0.00000
     74       6.5870      0.00000
     75       6.7068      0.00000
     76       6.9549      0.00000
     77       7.1393      0.00000
     78       7.7589      0.00000
 spin component 2
 k-point     3 :      -0.5000    0.2500    0.0000
  band No.  band energies     occupation
     67       3.4993      1.00000
     68       3.7788      1.00000
     69       3.8610      1.00000
     70       3.9968      1.00000
     71       4.4201      1.00000
     72       4.7503      1.00000
     73       6.2760      0.00000
     74       6.8474      0.00000
     75       6.9269      0.00000
     76       7.1083      0.00000
     77       7.3455      0.00000
     78       7.5220      0.00000
```

In the supercell's zone the valence edge lies at (0, −0.5, 0.333) in spin 2, and the conduction edge at (−0.5, 0.25, 0) in spin 2. The gap at rest is 6.2760 − 5.2957 = 0.9803 eV, the energy is −207.9501 eV, and the root mean square force 0.312 eV/Å.

Vibrations mix levels that are closer than a phonon's energy, which here reaches 52 meV. So each edge is followed as the mean of a group of levels, cut off at the widest spacing that starts within 52 meV of the edge and ends beyond 35 meV. That is one level for the valence edge, at 5.2957 eV, and one level for the conduction edge, at 6.2760 eV. Their separation at rest is 0.9803 eV, and its change is taken as the gap's shift.

#### Small supercell at 300 K

Pattern 1, forward: 45 cycles, energy −206.5902 eV, root mean square force 0.645 eV/Å.

```
 spin component 2
 k-point     2 :       0.0000   -0.5000    0.3333
  band No.  band energies     occupation
     67       3.7158      1.00000
     68       3.8902      1.00000
     69       3.9671      1.00000
     70       4.5016      1.00000
     71       4.7245      0.98085
     72       5.2684      0.00000
     73       6.2951      0.00000
     74       6.4845      0.00000
     75       6.6384      0.00000
     76       6.8661      0.00000
     77       7.1552      0.00000
     78       7.7962      0.00000
 spin component 2
 k-point     3 :      -0.5000    0.2500    0.0000
  band No.  band energies     occupation
     67       3.6680      1.00000
     68       3.8718      1.00000
     69       3.9173      1.00000
     70       4.1042      1.00000
     71       4.3437      1.00000
     72       4.6270      1.00000
     73       6.1070      0.00000
     74       6.7461      0.00000
     75       6.8490      0.00000
     76       7.0806      0.00000
     77       7.3148      0.00000
     78       7.5355      0.00000
```

Pattern 1, reversed: 65 cycles, energy −206.5789 eV, root mean square force 0.783 eV/Å.

```
 spin component 2
 k-point     2 :       0.0000   -0.5000    0.3333
  band No.  band energies     occupation
     67       3.6565      1.00000
     68       3.7456      1.00000
     69       3.9238      1.00000
     70       4.0712      1.00000
     71       4.8767      1.00000
     72       5.3070      0.00000
     73       6.2431      0.00000
     74       6.6822      0.00000
     75       6.8249      0.00000
     76       6.9489      0.00000
     77       7.2546      0.00000
     78       7.6627      0.00000
 spin component 2
 k-point     3 :      -0.5000    0.2500    0.0000
  band No.  band energies     occupation
     67       3.5379      1.00000
     68       3.8039      1.00000
     69       3.9506      1.00000
     70       4.0782      1.00000
     71       4.4763      1.00000
     72       4.8929      1.00000
     73       6.3713      0.00000
     74       6.5244      0.00000
     75       6.9417      0.00000
     76       7.0564      0.00000
     77       7.2261      0.00000
     78       7.4234      0.00000
```

Pattern 2, forward: 12 cycles, energy −206.9672 eV, root mean square force 0.658 eV/Å.

```
 spin component 2
 k-point     2 :       0.0000   -0.5000    0.3333
  band No.  band energies     occupation
     67       3.7050      1.00000
     68       3.8056      1.00000
     69       3.9077      1.00000
     70       4.0978      1.00000
     71       4.9901      1.00000
     72       5.4775      0.00000
     73       6.3501      0.00000
     74       6.6777      0.00000
     75       6.8950      0.00000
     76       7.0660      0.00000
     77       7.3855      0.00000
     78       7.8178      0.00000
 spin component 2
 k-point     3 :      -0.5000    0.2500    0.0000
  band No.  band energies     occupation
     67       3.6097      1.00000
     68       3.7570      1.00000
     69       3.8956      1.00000
     70       4.0729      1.00000
     71       4.5869      1.00000
     72       4.9775      1.00000
     73       6.2965      0.00000
     74       6.6995      0.00000
     75       7.0714      0.00000
     76       7.3652      0.00000
     77       7.4445      0.00000
     78       7.6510      0.00000
```

Pattern 2, reversed: 49 cycles, energy −206.1427 eV, root mean square force 0.797 eV/Å.

```
 spin component 2
 k-point     2 :       0.0000   -0.5000    0.3333
  band No.  band energies     occupation
     67       3.8376      1.00000
     68       3.9037      1.00000
     69       4.0567      1.00000
     70       4.5188      1.00000
     71       4.6819      1.00000
     72       5.0516      0.00021
     73       6.2110      0.00000
     74       6.5400      0.00000
     75       6.5921      0.00000
     76       6.8677      0.00000
     77       6.9963      0.00000
     78       7.1869      0.00000
 spin component 2
 k-point     3 :      -0.5000    0.2500    0.0000
  band No.  band energies     occupation
     67       3.7864      1.00000
     68       3.8983      1.00000
     69       4.0903      1.00000
     70       4.1820      1.00000
     71       4.2820      1.00000
     72       4.6640      1.00000
     73       6.0223      0.00000
     74       6.5523      0.00000
     75       6.8539      0.00000
     76       6.8797      0.00000
     77       7.0611      0.00000
     78       7.2570      0.00000
```

| Pattern | Separation, forward (eV) | Reversed (eV) | Their mean (eV) | Less that at rest (meV) | Valence edge's shift (meV) | Conduction edge's shift (meV) |
| --- | --- | --- | --- | --- | --- | --- |
| 1 | 0.8386 | 1.0643 | 0.9514 | −28.8 | −8.0 | −36.8 |
| 2 | 0.8190 | 0.9707 | 0.8949 | −85.4 | −31.2 | −116.6 |

The mean shift of the gap is −57.1 meV, with a standard error of 28.3 meV over the 2 patterns.

### Wider groups of levels

Displacements also make the edge's levels repel those a little further out. That narrows the gap in the real crystal too, but a supercell holds only a few of those levels, and one that happens to lie close can push far too hard. In a flat band the outermost level is also just that of the site which the displacements favour most. The mean of a wider group, cut off at the widest spacing between 0.15 and 0.35 eV from the edge, has none of these effects among its own levels, real or not, though it keeps those with deeper ones, and may take in other bands that move differently. Its difference from the edge's own shift is counted as an error. In the main supercell the wide groups have 1 and 2 of the valence and conduction levels, whose means lie 0.9734 eV apart at rest. In the small supercell the wide groups have 1 and 1 of the valence and conduction levels, whose means lie 0.9803 eV apart at rest.

| Supercell | T (K) | Pattern | Separation, forward (eV) | Reversed (eV) | Their mean less that at rest (meV) |
| --- | --- | --- | --- | --- | --- |
| Main | 0 | 1 | 0.8698 | 1.0186 | −29.2 |
| Main | 0 | 2 | 0.9895 | 0.8330 | −62.2 |
| Main | 0 | 3 | 0.9790 | 0.9930 | +12.6 |
| Main | 300 | 1 | 0.6959 | 0.9631 | −143.9 |
| Main | 300 | 2 | 0.8815 | 0.6425 | −211.5 |
| Main | 300 | 3 | 0.9252 | 1.0586 | +18.5 |
| Main | 600 | 1 | 0.5329 | 0.8654 | −274.3 |
| Main | 600 | 2 | 0.7566 | 0.5809 | −304.7 |
| Main | 600 | 3 | 0.9242 | 1.0928 | +35.0 |
| Small | 300 | 1 | 0.8386 | 1.0643 | −28.8 |
| Small | 300 | 2 | 0.8190 | 0.9707 | −85.4 |

### The amplitudes against DFT's forces

The displaced supercells also test the amplitudes. DFT's forces F do the work W = −F·u against the displacements u, which for harmonic motion is twice the energy E above rest. So 2E − W/2 is the quadratic part of DFT's energy, which should equal the potential's harmonic energy, and W/2 − E is the quartic part.

| T (K) | Pattern | Potential's harmonic energy (eV) | E, mean of the pair (eV) | W, mean of the pair (eV) | Quadratic part (eV) | Quartic part (eV) |
| --- | --- | --- | --- | --- | --- | --- |
| 0 | 1 | 1.399 | 1.673 | 3.362 | 1.665 | 0.008 |
| 0 | 2 | 1.399 | 1.721 | 3.399 | 1.743 | −0.022 |
| 0 | 3 | 1.399 | 1.684 | 3.413 | 1.661 | 0.023 |
| 300 | 1 | 2.810 | 4.227 | 8.394 | 4.258 | −0.031 |
| 300 | 2 | 2.810 | 4.570 | 8.703 | 4.788 | −0.219 |
| 300 | 3 | 2.810 | 4.337 | 8.528 | 4.409 | −0.073 |
| 600 | 1 | 5.189 | 7.883 | 15.988 | 7.772 | 0.111 |
| 600 | 2 | 5.189 | 8.450 | 16.008 | 8.896 | −0.446 |
| 600 | 3 | 5.189 | 8.196 | 16.826 | 7.978 | 0.217 |

The mean work over twice the potential's mean harmonic energy is r = 1.212 at 0 K, r = 1.520 at 300 K and r = 1.568 at 600 K. A ratio above 1, from either part, means that DFT's own amplitudes would be smaller. Their squares, and with them the shift, go as 1/√r at 0 K and nearer to 1/r when warm.

### Along molecular dynamics at 300 K

Harmonic displacements can strain bonds that real motion would keep, both because they run in straight lines and because the potential's modes are laid on DFT's positions, which aren't quite its own. As a check, the main supercell was also run by classical Langevin dynamics in PET-MAD at the static lattice, in steps of 3 fs. Every atom was given a mass of 30 u, which leaves classical averages over positions unchanged. This has the potential's full anharmonicity, and no zero-point motion. The shifts are measured from the potential's own structure at rest, which cancels part of its error in the structure. In DFT that structure lies +6.758 eV from the one used above, with a root mean square force of 0.923 eV/Å, and its levels were:

```
 spin component 2
 k-point     2 :       0.3333    0.1667   -0.5000
  band No.  band energies     occupation
    211       4.2811      1.00000
    212       4.4252      1.00000
    213       4.5376      1.00000
    214       4.5962      1.00000
    215       4.6415      1.00000
    216       5.4555      0.00000
    217       5.8946      0.00000
    218       5.9090      0.00000
    219       6.0752      0.00000
    220       6.3587      0.00000
    221       6.3677      0.00000
    222       6.4446      0.00000
 spin component 2
 k-point     3 :      -0.5000   -0.2500    0.2500
  band No.  band energies     occupation
    211       4.4309      1.00000
    212       4.4722      1.00000
    213       4.5214      1.00000
    214       4.6404      1.00000
    215       4.6974      1.00000
    216       5.3850      0.00000
    217       5.8629      0.00000
    218       5.9361      0.00000
    219       6.0030      0.00000
    220       6.3135      0.00000
    221       6.4390      0.00000
    222       6.4506      0.00000
```

Its gap is 0.4074 eV, −564.9 meV from that of DFT's structure. As above, the valence edge is the mean of 1 and the conduction edge of 2 of its levels, and their separation is 5.8995 − 5.4555 = 0.4440 eV.

Snapshot 1, at 3 ps:

```
 spin component 2
 k-point     2 :       0.3333    0.1667   -0.5000
  band No.  band energies     occupation
    211       4.3728      1.00000
    212       4.4752      1.00000
    213       4.5193      1.00000
    214       4.5924      1.00000
    215       4.7298      1.00000
    216       5.5797      0.00000
    217       5.8490      0.00000
    218       5.9620      0.00000
    219       6.0300      0.00000
    220       6.1957      0.00000
    221       6.2851      0.00000
    222       6.4054      0.00000
 spin component 2
 k-point     3 :      -0.5000   -0.2500    0.2500
  band No.  band energies     occupation
    211       4.3934      1.00000
    212       4.4658      1.00000
    213       4.5330      1.00000
    214       4.5766      1.00000
    215       4.8643      1.00000
    216       5.4972      0.00000
    217       5.8334      0.00000
    218       5.9663      0.00000
    219       6.0420      0.00000
    220       6.1572      0.00000
    221       6.2740      0.00000
    222       6.4109      0.00000
```

Snapshot 2, at 4.2 ps:

```
 spin component 2
 k-point     2 :       0.3333    0.1667   -0.5000
  band No.  band energies     occupation
    211       4.3547      1.00000
    212       4.5386      1.00000
    213       4.5724      1.00000
    214       4.6243      1.00000
    215       4.7244      1.00000
    216       5.3087      0.22592
    217       5.6734      0.00000
    218       5.9595      0.00000
    219       6.0381      0.00000
    220       6.3127      0.00000
    221       6.3288      0.00000
    222       6.4039      0.00000
 spin component 2
 k-point     3 :      -0.5000   -0.2500    0.2500
  band No.  band energies     occupation
    211       4.4247      1.00000
    212       4.5011      1.00000
    213       4.5360      1.00000
    214       4.6896      1.00000
    215       4.7995      1.00000
    216       5.3154      0.11079
    217       5.5880      0.00000
    218       5.9514      0.00000
    219       6.0123      0.00000
    220       6.2731      0.00000
    221       6.3445      0.00000
    222       6.4262      0.00000
```

Snapshot 3, at 5.4 ps:

```
 spin component 2
 k-point     2 :       0.3333    0.1667   -0.5000
  band No.  band energies     occupation
    211       4.4216      1.00000
    212       4.4846      1.00000
    213       4.5390      1.00000
    214       4.6003      1.00000
    215       4.6320      1.00000
    216       4.6759      1.00000
    217       5.6461      0.00000
    218       5.7975      0.00000
    219       6.0592      0.00000
    220       6.2370      0.00000
    221       6.3313      0.00000
    222       6.3747      0.00000
 spin component 2
 k-point     3 :      -0.5000   -0.2500    0.2500
  band No.  band energies     occupation
    211       4.4458      1.00000
    212       4.5041      1.00000
    213       4.5391      1.00000
    214       4.5963      1.00000
    215       4.6669      1.00000
    216       4.7828      1.00000
    217       5.5258      0.00000
    218       5.7873      0.00000
    219       6.0530      0.00000
    220       6.1984      0.00000
    221       6.3643      0.00000
    222       6.3925      0.00000
```

Snapshot 4, at 6.6 ps:

```
 spin component 2
 k-point     2 :       0.3333    0.1667   -0.5000
  band No.  band energies     occupation
    211       4.3624      1.00000
    212       4.4316      1.00000
    213       4.6001      1.00000
    214       4.6418      1.00000
    215       4.7266      1.00000
    216       5.6075      0.00000
    217       6.0106      0.00000
    218       6.1116      0.00000
    219       6.1550      0.00000
    220       6.2567      0.00000
    221       6.3090      0.00000
    222       6.5334      0.00000
 spin component 2
 k-point     3 :      -0.5000   -0.2500    0.2500
  band No.  band energies     occupation
    211       4.3481      1.00000
    212       4.4695      1.00000
    213       4.5493      1.00000
    214       4.7095      1.00000
    215       4.8232      1.00000
    216       5.5102      0.00000
    217       6.0203      0.00000
    218       6.0980      0.00000
    219       6.1733      0.00000
    220       6.2452      0.00000
    221       6.2873      0.00000
    222       6.5409      0.00000
```

Snapshot 5, at 7.8 ps:

```
 spin component 2
 k-point     2 :       0.3333    0.1667   -0.5000
  band No.  band energies     occupation
    211       4.3554      1.00000
    212       4.4485      1.00000
    213       4.4650      1.00000
    214       4.5214      1.00000
    215       4.6007      1.00000
    216       4.6596      1.00000
    217       5.3994      0.00000
    218       5.7924      0.00000
    219       5.9082      0.00000
    220       6.0030      0.00000
    221       6.3085      0.00000
    222       6.4127      0.00000
 spin component 2
 k-point     3 :      -0.5000   -0.2500    0.2500
  band No.  band energies     occupation
    211       4.3811      1.00000
    212       4.4032      1.00000
    213       4.4916      1.00000
    214       4.5706      1.00000
    215       4.6302      1.00000
    216       4.6854      1.00000
    217       5.2877      0.00000
    218       5.8164      0.00000
    219       5.8936      0.00000
    220       6.0014      0.00000
    221       6.3256      0.00000
    222       6.3983      0.00000
```

Snapshot 6, at 9 ps:

```
 spin component 2
 k-point     2 :       0.3333    0.1667   -0.5000
  band No.  band energies     occupation
    211       4.4324      1.00000
    212       4.4757      1.00000
    213       4.5519      1.00000
    214       4.6225      1.00000
    215       4.6329      1.00000
    216       4.8092      1.00000
    217       5.6534      0.00000
    218       5.9875      0.00000
    219       6.0892      0.00000
    220       6.2810      0.00000
    221       6.3224      0.00000
    222       6.4455      0.00000
 spin component 2
 k-point     3 :      -0.5000   -0.2500    0.2500
  band No.  band energies     occupation
    211       4.4003      1.00000
    212       4.4627      1.00000
    213       4.5479      1.00000
    214       4.5827      1.00000
    215       4.6807      1.00000
    216       4.9447      1.00000
    217       5.5257      0.00000
    218       6.0000      0.00000
    219       6.1303      0.00000
    220       6.2809      0.00000
    221       6.3209      0.00000
    222       6.4465      0.00000
```

Snapshot 7, at 10.2 ps:

```
 spin component 2
 k-point     2 :       0.3333    0.1667   -0.5000
  band No.  band energies     occupation
    211       4.4554      1.00000
    212       4.5110      1.00000
    213       4.5653      1.00000
    214       4.5908      1.00000
    215       4.6448      1.00000
    216       4.7341      1.00000
    217       5.6004      0.00000
    218       5.9715      0.00000
    219       6.0699      0.00000
    220       6.2050      0.00000
    221       6.3338      0.00000
    222       6.3909      0.00000
 spin component 2
 k-point     3 :      -0.5000   -0.2500    0.2500
  band No.  band energies     occupation
    211       4.4298      1.00000
    212       4.4977      1.00000
    213       4.5667      1.00000
    214       4.6274      1.00000
    215       4.6735      1.00000
    216       4.7750      1.00000
    217       5.4781      0.00000
    218       5.9929      0.00000
    219       6.0664      0.00000
    220       6.2338      0.00000
    221       6.3571      0.00000
    222       6.3814      0.00000
```

Snapshot 8, at 11.4 ps:

```
 spin component 2
 k-point     2 :       0.3333    0.1667   -0.5000
  band No.  band energies     occupation
    211       4.4284      1.00000
    212       4.5479      1.00000
    213       4.6074      1.00000
    214       4.6258      1.00000
    215       4.6590      1.00000
    216       4.6897      1.00000
    217       5.7040      0.00000
    218       5.9987      0.00000
    219       6.0635      0.00000
    220       6.1734      0.00000
    221       6.2632      0.00000
    222       6.4219      0.00000
 spin component 2
 k-point     3 :      -0.5000   -0.2500    0.2500
  band No.  band energies     occupation
    211       4.4447      1.00000
    212       4.4890      1.00000
    213       4.5955      1.00000
    214       4.6430      1.00000
    215       4.6984      1.00000
    216       4.8073      1.00000
    217       5.5721      0.00000
    218       5.9981      0.00000
    219       6.0728      0.00000
    220       6.1163      0.00000
    221       6.2878      0.00000
    222       6.4326      0.00000
```

| Snapshot | Potential's energy above rest (eV) | DFT's (eV) | Valence edge (eV) | Conduction edge (eV) | Shift of their separation (meV) | The same by the wide groups (meV) |
| --- | --- | --- | --- | --- | --- | --- |
| 1 | 2.560 | 2.630 | 5.5797 | 5.8999 | −123.8 | −123.8 |
| 2 | 2.439 | 3.532 | 5.3087 | 5.7697 | +17.0 | +17.0 |
| 3 | 2.312 | 2.782 | 4.6759 | 5.6566 | +536.6 | +536.6 |
| 4 | 2.333 | 1.993 | 5.6075 | 6.0591 | +7.6 | +7.6 |
| 5 | 2.467 | 4.192 | 4.6596 | 5.5520 | +448.4 | +448.4 |
| 6 | 2.606 | 3.200 | 4.8092 | 5.7629 | +509.7 | +509.7 |
| 7 | 3.150 | 2.414 | 4.7341 | 5.7355 | +557.4 | +557.4 |
| 8 | 2.729 | 2.389 | 4.6897 | 5.7851 | +651.4 | +651.4 |

The mean shift is +325.5 meV, with a standard error of 107.9 meV over the 8 snapshots. The wide groups, of 1 and 2 levels, give +325.5 meV, and that difference, the standard error and the difference between the two gaps at rest make an error bar of 575.1 meV in quadrature. DFT's mean energy above rest is 1.12 times the potential's. In the snapshots the root mean square displacements along one axis are 9.9 pm for Mg, 8.1 pm for S, 10.8 pm for V and 10.8 pm for Se, and the farthest that any atom lies from its site is 0.56 Å.

### Polar waves longer than the supercell

The edges' masses haven't been calculated, so the part of the polar phonons whose waves are longer than the supercell isn't given. It would narrow the gap further.

### Thermal expansion

The supercells keep the static lattice. In the calculation of compression and biaxial strain, VASP's relaxations under pressure changed this polymorph's gap by dE/d ln V = 1.66 eV. The calculation of thermal expansion and heat capacity works to first order in the phonons' Grüneisen tensors, in the structure search's learned potential, which isn't PET-MAD. It gave the volume's expansion coefficient, in 10⁻⁶/K, as 16.5 at 100 K, 28.8 at 200 K, 32.8 at 300 K, 34.5 at 400 K and 35.7 at 600 K. That is joined by straight lines from zero at 0 K and integrated. This leaves out the expansion by zero-point motion, and takes the cell to swell in the shape in which it shrinks under pressure.

| T (K) | ΔV/V | Shift of the gap (meV) |
| --- | --- | --- |
| 300 | 0.00617 | 1.66 eV × 0.00617 = +10.2 |
| 600 | 0.01656 | 1.66 eV × 0.01656 = +27.4 |

### Error bars and the sum

The sampling error is the standard error over the patterns. The error from the choice of levels is the difference from the wide groups' mean shifts, of −26.3 meV at 0 K, −112.3 meV at 300 K and −181.3 meV at 600 K. The error from the size is the difference between the two supercells' wide groups at 300 K, |−112.3 − (−57.1)| = 55.2 meV, or that difference's standard error of 73.9 meV if it is more. It includes the smaller supercell's sampling noise and its coarser sum over the electrons' wave vectors, and tests no direction in which the two are equally long. At another temperature it is multiplied by the ratio of the wide groups' shifts, capped at 2. The error from the amplitudes is the shift times |1/√r − 1| at 0 K, and times |1/r − 1| above.

| T (K) | Sampling (meV) | Choice of levels (meV) | Supercell's size, by the wider groups (meV) | Amplitudes (meV) | In quadrature (meV) | DFT's restoring work over the harmonic one |
| --- | --- | --- | --- | --- | --- | --- |
| 0 | 21.6 | 0.0 | 17.3 | 2.4 | 27.8 | 1.21 |
| 300 | 68.2 | 0.0 | 73.9 | 38.4 | 107.7 | 1.52 |
| 600 | 108.5 | 0.0 | 119.3 | 65.7 | 174.1 | 1.57 |

The parts add up as follows, and their bars in quadrature.

| T (K) | In the supercell (meV) | By expansion (meV) | In all (meV) |
| --- | --- | --- | --- |
| 0 | −26 ± 28 | 0 | −26 ± 28 |
| 300, with strained bonds | −112 ± 108 | +10 | −102 ± 108 |
| 600, with strained bonds | −181 ± 174 | +27 | −154 ± 174 |
| 300, by classical dynamics | +326 ± 575 | +10 | +336 ± 575 |

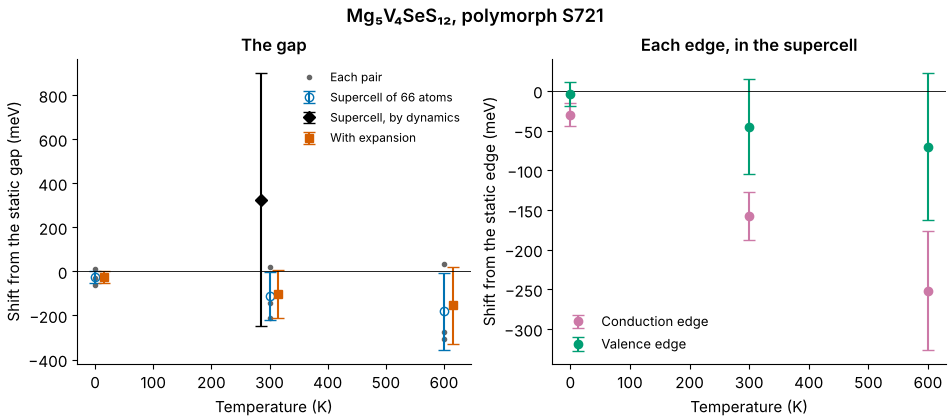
The gap's shift from its value with the atoms at rest, with its error bars (left), and each edge's shift in the main supercell, with its standard error (right). Points of one temperature are set a little apart. The diamond is measured from the potential's own structure at rest. The harmonic points at 300 and 600 K have strained bonds.

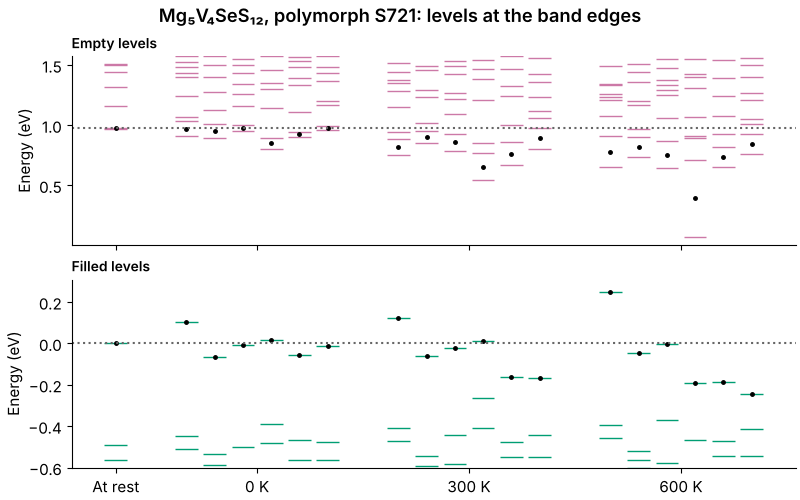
The levels at each band edge's wave vector in the main supercell, at rest and in each displaced arrangement that is used, measured from the highest filled level at rest. Black dots are the means that stand for the edges, and the dotted lines are those at rest.

### Limits

No bar covers the functional's error in the coupling, or the error of the expansion's part. Self-trapping, spin disorder and spin–orbit coupling are left out. Each edge is followed at one wave vector and in one spin, and another may pass it.

The highest filled and the lowest empty level come within 0.15 eV of each other in 1 of 6 arrangements at 600 K. The least gap among them is 0.06 eV. So that row is beyond what frozen displacements can describe well.

The phonons are those of the potential's own structure, whose atoms lie up to 0.35 Å from DFT's.

At 300 and 600 K DFT's restoring work is over 1.25 times the harmonic one. The amplitudes' error is then one-sided, towards a smaller shift. Rows where it is over 1.5 times are marked as strained. At 600 K the most shortened contact, Mg–S, closes from 2.69 to 2.16 Å.

The row by dynamics has 8 snapshots of the potential's anharmonic motion, in which DFT's energy above rest is 1.12 times the potential's and atoms lie up to 0.56 Å from their sites. It is measured from the potential's own structure, whose gap is 0.407 eV and on which DFT's root mean square force is 0.92 eV/Å, so its edges need not be the same states. Its bar covers that gap's difference from DFT's structure's, sampling and the choice of levels. It lacks the supercell's zero-point motion, so it can't be set against the row at 0 K.

The polar waves longer than the supercell are left out, and would narrow the gap further.

The expansion by zero-point motion is left out.

The harmonic row at 300 K has strained bonds and the one by dynamics has its limits above, so neither is preferred, and their difference is a further measure of the error.

### Wall time and hardware

Phonons by finite displacements in PET-MAD, supercells of 66 and 22 atoms: 56 s of wall time on 16 virtual x86-64 CPUs (AMD EPYC), loading included
Molecular dynamics in PET-MAD, 66 atoms, 3800 steps: 533 s of wall time on 16 virtual x86-64 CPUs (AMD EPYC), loading included

## Molecular dynamics of Mg5V4SeS12, polymorph S721

Classical molecular dynamics in a learned interatomic potential, by velocity Verlet with stochastic rescaling of the velocities and of the cell, which sample the constant-temperature, constant-pressure ensemble. It asks whether the structure survives heat, where it melts, and how its atoms move. The nuclei are classical, which overstates the heat capacity and the expansion of light or stiffly bound atoms near room temperature, and understates their motion. The potential has no explicit electrons or spins. The runs last tens of picoseconds in small boxes, so surviving them shows that nothing happens quickly, and says nothing of slow decomposition.

### The box

Relaxed again in the learned potential, the cell has 22 atoms, with a = 7.009, b = 7.366 and c = 9.600 Å, α = 71.1°, β = 79.5° and γ = 61.6°. Its volume is 18.743 Å³ per atom, the same as in r²SCAN+rVV10. This is the smallest cell with its shortest edges, and all directions below refer to it.

| Atom | Element | x | y | z |
| --- | --- | --- | --- | --- |
| 1 | Mg | 0.9215 | 0.1463 | 0.9964 |
| 2 | Mg | 0.4438 | 0.1124 | 0.9775 |
| 3 | Mg | 0.0981 | 0.6508 | 0.2714 |
| 4 | Mg | 0.7561 | 0.6608 | 0.6412 |
| 5 | Mg | 0.5917 | 0.6653 | 0.2860 |
| 6 | S | 0.9223 | 0.4191 | 0.4592 |
| 7 | S | 0.1050 | 0.3921 | 0.7933 |
| 8 | S | 0.7693 | 0.3693 | 0.1644 |
| 9 | S | 0.7541 | 0.9098 | 0.1457 |
| 10 | S | 0.5967 | 0.3928 | 0.7911 |
| 11 | S | 0.9132 | 0.9274 | 0.4634 |
| 12 | S | 0.5778 | 0.9510 | 0.7658 |
| 13 | S | 0.4195 | 0.4145 | 0.4620 |
| 14 | S | 0.2794 | 0.3501 | 0.1559 |
| 15 | S | 0.4164 | 0.9260 | 0.4647 |
| 16 | S | 0.2534 | 0.9053 | 0.1457 |
| 17 | S | 0.0265 | 0.0528 | 0.7615 |
| 18 | V | 0.0934 | 0.1488 | 0.3080 |
| 19 | V | 0.7357 | 0.1819 | 0.6075 |
| 20 | V | 0.5897 | 0.1523 | 0.3114 |
| 21 | V | 0.2669 | 0.1811 | 0.6109 |
| 22 | Se | 0.2401 | 0.6205 | 0.7794 |

It was repeated 3×2×2 times, which gives 264 atoms and a box 12.5 Å wide at its narrowest. The time step was 3 fs, set by the lightest atom.

### Heating until it flows

Three independent runs began at 100 K and were heated at 20 K/ps at zero pressure, with the cell free to change size and shape. The first run's table has every element. Each row is a mean over 2 ps. An element's order is the projection of its 20 strongest Bragg amplitudes on those of the crystal at rest, Re Σ F(hkl) F₀(hkl)* / Σ |F₀(hkl)|². Vibration lowers it gently, and melting takes it to 0. Its move is the mean squared shift, in Å², of its atoms' mean positions since two rows before. The order counts as lost from where its mean over the atoms stays under 0.25, which sliding layers or turning groups can bring about too. The box flows from where every element's move stays over 1.5 Å².

| T (K) | Enthalpy (meV/atom) | V (Å³/atom) | Mg order | S order | V order | Se order | Mean order | Mg move | S move | V move | Se move |
| --- | --- | --- | --- | --- | --- | --- | --- | --- | --- | --- | --- |
| 120 | 0.0 | 18.814 | 0.99 | 0.99 | 0.99 | 1.00 | 0.99 | 0.00 | 0.00 | 0.00 | 0.00 |
| 160 | 9.8 | 18.921 | 0.98 | 0.98 | 0.99 | 0.99 | 0.98 | 0.00 | 0.00 | 0.00 | 0.00 |
| 199 | 20.5 | 18.867 | 0.98 | 0.97 | 0.99 | 0.99 | 0.98 | 0.00 | 0.00 | 0.00 | 0.00 |
| 239 | 31.6 | 18.894 | 0.98 | 0.97 | 0.99 | 0.99 | 0.97 | 0.00 | 0.00 | 0.00 | 0.00 |
| 279 | 44.0 | 18.979 | 0.97 | 0.96 | 0.98 | 0.99 | 0.97 | 0.00 | 0.00 | 0.00 | 0.00 |
| 319 | 50.8 | 18.997 | 0.97 | 0.96 | 0.98 | 0.99 | 0.97 | 0.00 | 0.00 | 0.00 | 0.00 |
| 358 | 63.2 | 19.035 | 0.96 | 0.95 | 0.98 | 0.99 | 0.96 | 0.00 | 0.00 | 0.00 | 0.00 |
| 398 | 75.9 | 19.057 | 0.96 | 0.95 | 0.97 | 0.99 | 0.96 | 0.00 | 0.00 | 0.00 | 0.00 |
| 438 | 81.2 | 19.062 | 0.95 | 0.95 | 0.97 | 0.98 | 0.95 | 0.00 | 0.00 | 0.00 | 0.00 |
| 478 | 91.7 | 19.122 | 0.94 | 0.93 | 0.97 | 0.98 | 0.94 | 0.00 | 0.00 | 0.00 | 0.01 |
| 518 | 103.9 | 19.161 | 0.94 | 0.92 | 0.96 | 0.98 | 0.94 | 0.00 | 0.00 | 0.00 | 0.00 |
| 557 | 114.7 | 19.113 | 0.94 | 0.93 | 0.96 | 0.98 | 0.94 | 0.00 | 0.00 | 0.00 | 0.00 |
| 597 | 125.0 | 19.173 | 0.93 | 0.92 | 0.96 | 0.98 | 0.94 | 0.00 | 0.00 | 0.00 | 0.00 |
| 637 | 137.8 | 19.258 | 0.92 | 0.91 | 0.96 | 0.98 | 0.93 | 0.02 | 0.00 | 0.00 | 0.00 |
| 677 | 147.7 | 19.272 | 0.89 | 0.90 | 0.95 | 0.97 | 0.91 | 0.07 | 0.00 | 0.00 | 0.00 |
| 716 | 160.7 | 19.403 | 0.89 | 0.89 | 0.95 | 0.97 | 0.91 | 0.08 | 0.00 | 0.00 | 0.00 |
| 756 | 162.6 | 19.190 | 0.88 | 0.89 | 0.95 | 0.97 | 0.90 | 0.09 | 0.00 | 0.00 | 0.00 |
| 796 | 175.1 | 19.324 | 0.90 | 0.87 | 0.94 | 0.96 | 0.90 | 0.08 | 0.00 | 0.00 | 0.01 |
| 836 | 192.1 | 19.329 | 0.89 | 0.87 | 0.93 | 0.96 | 0.89 | 0.09 | 0.00 | 0.00 | 0.00 |
| 876 | 198.8 | 19.326 | 0.86 | 0.88 | 0.94 | 0.96 | 0.89 | 0.10 | 0.00 | 0.00 | 0.00 |
| 915 | 212.2 | 19.407 | 0.87 | 0.86 | 0.93 | 0.96 | 0.88 | 0.01 | 0.00 | 0.00 | 0.01 |
| 955 | 232.3 | 19.446 | 0.87 | 0.84 | 0.93 | 0.95 | 0.87 | 0.11 | 0.01 | 0.00 | 0.03 |
| 995 | 241.3 | 19.744 | 0.88 | 0.84 | 0.93 | 0.95 | 0.87 | 0.07 | 0.01 | 0.00 | 0.01 |
| 1035 | 265.3 | 19.591 | 0.84 | 0.84 | 0.92 | 0.92 | 0.86 | 0.06 | 0.01 | 0.01 | 0.09 |
| 1074 | 257.0 | 19.664 | 0.85 | 0.85 | 0.93 | 0.94 | 0.87 | 0.04 | 0.01 | 0.00 | 0.06 |
| 1114 | 282.7 | 19.783 | 0.82 | 0.83 | 0.92 | 0.95 | 0.85 | 0.25 | 0.01 | 0.01 | 0.10 |
| 1154 | 307.0 | 19.762 | 0.79 | 0.80 | 0.89 | 0.90 | 0.82 | 0.18 | 0.01 | 0.01 | 0.14 |
| 1194 | 312.1 | 19.957 | 0.76 | 0.79 | 0.89 | 0.87 | 0.80 | 0.39 | 0.02 | 0.01 | 0.29 |
| 1234 | 324.8 | 19.908 | 0.74 | 0.79 | 0.89 | 0.81 | 0.80 | 0.47 | 0.02 | 0.02 | 0.36 |
| 1273 | 340.2 | 19.820 | 0.69 | 0.75 | 0.87 | 0.76 | 0.76 | 0.46 | 0.04 | 0.02 | 0.53 |
| 1313 | 355.9 | 19.935 | 0.66 | 0.75 | 0.86 | 0.73 | 0.75 | 1.34 | 0.06 | 0.02 | 0.43 |
| 1353 | 379.4 | 19.897 | 0.68 | 0.74 | 0.86 | 0.63 | 0.74 | 1.87 | 0.06 | 0.03 | 0.79 |
| 1393 | 404.5 | 19.905 | 0.66 | 0.72 | 0.84 | 0.44 | 0.71 | 1.64 | 0.10 | 0.04 | 2.37 |
| 1433 | 403.2 | 19.920 | 0.64 | 0.69 | 0.83 | 0.35 | 0.69 | 1.63 | 0.08 | 0.05 | 2.29 |
| 1472 | 407.7 | 19.945 | 0.64 | 0.69 | 0.83 | 0.38 | 0.69 | 0.94 | 0.12 | 0.03 | 0.72 |
| 1512 | 421.3 | 20.313 | 0.63 | 0.66 | 0.79 | 0.29 | 0.66 | 1.31 | 0.24 | 0.26 | 2.50 |
| 1552 | 460.5 | 20.421 | 0.57 | 0.63 | 0.77 | 0.15 | 0.62 | 1.40 | 0.22 | 0.31 | 3.55 |
| 1592 | 478.7 | 20.535 | 0.57 | 0.63 | 0.78 | 0.14 | 0.62 | 1.66 | 0.23 | 0.13 | 2.89 |
| 1631 | 494.6 | 20.503 | 0.53 | 0.60 | 0.76 | 0.14 | 0.59 | 2.20 | 0.28 | 0.11 | 3.06 |
| 1671 | 510.3 | 20.619 | 0.53 | 0.56 | 0.74 | 0.19 | 0.57 | 1.81 | 0.33 | 0.13 | 1.55 |
| 1711 | 494.8 | 20.534 | 0.56 | 0.59 | 0.76 | 0.22 | 0.60 | 2.27 | 0.74 | 0.31 | 3.12 |
| 1751 | 515.7 | 21.182 | 0.50 | 0.56 | 0.73 | 0.13 | 0.56 | 3.85 | 0.76 | 0.51 | 2.25 |
| 1791 | 555.1 | 21.329 | 0.44 | 0.47 | 0.67 | 0.03 | 0.48 | 4.21 | 0.89 | 0.37 | 4.92 |
| 1830 | 587.8 | 21.203 | 0.38 | 0.42 | 0.62 | 0.04 | 0.43 | 4.85 | 0.90 | 0.26 | 4.88 |
| 1870 | 610.1 | 21.637 | 0.35 | 0.35 | 0.51 | 0.05 | 0.37 | 7.68 | 0.82 | 0.63 | 4.23 |
| 1910 | 630.8 | 21.700 | 0.29 | 0.27 | 0.41 | 0.01 | 0.29 | 7.62 | 2.31 | 1.30 | 9.09 |
| 1950 | 682.7 | 22.936 | 0.19 | 0.18 | 0.29 | -0.04 | 0.19 | 8.16 | 4.37 | 3.26 | 9.85 |
| 1989 | 722.0 | 23.388 | 0.05 | 0.06 | 0.13 | -0.03 | 0.06 | 11.81 | 5.70 | 5.59 | 5.14 |
| 2029 | 771.6 | 24.484 | 0.01 | 0.01 | 0.03 | -0.04 | 0.01 | 18.17 | 10.12 | 8.23 | 11.27 |
| 2069 | 770.1 | 24.669 | -0.01 | -0.01 | 0.02 | 0.02 | 0.00 | 20.79 | 13.54 | 9.94 | 15.41 |
| 2109 | 792.8 | 24.897 | 0.01 | 0.00 | -0.01 | -0.04 | 0.00 | 26.12 | 12.23 | 9.40 | 17.02 |
| 2149 | 791.7 | 24.408 | 0.01 | 0.00 | 0.01 | 0.00 | 0.00 | 30.29 | 14.34 | 11.88 | 22.51 |

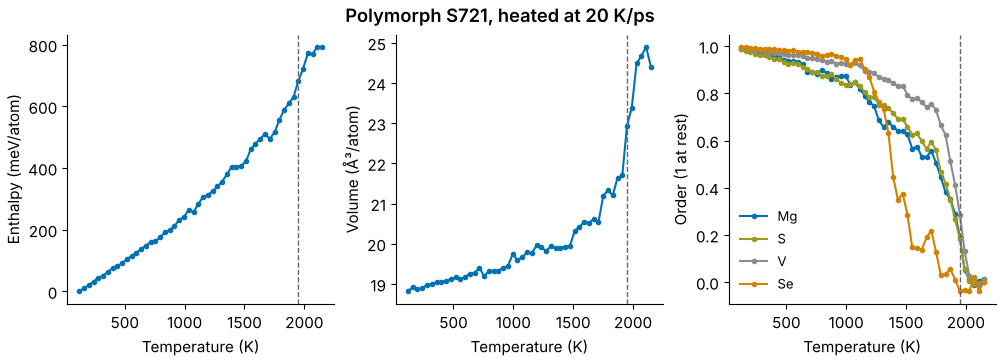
The enthalpy (from the first point), volume and each element's order as polymorph S721 is heated at 20 K/ps in the learned potential. The dashed line, at 1950 K, is where the order's mean over the atoms falls under 0.25 for good.

Heated at 20 K/ps, the crystal lost its order at about 1950 K and flowed from there. A perfect crystal with no surface superheats at this rate, so it would melt below where it flowed.

Another run, with the order's mean over the atoms, and the least move among the elements:

| T (K) | Enthalpy (meV/atom) | V (Å³/atom) | Mean order | Move |
| --- | --- | --- | --- | --- |
| 120 | 0.0 | 18.850 | 0.99 | 0.00 |
| 160 | 9.4 | 18.869 | 0.98 | 0.00 |
| 199 | 20.4 | 18.897 | 0.98 | 0.00 |
| 239 | 28.5 | 18.867 | 0.98 | 0.00 |
| 279 | 41.6 | 18.907 | 0.97 | 0.00 |
| 319 | 47.4 | 18.915 | 0.97 | 0.00 |
| 358 | 59.0 | 19.049 | 0.96 | 0.00 |
| 398 | 69.8 | 18.995 | 0.96 | 0.00 |
| 438 | 82.8 | 19.076 | 0.95 | 0.00 |
| 478 | 90.9 | 19.056 | 0.95 | 0.00 |
| 518 | 107.7 | 19.112 | 0.94 | 0.00 |
| 557 | 112.7 | 19.119 | 0.93 | 0.00 |
| 597 | 126.1 | 19.258 | 0.93 | 0.00 |
| 637 | 135.0 | 19.210 | 0.93 | 0.00 |
| 677 | 148.6 | 19.306 | 0.91 | 0.00 |
| 716 | 159.9 | 19.266 | 0.91 | 0.00 |
| 756 | 173.6 | 19.266 | 0.91 | 0.00 |
| 796 | 178.4 | 19.397 | 0.91 | 0.00 |
| 836 | 199.0 | 19.414 | 0.90 | 0.00 |
| 876 | 215.3 | 19.529 | 0.88 | 0.00 |
| 915 | 223.6 | 19.484 | 0.88 | 0.00 |
| 955 | 228.6 | 19.545 | 0.87 | 0.01 |
| 995 | 241.8 | 19.570 | 0.87 | 0.00 |
| 1035 | 249.9 | 19.484 | 0.86 | 0.01 |
| 1074 | 267.2 | 19.585 | 0.86 | 0.00 |
| 1114 | 269.1 | 19.546 | 0.86 | 0.00 |
| 1154 | 275.1 | 19.697 | 0.85 | 0.01 |
| 1194 | 316.5 | 19.920 | 0.81 | 0.01 |
| 1234 | 318.4 | 19.970 | 0.80 | 0.01 |
| 1273 | 342.5 | 19.926 | 0.78 | 0.02 |
| 1313 | 354.6 | 19.932 | 0.78 | 0.04 |
| 1353 | 356.8 | 19.863 | 0.78 | 0.04 |
| 1393 | 384.6 | 20.123 | 0.70 | 0.07 |
| 1433 | 394.5 | 20.120 | 0.69 | 0.07 |
| 1472 | 412.7 | 20.175 | 0.70 | 0.09 |
| 1512 | 414.7 | 19.975 | 0.72 | 0.07 |
| 1552 | 433.9 | 20.268 | 0.71 | 0.06 |
| 1592 | 438.2 | 20.334 | 0.70 | 0.03 |
| 1631 | 457.9 | 20.315 | 0.63 | 0.08 |
| 1671 | 493.2 | 20.762 | 0.57 | 0.11 |
| 1711 | 513.5 | 20.828 | 0.58 | 0.10 |
| 1751 | 547.0 | 20.884 | 0.55 | 0.20 |
| 1791 | 546.1 | 20.871 | 0.54 | 0.35 |
| 1830 | 562.6 | 21.493 | 0.49 | 0.42 |
| 1870 | 608.1 | 21.303 | 0.47 | 0.59 |
| 1910 | 605.2 | 21.865 | 0.37 | 0.82 |
| 1950 | 668.8 | 22.092 | 0.22 | 1.84 |
| 1989 | 707.1 | 22.895 | 0.09 | 3.60 |
| 2029 | 751.9 | 23.208 | 0.03 | 7.64 |
| 2069 | 763.5 | 23.660 | 0.01 | 9.38 |
| 2109 | 769.6 | 23.354 | 0.01 | 10.56 |
| 2149 | 778.8 | 23.770 | 0.01 | 10.23 |

Another run, with the order's mean over the atoms, and the least move among the elements:

| T (K) | Enthalpy (meV/atom) | V (Å³/atom) | Mean order | Move |
| --- | --- | --- | --- | --- |
| 120 | 0.0 | 18.808 | 0.99 | 0.00 |
| 160 | 10.5 | 18.871 | 0.98 | 0.00 |
| 199 | 19.7 | 18.842 | 0.98 | 0.00 |
| 239 | 28.7 | 18.871 | 0.97 | 0.00 |
| 279 | 40.8 | 18.900 | 0.97 | 0.00 |
| 319 | 49.2 | 18.877 | 0.97 | 0.00 |
| 358 | 63.8 | 19.022 | 0.96 | 0.00 |
| 398 | 70.4 | 18.989 | 0.95 | 0.00 |
| 438 | 81.7 | 18.994 | 0.96 | 0.00 |
| 478 | 93.0 | 19.070 | 0.95 | 0.00 |
| 518 | 104.3 | 19.079 | 0.95 | 0.00 |
| 557 | 110.2 | 19.142 | 0.94 | 0.00 |
| 597 | 125.8 | 19.206 | 0.93 | 0.00 |
| 637 | 134.7 | 19.257 | 0.92 | 0.00 |
| 677 | 156.3 | 19.267 | 0.92 | 0.00 |
| 716 | 166.0 | 19.255 | 0.91 | 0.00 |
| 756 | 174.9 | 19.359 | 0.92 | 0.00 |
| 796 | 183.7 | 19.408 | 0.91 | 0.00 |
| 836 | 196.2 | 19.401 | 0.90 | 0.00 |
| 876 | 203.6 | 19.412 | 0.90 | 0.00 |
| 915 | 208.4 | 19.463 | 0.90 | 0.00 |
| 955 | 234.1 | 19.582 | 0.87 | 0.00 |
| 995 | 242.5 | 19.600 | 0.87 | 0.00 |
| 1035 | 252.9 | 19.534 | 0.85 | 0.01 |
| 1074 | 269.3 | 19.640 | 0.84 | 0.00 |
| 1114 | 275.7 | 19.642 | 0.85 | 0.01 |
| 1154 | 297.8 | 19.758 | 0.85 | 0.00 |
| 1194 | 310.6 | 19.630 | 0.82 | 0.01 |
| 1234 | 315.6 | 19.933 | 0.80 | 0.01 |
| 1273 | 345.2 | 19.849 | 0.81 | 0.02 |
| 1313 | 350.1 | 19.900 | 0.79 | 0.02 |
| 1353 | 374.8 | 19.861 | 0.74 | 0.06 |
| 1393 | 377.1 | 20.171 | 0.73 | 0.03 |
| 1433 | 397.2 | 20.049 | 0.70 | 0.03 |
| 1472 | 390.3 | 20.103 | 0.73 | 0.05 |
| 1512 | 421.3 | 20.300 | 0.66 | 0.20 |
| 1552 | 417.1 | 20.218 | 0.65 | 0.09 |
| 1592 | 451.3 | 20.250 | 0.63 | 0.10 |
| 1631 | 489.4 | 20.817 | 0.55 | 0.20 |
| 1671 | 499.7 | 20.958 | 0.50 | 0.51 |
| 1711 | 514.1 | 20.805 | 0.52 | 0.65 |
| 1751 | 531.0 | 20.773 | 0.52 | 0.50 |
| 1791 | 547.9 | 21.454 | 0.51 | 0.36 |
| 1830 | 548.9 | 20.843 | 0.52 | 0.20 |
| 1870 | 548.9 | 20.795 | 0.54 | 0.22 |
| 1910 | 573.1 | 21.003 | 0.47 | 0.33 |
| 1950 | 620.8 | 21.555 | 0.42 | 0.60 |
| 1989 | 655.6 | 21.581 | 0.34 | 1.61 |
| 2029 | 691.2 | 22.105 | 0.23 | 4.03 |
| 2069 | 734.1 | 22.232 | 0.07 | 5.45 |
| 2109 | 752.8 | 23.783 | 0.01 | 8.32 |
| 2149 | 776.5 | 23.461 | 0.00 | 8.59 |
| 2188 | 803.3 | 23.643 | -0.01 | 9.47 |
| 2228 | 849.2 | 23.997 | 0.00 | 15.13 |

Read in the same way, the runs give:

| Run | Order lost (K) | Flows (K) |
| --- | --- | --- |
| 1 | 1950 | 1950 |
| 2 | 1950 | 1950 |
| 3 | 2029 | 1989 |

Over 3 independent heating runs the order was lost at 1976 ± 27 K. That error is the runs' scatter, and leaves out the potential's own. It is the standard error of the mean, or half the step between rows if that is larger.

### The crystal beside its own melt

A second copy of the box was melted, and cooled to 1390 K. That melt and the crystal were each followed there for 8 ps at zero pressure. The enthalpy is from the crystal at rest. Errors are from five blocks, and are doubled, since blocks so short are correlated.

|  | Enthalpy (meV/atom) | V (Å³/atom) |
| --- | --- | --- |
| Crystal | 419.1 ± 13.8 | 20.070 ± 0.187 |
| Melt | 542.3 ± 7.9 | 21.994 ± 0.250 |

So the heat of melting at that temperature is 542.3 − 419.1 = 123 ± 16 meV per atom, and the volume changes by 21.994/20.070 − 1 = 10%. A melt that is thick at that temperature may not have had time to settle, which those errors leave out.

A surface takes away the barrier to melting, so such a melt was stacked on a slab of the crystal 25.1 Å thick, cut across the b axis where that leaves the least dipole. That gave 792 atoms, 40.3 Å long, with two interfaces of 419 Å². Copies settled for 4 ps at each temperature and then ran for 40 ps at zero pressure. Melting takes up heat and freezing gives it out, so the enthalpy shows which side grows. The table has it in meV per atom, from the mean of each run's first three values.

| Time (ps) | 1110 K | 1250 K | 1390 K | 1530 K | 1670 K | 1810 K |
| --- | --- | --- | --- | --- | --- | --- |
| 1 | 4.3 | 4.8 | 1.6 | 8.5 | 6.1 | -18.3 |
| 3 | 2.7 | -1.5 | -4.1 | -2.2 | -7.6 | 0.0 |
| 5 | -7.0 | -3.3 | 2.4 | -6.2 | 1.4 | 18.3 |
| 7 | -8.1 | -9.8 | -5.7 | -11.2 | 12.4 | 21.0 |
| 9 | -8.8 | -0.4 | -10.9 | -4.3 | 23.5 | 17.7 |
| 11 | -9.4 | -4.3 | -2.3 | 3.9 | 3.4 | 16.2 |
| 13 | -13.0 | -3.0 | -3.1 | -4.7 | -3.1 | 30.3 |
| 15 | -5.4 | -7.8 | -9.7 | -4.3 | 10.1 | 15.4 |
| 17 | -4.3 | -1.6 | -6.8 | 6.9 | 5.3 | 35.2 |
| 19 | -4.5 | -8.7 | -10.9 | -13.9 | 8.2 | 36.3 |
| 21 | -10.7 | -8.5 | -3.3 | -3.2 | -0.5 | 21.5 |
| 23 | -6.6 | -7.0 | -2.8 | -4.4 | 6.4 | 29.9 |
| 25 | -6.0 | -10.9 | -11.0 | -5.1 | 5.0 | 31.0 |
| 27 | -12.3 | -13.4 | -10.0 | -13.3 | 3.4 | 21.6 |
| 29 | -13.9 | -0.6 | -13.7 | 0.1 | 5.3 | 38.0 |
| 31 | -5.7 | -5.1 | -15.5 | -5.3 | 6.4 | 46.1 |
| 33 | -14.1 | -21.7 | -6.6 | 4.4 | -3.1 | 61.2 |
| 35 | -16.9 | -20.7 | -10.6 | 11.9 | -5.3 | 39.5 |
| 37 | -24.6 | -13.1 | 1.3 | 3.3 | -0.8 | 39.3 |
| 39 | -21.2 | -8.9 | -1.9 | -5.2 | -3.0 | 37.5 |

The mean of the last three values, over the heat of melting of 123 meV per atom, is the run's rise, which is about the share of the box that melted between those times. It misses what melted sooner, so it can be small in a hot run whose slab has gone. Its error is from the scatter between successive values, taken 1.6 times since they are correlated. The table also gives the share of each element's atoms in the slab that ended within 1.5 Å of where they began, and the share of the melt's atoms within 0.7 Å of the crystal's lattice, carried on beyond its faces, at the start and at the end. A run melts if its rise is over 6% and over twice its error. If instead no element kept 30% of its places, its slab counts as gone, by melting while it settled, provided that a colder run melted. Otherwise it has only left its places, as sliding would do too. It grows if half the melt ends on the lattice, or if the enthalpy fell by 6% and the share on the lattice rose by 10 points, since a cold melt also gives out heat by relaxing.

| T (K) | Rise (%) | Mg kept (%) | S kept (%) | V kept (%) | Se kept (%) | Melt on the lattice (%) | Verdict |
| --- | --- | --- | --- | --- | --- | --- | --- |
| 1110 | -17 ± 4 | 86 | 95 | 100 | 50 | 8 to 9 | steady |
| 1250 | -12 ± 5 | 59 | 94 | 100 | 21 | 6 to 11 | steady |
| 1390 | -3 ± 5 | 42 | 90 | 100 | 8 | 5 to 8 | steady |
| 1530 | 3 ± 7 | 26 | 82 | 93 | 4 | 9 to 10 | steady |
| 1670 | -2 ± 6 | 15 | 64 | 82 | 0 | 6 to 11 | steady |
| 1810 | 31 ± 9 | 1 | 3 | 7 | 0 | 3 to 1 | melts |

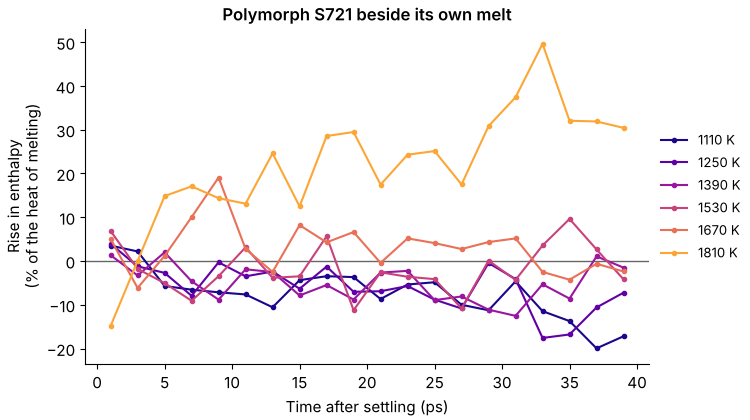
The enthalpy of a box of polymorph S721 and its melt against time, at 6 temperatures, from each run's start and as a share of the heat of melting. A rising line is melting, and a falling one is growth or a relaxing melt. A level line is a slab that neither melts nor grows, or one that has already gone.

Beside its own melt it melted from 1810 K, and at 1670 K did not clearly melt in 40 ps. It was never seen to grow, so the melting point may be well below 1810 K, and below runs in which the slab stood. A complex crystal grows far more slowly than it melts, and a slab this thin can melt a little below the bulk. This is melting to a liquid of the same composition, and a real sample may first split into other compounds, which takes longer than any of these runs.

### Runs at fixed temperatures

Independent runs began from the crystal at rest. Each settled for 10 ps and was measured for 20 ps at zero pressure, and then ran for 20 ps in its mean cell with a weak thermostat, so that the vibrations are undisturbed. The temperatures were chosen from the runs above. The enthalpy is measured from the crystal at rest, and errors are from five blocks.

| T set (K) | T found (K) | Enthalpy (meV/atom) | V (Å³/atom) | a (Å) | b (Å) | c (Å) | α (°) | β (°) | γ (°) |
| --- | --- | --- | --- | --- | --- | --- | --- | --- | --- |
| 300 | 300 | 78.6 ± 0.9 | 18.961 ± 0.004 | 7.040 ± 0.004 | 7.394 ± 0.005 | 9.635 ± 0.007 | 71.14 ± 0.06 | 79.49 ± 0.08 | 61.59 ± 0.07 |
| 650 | 642 | 171.4 ± 1.3 | 19.234 ± 0.017 | 7.078 ± 0.010 | 7.422 ± 0.005 | 9.671 ± 0.010 | 71.29 ± 0.16 | 79.46 ± 0.09 | 61.65 ± 0.11 |
| 1000 | 996 | 273.0 ± 2.3 | 19.591 ± 0.045 | 7.127 ± 0.007 | 7.437 ± 0.020 | 9.743 ± 0.018 | 72.03 ± 0.29 | 79.40 ± 0.25 | 61.47 ± 0.25 |
| 1325 | 1324 | 407.2 ± 5.7 | 20.145 ± 0.060 | 7.294 ± 0.012 | 7.605 ± 0.040 | 9.887 ± 0.034 | 67.58 ± 0.40 | 79.35 ± 0.58 | 61.04 ± 0.25 |
| 1675 | 1695 | 566.1 ± 3.4 | 21.119 ± 0.092 | 7.423 ± 0.023 | 7.572 ± 0.032 | 10.123 ± 0.083 | 67.67 ± 0.72 | 75.89 ± 0.58 | 62.45 ± 0.18 |

A run that is still changing shows a drift. These are successive tenths of each measured stretch, as the enthalpy in meV per atom and V in Å³ per atom.

| Tenth | 300 K | 650 K | 1000 K | 1325 K | 1675 K |
| --- | --- | --- | --- | --- | --- |
| 1 | 80.7, 18.961 | 174.1, 19.281 | 265.8, 19.485 | 394.1, 20.059 | 558.3, 21.056 |
| 2 | 79.7, 18.989 | 175.3, 19.307 | 264.7, 19.482 | 388.6, 19.932 | 563.0, 20.864 |
| 3 | 81.3, 18.963 | 166.8, 19.245 | 276.3, 19.658 | 395.6, 20.051 | 559.3, 21.045 |
| 4 | 81.6, 18.938 | 167.1, 19.225 | 271.2, 19.564 | 405.7, 19.982 | 561.2, 21.127 |
| 5 | 77.8, 18.988 | 175.0, 19.264 | 278.5, 19.609 | 415.3, 20.109 | 577.5, 21.307 |
| 6 | 78.0, 18.942 | 169.4, 19.209 | 277.2, 19.718 | 424.8, 20.319 | 579.0, 21.550 |
| 7 | 77.7, 18.965 | 172.7, 19.229 | 274.0, 19.759 | 429.5, 20.394 | 577.1, 21.137 |
| 8 | 76.6, 18.955 | 172.0, 19.182 | 280.2, 19.658 | 411.7, 20.220 | 559.4, 21.266 |
| 9 | 78.7, 18.975 | 169.6, 19.216 | 269.3, 19.560 | 401.3, 20.165 | 560.7, 20.835 |
| 10 | 74.4, 18.932 | 172.5, 19.178 | 273.1, 19.420 | 404.7, 20.217 | 565.0, 21.003 |

Straight lines were put through the runs at 300, 650 and 1000 K. They take the two coldest runs, and further ones for as long as the framework stands, no element diffuses and the relaxed frame stays within 3 meV per atom of the coldest's (below). A line's slope is Σ (T − T̄) y / Σ (T − T̄)², where T is the temperature found and Σ (T − T̄)² = 242232 K². With y = ln V, the volume's expansion is 11.391/242232 = 47 ± 3 × 10⁻⁶/K. The same for a, b and c gives 18 ± 2, 8 ± 4 and 16 ± 3 × 10⁻⁶/K. With y the enthalpy in meV, the heat capacity is 67664/242232 = 0.2793 meV/K per atom, or 3.24 ± 0.05 k. The errors are from the blocks' errors, or from the points' scatter about the line where that is larger. These are means over that range with classical nuclei, and a classical harmonic crystal has exactly 3 k.

### Whether it survives

The last frame of each run was relaxed at 0 K, cell and all. A crystal that only vibrated returns to its starting energy, one that gathered defects ends above it, and an end below it is a lower structure or distortion that this box can hold. The framework counts as standing if the order's mean over the atoms is over 0.2 and some element's is over 0.3.

| T (K) | Mg order | S order | V order | Se order | Mean order | Relaxed energy (meV/atom) | Relaxed V (Å³/atom) | Atoms off their sites |
| --- | --- | --- | --- | --- | --- | --- | --- | --- |
| 300 | 0.97 | 0.96 | 0.98 | 0.99 | 0.97 | 0.0 | 18.743 | 0 |
| 650 | 0.93 | 0.92 | 0.96 | 0.97 | 0.93 | 0.8 | 18.740 | 1 Mg |
| 1000 | 0.86 | 0.85 | 0.92 | 0.95 | 0.87 | 0.0 | 18.742 | 0 |
| 1325 | 0.65 | 0.66 | 0.81 | 0.06 | 0.66 | 41.8 | 18.862 | 13 Mg, 20 S, 1 V, 12 Se |
| 1675 | 0.45 | 0.47 | 0.52 | -0.01 | 0.46 | 65.8 | 19.292 | 26 Mg, 42 S, 18 V, 12 Se |

The framework stood for 50 ps at 300, 650, 1000, 1325 and 1675 K. Relaxed at 0 K, the last frame from 300 and 1000 K returned to the starting structure. That from 1675 K ended 65.8 meV per atom above the starting structure, with 98 atoms more than 0.7 Å from any starting site of their element, and 650 and 1325 K gave a higher state too. At 1675 K a fifth or more of every element ended over 2 Å from its start, as when a layer or chain slides or a part of the box changes its form. Mg changed place at 1325 K without travelling far, whether by hops, by groups that turn or by a part that slid. Most Se atoms were at some time over 1 Å from their first site at 1325 K, though no D was resolved. Wide swings, groups that turn or tilt, and a few hops can each do that.

### Thermal motion

The atoms' paths were followed over the last 40 ps of each run.

The mean squared displacement of Mg, in Å²:

| Time (ps) | 300 K | 650 K | 1000 K | 1325 K | 1675 K |
| --- | --- | --- | --- | --- | --- |
| 0.05 | 0.053 | 0.113 | 0.182 | 0.247 | 0.318 |
| 0.10 | 0.086 | 0.193 | 0.331 | 0.500 | 0.679 |
| 0.15 | 0.082 | 0.194 | 0.356 | 0.630 | 0.914 |
| 0.26 | 0.069 | 0.166 | 0.322 | 0.704 | 1.168 |
| 0.46 | 0.065 | 0.160 | 0.314 | 0.811 | 1.556 |
| 0.77 | 0.068 | 0.169 | 0.337 | 0.951 | 2.022 |
| 1.33 | 0.067 | 0.174 | 0.341 | 1.160 | 2.761 |
| 2.29 | 0.064 | 0.191 | 0.355 | 1.470 | 3.924 |
| 3.98 | 0.066 | 0.199 | 0.362 | 1.921 | 5.821 |
| 6.02 | 0.066 | 0.226 | 0.373 | 2.375 | 8.114 |
| 8.01 | 0.067 | 0.233 | 0.362 | 2.789 | 10.216 |
| 10.00 | 0.069 | 0.234 | 0.383 | 3.261 | 12.603 |
| 11.98 | 0.067 | 0.238 | 0.357 | 3.645 | 14.985 |
| 13.97 | 0.064 | 0.219 | 0.378 | 4.113 | 17.467 |
| 16.01 | 0.063 | 0.187 | 0.362 | 4.365 | 20.357 |

The mean squared displacement of S, in Å²:

| Time (ps) | 300 K | 650 K | 1000 K | 1325 K | 1675 K |
| --- | --- | --- | --- | --- | --- |
| 0.05 | 0.037 | 0.079 | 0.128 | 0.176 | 0.232 |
| 0.10 | 0.046 | 0.105 | 0.184 | 0.295 | 0.443 |
| 0.15 | 0.053 | 0.118 | 0.202 | 0.336 | 0.556 |
| 0.26 | 0.049 | 0.113 | 0.205 | 0.367 | 0.684 |
| 0.46 | 0.047 | 0.111 | 0.201 | 0.384 | 0.836 |
| 0.77 | 0.043 | 0.104 | 0.197 | 0.394 | 0.966 |
| 1.33 | 0.047 | 0.107 | 0.185 | 0.428 | 1.185 |
| 2.29 | 0.047 | 0.109 | 0.189 | 0.472 | 1.565 |
| 3.98 | 0.044 | 0.101 | 0.198 | 0.534 | 2.211 |
| 6.02 | 0.045 | 0.108 | 0.195 | 0.577 | 2.977 |
| 8.01 | 0.044 | 0.110 | 0.187 | 0.637 | 3.714 |
| 10.00 | 0.045 | 0.105 | 0.196 | 0.697 | 4.506 |
| 11.98 | 0.045 | 0.110 | 0.191 | 0.724 | 5.348 |
| 13.97 | 0.045 | 0.103 | 0.191 | 0.756 | 6.202 |
| 16.01 | 0.045 | 0.097 | 0.192 | 0.806 | 6.812 |

The mean squared displacement of V, in Å²:

| Time (ps) | 300 K | 650 K | 1000 K | 1325 K | 1675 K |
| --- | --- | --- | --- | --- | --- |
| 0.05 | 0.026 | 0.058 | 0.092 | 0.124 | 0.159 |
| 0.10 | 0.052 | 0.116 | 0.190 | 0.276 | 0.364 |
| 0.15 | 0.063 | 0.142 | 0.235 | 0.367 | 0.509 |
| 0.26 | 0.042 | 0.096 | 0.175 | 0.349 | 0.604 |
| 0.46 | 0.050 | 0.115 | 0.200 | 0.363 | 0.748 |
| 0.77 | 0.043 | 0.102 | 0.188 | 0.359 | 0.855 |
| 1.33 | 0.046 | 0.105 | 0.176 | 0.378 | 1.023 |
| 2.29 | 0.047 | 0.109 | 0.182 | 0.391 | 1.302 |
| 3.98 | 0.044 | 0.102 | 0.191 | 0.405 | 1.723 |
| 6.02 | 0.045 | 0.106 | 0.184 | 0.406 | 2.227 |
| 8.01 | 0.043 | 0.111 | 0.178 | 0.402 | 2.691 |
| 10.00 | 0.043 | 0.101 | 0.184 | 0.428 | 3.292 |
| 11.98 | 0.044 | 0.112 | 0.188 | 0.415 | 3.782 |
| 13.97 | 0.046 | 0.101 | 0.184 | 0.407 | 4.432 |
| 16.01 | 0.044 | 0.100 | 0.192 | 0.414 | 4.628 |

The mean squared displacement of Se, in Å²:

| Time (ps) | 300 K | 650 K | 1000 K | 1325 K | 1675 K |
| --- | --- | --- | --- | --- | --- |
| 0.05 | 0.021 | 0.044 | 0.072 | 0.092 | 0.126 |
| 0.10 | 0.060 | 0.125 | 0.211 | 0.271 | 0.373 |
| 0.15 | 0.093 | 0.197 | 0.344 | 0.447 | 0.616 |
| 0.26 | 0.100 | 0.223 | 0.429 | 0.670 | 0.956 |
| 0.46 | 0.055 | 0.130 | 0.279 | 0.813 | 1.310 |
| 0.77 | 0.066 | 0.165 | 0.353 | 0.973 | 1.657 |
| 1.33 | 0.071 | 0.159 | 0.318 | 1.250 | 2.238 |
| 2.29 | 0.073 | 0.167 | 0.346 | 1.704 | 3.030 |
| 3.98 | 0.066 | 0.145 | 0.337 | 2.341 | 4.420 |
| 6.02 | 0.071 | 0.151 | 0.340 | 3.068 | 5.967 |
| 8.01 | 0.070 | 0.155 | 0.346 | 3.714 | 7.477 |
| 10.00 | 0.079 | 0.145 | 0.358 | 4.373 | 8.843 |
| 11.98 | 0.069 | 0.155 | 0.324 | 4.864 | 10.728 |
| 13.97 | 0.073 | 0.140 | 0.347 | 5.376 | 12.753 |
| 16.01 | 0.072 | 0.167 | 0.329 | 6.310 | 13.843 |

U is the variance of an atom's position along one direction, for the atoms that kept to one site, with their mean position over each picosecond within 1 Å of it, and B = 8π²U is the thermal factor that diffraction would measure. Their errors are from the scatter among copies of one site, and from how far the run was off its temperature, and are doubled, since the copies don't move independently. The counts and the furthest move compare an atom's mean position in the last picosecond with that in the first, so they leave out vibration and fast turning. D is a sixth of the slope of the mean squared displacement, between a tenth and four tenths of the run. It is resolved if it's over three times its error, from resampling the atoms, and ten atoms went beyond 2 Å, or if it's over twice its error and five went beyond 6 Å. The element then diffuses if two went beyond 6 Å, and otherwise D is an upper limit. Short of that, it changes place if any atom went beyond 2 Å, and strays if over a quarter of its atoms didn't keep to one site. Otherwise it vibrates, off its site if half its atoms ended over 0.5 Å from any. The box counts as shifted if a fifth of every element went beyond 2 Å, or lay off its sites once relaxed (half, if that changed the energy by over 1.5 meV per atom). U and B are then upper limits, and only an element that went half as far again as any other gets a D.

| T (K) | Element | Atoms | Kept one site | Median from a site (Å) | U (Å²) | B (Å²) | Over 2 Å | Over 6 Å | Furthest (Å) | D (cm²/s) | Verdict |
| --- | --- | --- | --- | --- | --- | --- | --- | --- | --- | --- | --- |
| 300 | Mg | 60 | 60 | 0.02 | 0.0111 ± 0.0001 | 0.88 ± 0.01 | 0 | 0 | 0.1 | not resolved | vibrates |
| 300 | S | 144 | 144 | 0.02 | 0.0076 ± 0.0001 | 0.60 ± 0.01 | 0 | 0 | 0.1 | not resolved | vibrates |
| 300 | V | 48 | 48 | 0.02 | 0.0075 ± 0.0001 | 0.59 ± 0.01 | 0 | 0 | 0.1 | not resolved | vibrates |
| 300 | Se | 12 | 12 | 0.03 | 0.0115 ± 0.0003 | 0.91 ± 0.02 | 0 | 0 | 0.1 | not resolved | vibrates |
| 650 | Mg | 60 | 56 | 0.04 | 0.0264 ± 0.0008 | 2.09 ± 0.06 | 0 | 0 | 0.1 | not resolved | vibrates |
| 650 | S | 144 | 144 | 0.03 | 0.0176 ± 0.0005 | 1.39 ± 0.04 | 0 | 0 | 0.1 | not resolved | vibrates |
| 650 | V | 48 | 48 | 0.03 | 0.0174 ± 0.0005 | 1.38 ± 0.04 | 0 | 0 | 0.1 | not resolved | vibrates |
| 650 | Se | 12 | 12 | 0.04 | 0.0259 ± 0.0012 | 2.05 ± 0.09 | 0 | 0 | 0.1 | not resolved | vibrates |
| 1000 | Mg | 60 | 52 | 0.08 | 0.0506 ± 0.0012 | 3.99 ± 0.10 | 0 | 0 | 2.0 | not resolved | vibrates |
| 1000 | S | 144 | 144 | 0.07 | 0.0322 ± 0.0004 | 2.54 ± 0.03 | 0 | 0 | 0.2 | not resolved | vibrates |
| 1000 | V | 48 | 48 | 0.06 | 0.0307 ± 0.0005 | 2.43 ± 0.04 | 0 | 0 | 0.2 | not resolved | vibrates |
| 1000 | Se | 12 | 11 | 0.13 | 0.0538 ± 0.0056 | 4.25 ± 0.44 | 0 | 0 | 0.2 | not resolved | vibrates |
| 1325 | Mg | 60 | 13 | 0.33 | 0.1001 ± 0.0094 | 7.90 ± 0.75 | 33 | 1 | 6.1 | at most 3.47e-6 ± 5.82e-7 | changes place |
| 1325 | S | 144 | 115 | 0.28 | 0.0634 ± 0.0018 | 5.01 ± 0.14 | 9 | 0 | 4.3 | not resolved | changes place |
| 1325 | V | 48 | 47 | 0.32 | 0.0684 ± 0.0031 | 5.40 ± 0.25 | 0 | 0 | 0.7 | not resolved | vibrates |
| 1325 | Se | 12 | 0 | 2.41 | none | none | 9 | 2 | 7.6 | not resolved | changes place |
| 1675 | Mg | 60 | 0 | 0.65 | none | none | 53 | 23 | 15.2 | not given | box shifted |
| 1675 | S | 144 | 43 | 0.47 | at most 0.1116 | at most 8.81 | 63 | 22 | 11.9 | not given | box shifted |
| 1675 | V | 48 | 14 | 0.57 | at most 0.1071 | at most 8.45 | 16 | 1 | 7.4 | not given | box shifted |
| 1675 | Se | 12 | 0 | 3.78 | none | none | 11 | 2 | 9.0 | not given | box shifted |

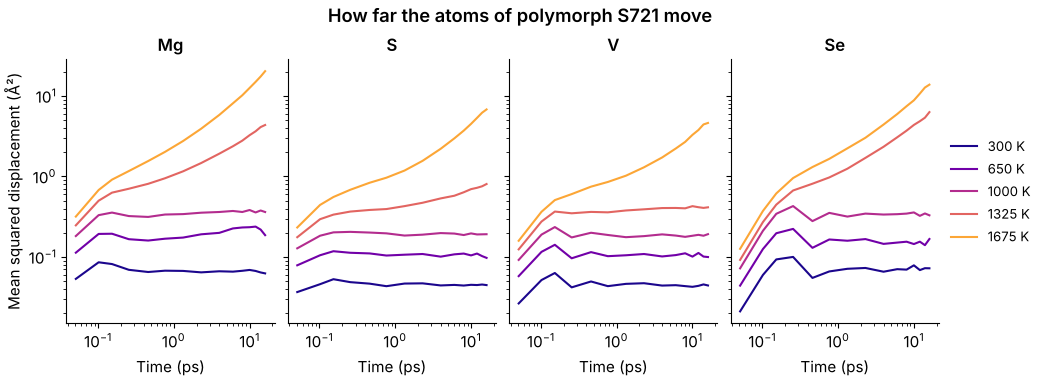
Each element's mean squared displacement against time in polymorph S721, with no defects put in. A level line is bounded motion, such as vibration or a group's turning, and one that keeps rising is hopping, diffusion or the sliding of layers or chains.

### Radial distributions

g(r) is the density of one element's atoms at a distance r from another's, over their mean density. It was gathered in the mean cell in steps of 0.05 Å, and is printed in steps of 0.1 Å from the first that isn't empty.

At 300 K:

| r (Å) | Mg–Mg | Mg–S | Mg–V | Mg–Se | S–S | S–V | S–Se | V–V | V–Se | Se–Se |
| --- | --- | --- | --- | --- | --- | --- | --- | --- | --- | --- |
| 2.15 | 0 | 0 | 0 | 0 | 0 | 0 | 1.41 | 0 | 0 | 0 |
| 2.25 | 0 | 0.08 | 0 | 0 | 0 | 0.76 | 6.98 | 0 | 0 | 0 |
| 2.35 | 0 | 1.80 | 0 | 0 | 0 | 6.86 | 2.37 | 0 | 0 | 0 |
| 2.45 | 0 | 6.06 | 0 | 0 | 0 | 11.19 | 0.09 | 0 | 0 | 0 |
| 2.55 | 0 | 6.52 | 0 | 0 | 0 | 6.47 | 0.16 | 0 | 0 | 0 |
| 2.65 | 0 | 4.58 | 0 | 0 | 0.01 | 1.78 | 0.78 | 0 | 0 | 0 |
| 2.75 | 0 | 2.90 | 0 | 0 | 0.10 | 0.30 | 1.32 | 0 | 0 | 0 |
| 2.85 | 0 | 1.57 | 0 | 0 | 0.35 | 0.02 | 1.04 | 0 | 0 | 0 |
| 2.95 | 0 | 0.76 | 0 | 0.01 | 0.40 | 0 | 0.29 | 0.01 | 0 | 0 |
| 3.05 | 0 | 0.23 | 0 | 0.18 | 0.26 | 0 | 0.02 | 0.26 | 0 | 0 |
| 3.15 | 0.04 | 0.09 | 0.02 | 0.66 | 0.30 | 0 | 0 | 1.61 | 0 | 0 |
| 3.25 | 0.30 | 0.03 | 0.15 | 1.47 | 0.77 | 0 | 0.17 | 4.09 | 0 | 0 |
| 3.35 | 1.60 | 0.01 | 0.72 | 2.20 | 2.28 | 0 | 0.72 | 6.02 | 0 | 0 |
| 3.45 | 3.67 | 0 | 1.73 | 1.42 | 4.37 | 0 | 1.75 | 6.31 | 0 | 0 |
| 3.55 | 3.93 | 0.02 | 3.75 | 1.61 | 4.75 | 0 | 2.52 | 4.61 | 0 | 0 |
| 3.65 | 2.80 | 0.05 | 6.60 | 2.32 | 3.21 | 0 | 2.21 | 2.67 | 0.05 | 0 |
| 3.75 | 1.56 | 0.11 | 6.72 | 2.70 | 2.09 | 0.01 | 0.98 | 1.57 | 0.53 | 0 |
| 3.85 | 1.31 | 0.15 | 4.08 | 1.70 | 1.95 | 0.06 | 0.47 | 0.67 | 2.98 | 0 |
| 3.95 | 1.06 | 0.22 | 1.94 | 0.98 | 1.77 | 0.25 | 0.57 | 0.12 | 6.08 | 0 |
| 4.05 | 0.87 | 0.42 | 1.06 | 0.26 | 1.12 | 0.77 | 0.83 | 0 | 6.90 | 0 |
| 4.15 | 0.50 | 0.75 | 0.57 | 0.12 | 0.39 | 1.47 | 0.95 | 0 | 3.32 | 0 |
| 4.25 | 0.27 | 1.06 | 0.17 | 0.37 | 0.09 | 1.87 | 0.85 | 0 | 0.71 | 0 |
| 4.35 | 0.06 | 1.34 | 0.02 | 0.95 | 0.07 | 1.78 | 0.79 | 0 | 0.08 | 0 |
| 4.45 | 0.01 | 1.57 | 0.01 | 1.48 | 0.14 | 1.17 | 0.64 | 0 | 0.02 | 0 |
| 4.55 | 0.02 | 1.50 | 0 | 1.86 | 0.25 | 0.82 | 0.60 | 0 | 0.15 | 0 |
| 4.65 | 0.12 | 1.22 | 0 | 2.50 | 0.33 | 0.85 | 0.62 | 0 | 0.42 | 0 |
| 4.75 | 0.71 | 0.97 | 0.01 | 2.55 | 0.47 | 0.81 | 0.78 | 0 | 0.90 | 0 |
| 4.85 | 1.83 | 0.60 | 0.07 | 2.36 | 0.67 | 0.64 | 0.99 | 0 | 1.06 | 0 |
| 4.95 | 2.27 | 0.36 | 0.46 | 2.19 | 0.90 | 0.47 | 1.45 | 0 | 0.66 | 0 |
| 5.05 | 1.70 | 0.20 | 1.11 | 1.56 | 0.93 | 0.24 | 2.11 | 0 | 0.30 | 0 |
| 5.15 | 0.85 | 0.13 | 1.61 | 1.09 | 0.86 | 0.18 | 2.44 | 0 | 0.44 | 0 |
| 5.25 | 0.52 | 0.17 | 1.32 | 1.09 | 0.75 | 0.50 | 2.21 | 0 | 0.82 | 0 |
| 5.35 | 0.54 | 0.55 | 0.66 | 1.31 | 0.58 | 1.22 | 1.81 | 0 | 1.31 | 0 |
| 5.45 | 0.45 | 1.39 | 0.23 | 1.20 | 0.34 | 1.96 | 1.41 | 0 | 1.65 | 0 |
| 5.55 | 0.29 | 2.62 | 0.09 | 0.83 | 0.21 | 2.06 | 0.87 | 0 | 1.01 | 0 |
| 5.65 | 0.26 | 3.34 | 0.05 | 0.47 | 0.31 | 2.03 | 0.51 | 0.04 | 0.54 | 0 |
| 5.75 | 0.33 | 3.37 | 0.15 | 0.39 | 0.54 | 2.26 | 0.34 | 0.27 | 0.58 | 0 |
| 5.85 | 0.49 | 2.94 | 0.37 | 0.57 | 0.83 | 2.75 | 0.28 | 0.68 | 1.29 | 0 |
| 5.95 | 0.58 | 2.14 | 0.86 | 0.91 | 1.22 | 2.51 | 0.33 | 1.07 | 2.15 | 0 |

At 650 K:

| r (Å) | Mg–Mg | Mg–S | Mg–V | Mg–Se | S–S | S–V | S–Se | V–V | V–Se | Se–Se |
| --- | --- | --- | --- | --- | --- | --- | --- | --- | --- | --- |
| 2.05 | 0 | 0 | 0 | 0 | 0 | 0 | 0.07 | 0 | 0 | 0 |
| 2.15 | 0 | 0.03 | 0 | 0 | 0 | 0.10 | 2.08 | 0 | 0 | 0 |
| 2.25 | 0 | 0.45 | 0 | 0 | 0 | 1.82 | 5.15 | 0 | 0 | 0 |
| 2.35 | 0 | 2.64 | 0 | 0 | 0 | 6.48 | 2.99 | 0 | 0 | 0 |
| 2.45 | 0 | 5.28 | 0 | 0 | 0 | 9.22 | 0.72 | 0 | 0 | 0 |
| 2.55 | 0 | 5.56 | 0 | 0.02 | 0.01 | 6.14 | 0.35 | 0 | 0 | 0 |
| 2.65 | 0 | 4.20 | 0 | 0.05 | 0.02 | 2.65 | 0.76 | 0 | 0 | 0 |
| 2.75 | 0.01 | 2.70 | 0 | 0.06 | 0.12 | 0.84 | 1.02 | 0 | 0 | 0 |
| 2.85 | 0.01 | 1.71 | 0 | 0.10 | 0.25 | 0.24 | 0.78 | 0.04 | 0 | 0 |
| 2.95 | 0.02 | 1.00 | 0 | 0.10 | 0.31 | 0.06 | 0.50 | 0.19 | 0 | 0 |
| 3.05 | 0.10 | 0.57 | 0.02 | 0.34 | 0.35 | 0.02 | 0.15 | 0.77 | 0 | 0 |
| 3.15 | 0.27 | 0.29 | 0.09 | 0.78 | 0.52 | 0.01 | 0.20 | 2.03 | 0 | 0 |
| 3.25 | 0.80 | 0.14 | 0.36 | 1.09 | 1.18 | 0 | 0.41 | 3.41 | 0 | 0 |
| 3.35 | 1.55 | 0.06 | 0.98 | 1.68 | 2.39 | 0 | 0.94 | 4.93 | 0 | 0 |
| 3.45 | 2.60 | 0.03 | 2.26 | 1.82 | 3.52 | 0 | 1.45 | 5.30 | 0.01 | 0 |
| 3.55 | 2.97 | 0.03 | 3.56 | 1.99 | 3.97 | 0 | 1.71 | 4.34 | 0.12 | 0 |
| 3.65 | 2.71 | 0.06 | 4.99 | 2.36 | 3.44 | 0 | 1.67 | 3.42 | 0.45 | 0 |
| 3.75 | 2.05 | 0.12 | 5.26 | 1.86 | 2.43 | 0.04 | 1.41 | 2.09 | 1.38 | 0 |
| 3.85 | 1.58 | 0.20 | 4.11 | 1.38 | 1.97 | 0.16 | 1.06 | 0.99 | 3.01 | 0 |
| 3.95 | 1.04 | 0.31 | 2.80 | 1.15 | 1.55 | 0.38 | 0.69 | 0.37 | 4.68 | 0 |
| 4.05 | 0.87 | 0.48 | 1.61 | 0.85 | 1.16 | 0.81 | 0.67 | 0.14 | 4.85 | 0 |
| 4.15 | 0.61 | 0.74 | 0.91 | 0.63 | 0.72 | 1.22 | 0.76 | 0.04 | 3.52 | 0 |
| 4.25 | 0.45 | 0.98 | 0.37 | 0.72 | 0.35 | 1.53 | 0.76 | 0 | 1.71 | 0 |
| 4.35 | 0.27 | 1.25 | 0.15 | 1.05 | 0.18 | 1.54 | 0.80 | 0 | 0.82 | 0 |
| 4.45 | 0.13 | 1.36 | 0.05 | 1.31 | 0.16 | 1.29 | 0.80 | 0 | 0.44 | 0 |
| 4.55 | 0.15 | 1.34 | 0.03 | 1.71 | 0.19 | 1.06 | 0.74 | 0 | 0.34 | 0 |
| 4.65 | 0.43 | 1.20 | 0.03 | 2.06 | 0.32 | 0.85 | 0.77 | 0 | 0.42 | 0 |
| 4.75 | 0.88 | 0.96 | 0.07 | 1.93 | 0.53 | 0.77 | 0.83 | 0 | 0.66 | 0 |
| 4.85 | 1.46 | 0.73 | 0.26 | 2.12 | 0.68 | 0.64 | 0.93 | 0 | 0.68 | 0 |
| 4.95 | 1.65 | 0.48 | 0.56 | 1.95 | 0.82 | 0.52 | 1.27 | 0 | 0.74 | 0 |
| 5.05 | 1.44 | 0.32 | 0.92 | 1.81 | 0.86 | 0.36 | 1.79 | 0 | 0.51 | 0 |
| 5.15 | 1.07 | 0.25 | 1.08 | 1.58 | 0.80 | 0.39 | 2.14 | 0 | 0.46 | 0 |
| 5.25 | 0.81 | 0.40 | 0.95 | 1.30 | 0.68 | 0.64 | 2.15 | 0 | 0.88 | 0 |
| 5.35 | 0.58 | 0.81 | 0.78 | 1.14 | 0.57 | 1.13 | 1.74 | 0 | 1.03 | 0 |
| 5.45 | 0.46 | 1.51 | 0.52 | 0.98 | 0.41 | 1.55 | 1.53 | 0.01 | 1.16 | 0 |
| 5.55 | 0.44 | 2.18 | 0.27 | 0.88 | 0.36 | 1.93 | 1.05 | 0.03 | 1.20 | 0 |
| 5.65 | 0.36 | 2.77 | 0.21 | 0.76 | 0.40 | 2.12 | 0.74 | 0.13 | 0.91 | 0 |
| 5.75 | 0.45 | 2.87 | 0.28 | 0.70 | 0.55 | 2.31 | 0.53 | 0.30 | 1.10 | 0 |
| 5.85 | 0.56 | 2.64 | 0.56 | 0.65 | 0.83 | 2.34 | 0.46 | 0.59 | 1.31 | 0 |
| 5.95 | 0.69 | 2.15 | 0.93 | 0.61 | 1.22 | 2.20 | 0.48 | 0.88 | 1.65 | 0 |

At 1000 K:

| r (Å) | Mg–Mg | Mg–S | Mg–V | Mg–Se | S–S | S–V | S–Se | V–V | V–Se | Se–Se |
| --- | --- | --- | --- | --- | --- | --- | --- | --- | --- | --- |
| 2.05 | 0 | 0 | 0 | 0 | 0 | 0.02 | 0.24 | 0 | 0 | 0 |
| 2.15 | 0 | 0.15 | 0 | 0 | 0 | 0.43 | 2.02 | 0 | 0 | 0 |
| 2.25 | 0 | 0.99 | 0 | 0 | 0 | 2.70 | 4.08 | 0 | 0 | 0 |
| 2.35 | 0 | 2.97 | 0 | 0 | 0 | 6.24 | 3.06 | 0 | 0 | 0 |
| 2.45 | 0 | 4.55 | 0 | 0.06 | 0 | 7.35 | 1.35 | 0 | 0 | 0 |
| 2.55 | 0 | 4.78 | 0 | 0.04 | 0.02 | 5.64 | 0.91 | 0.01 | 0 | 0 |
| 2.65 | 0 | 3.82 | 0 | 0.07 | 0.06 | 3.12 | 0.79 | 0.01 | 0.04 | 0 |
| 2.75 | 0 | 2.68 | 0 | 0.25 | 0.12 | 1.37 | 0.70 | 0.05 | 0.02 | 0 |
| 2.85 | 0.01 | 1.74 | 0.01 | 0.14 | 0.18 | 0.59 | 0.65 | 0.12 | 0.02 | 0 |
| 2.95 | 0.08 | 1.13 | 0.01 | 0.25 | 0.28 | 0.23 | 0.45 | 0.50 | 0 | 0 |
| 3.05 | 0.22 | 0.76 | 0.08 | 0.59 | 0.44 | 0.10 | 0.35 | 0.90 | 0 | 0 |
| 3.15 | 0.50 | 0.49 | 0.25 | 0.70 | 0.78 | 0.04 | 0.45 | 2.07 | 0 | 0 |
| 3.25 | 0.90 | 0.29 | 0.74 | 0.99 | 1.45 | 0.02 | 0.42 | 3.04 | 0 | 0 |
| 3.35 | 1.60 | 0.20 | 1.30 | 1.37 | 2.27 | 0.01 | 0.76 | 4.07 | 0.08 | 0 |
| 3.45 | 1.99 | 0.11 | 2.23 | 1.90 | 3.10 | 0 | 1.10 | 4.42 | 0.10 | 0 |
| 3.55 | 2.47 | 0.10 | 3.42 | 1.74 | 3.42 | 0.01 | 1.29 | 3.97 | 0.33 | 0 |
| 3.65 | 2.37 | 0.11 | 3.92 | 1.63 | 3.02 | 0.03 | 1.35 | 3.60 | 0.89 | 0 |
| 3.75 | 2.07 | 0.15 | 4.20 | 1.61 | 2.59 | 0.08 | 1.28 | 2.56 | 1.52 | 0 |
| 3.85 | 1.67 | 0.24 | 3.66 | 1.70 | 2.10 | 0.22 | 1.23 | 1.48 | 2.79 | 0 |
| 3.95 | 1.25 | 0.35 | 3.01 | 1.49 | 1.60 | 0.45 | 1.10 | 0.93 | 3.27 | 0 |
| 4.05 | 0.88 | 0.53 | 2.18 | 1.20 | 1.23 | 0.79 | 0.84 | 0.29 | 3.66 | 0 |
| 4.15 | 0.71 | 0.73 | 1.26 | 1.08 | 0.88 | 1.04 | 0.90 | 0.12 | 3.00 | 0 |
| 4.25 | 0.53 | 0.93 | 0.72 | 1.25 | 0.55 | 1.27 | 0.92 | 0.02 | 2.42 | 0 |
| 4.35 | 0.37 | 1.12 | 0.38 | 1.18 | 0.35 | 1.40 | 0.95 | 0.01 | 1.50 | 0 |
| 4.45 | 0.34 | 1.17 | 0.20 | 1.24 | 0.24 | 1.26 | 0.90 | 0 | 0.94 | 0 |
| 4.55 | 0.46 | 1.19 | 0.10 | 1.49 | 0.23 | 1.11 | 0.92 | 0 | 0.56 | 0 |
| 4.65 | 0.60 | 1.09 | 0.10 | 1.64 | 0.33 | 0.92 | 0.81 | 0 | 0.32 | 0 |
| 4.75 | 0.95 | 0.91 | 0.16 | 1.86 | 0.53 | 0.81 | 0.79 | 0 | 0.58 | 0 |
| 4.85 | 1.19 | 0.77 | 0.36 | 1.65 | 0.66 | 0.65 | 1.00 | 0 | 0.63 | 0 |
| 4.95 | 1.23 | 0.60 | 0.57 | 1.60 | 0.79 | 0.56 | 1.21 | 0 | 0.70 | 0 |
| 5.05 | 1.25 | 0.50 | 0.72 | 1.65 | 0.77 | 0.50 | 1.49 | 0 | 0.68 | 0 |
| 5.15 | 1.08 | 0.50 | 0.84 | 1.52 | 0.73 | 0.54 | 1.73 | 0 | 0.73 | 0 |
| 5.25 | 0.84 | 0.67 | 0.82 | 1.52 | 0.65 | 0.71 | 1.81 | 0 | 0.83 | 0 |
| 5.35 | 0.71 | 1.01 | 0.71 | 1.37 | 0.55 | 1.04 | 1.73 | 0.01 | 0.78 | 0 |
| 5.45 | 0.60 | 1.44 | 0.56 | 1.19 | 0.49 | 1.42 | 1.38 | 0.02 | 1.10 | 0 |
| 5.55 | 0.48 | 1.89 | 0.44 | 0.95 | 0.45 | 1.77 | 1.19 | 0.07 | 0.98 | 0 |
| 5.65 | 0.49 | 2.29 | 0.42 | 0.98 | 0.48 | 2.03 | 0.90 | 0.15 | 1.19 | 0 |
| 5.75 | 0.59 | 2.45 | 0.49 | 0.76 | 0.62 | 2.14 | 0.75 | 0.27 | 1.13 | 0 |
| 5.85 | 0.62 | 2.37 | 0.68 | 0.73 | 0.84 | 2.19 | 0.63 | 0.51 | 1.26 | 0 |
| 5.95 | 0.77 | 2.07 | 1.06 | 0.64 | 1.16 | 1.99 | 0.60 | 0.74 | 1.37 | 0.03 |

At 1325 K:

| r (Å) | Mg–Mg | Mg–S | Mg–V | Mg–Se | S–S | S–V | S–Se | V–V | V–Se | Se–Se |
| --- | --- | --- | --- | --- | --- | --- | --- | --- | --- | --- |
| 1.85 | 0 | 0 | 0 | 0 | 0.01 | 0 | 0 | 0 | 0 | 0 |
| 1.95 | 0 | 0 | 0 | 0 | 0.12 | 0.01 | 0.03 | 0 | 0 | 0 |
| 2.05 | 0 | 0.03 | 0 | 0 | 0.22 | 0.26 | 0.27 | 0 | 0 | 0 |
| 2.15 | 0 | 0.25 | 0 | 0 | 0.11 | 1.35 | 1.31 | 0 | 0.26 | 0.51 |
| 2.25 | 0 | 1.32 | 0 | 0.09 | 0.04 | 3.54 | 1.46 | 0 | 0.38 | 3.07 |
| 2.35 | 0 | 3.00 | 0 | 0.65 | 0 | 5.72 | 0.88 | 0 | 1.00 | 3.48 |
| 2.45 | 0 | 4.07 | 0 | 1.19 | 0.02 | 5.82 | 0.47 | 0 | 2.51 | 1.61 |
| 2.55 | 0 | 4.07 | 0 | 1.71 | 0.02 | 4.56 | 0.39 | 0 | 3.19 | 0.73 |
| 2.65 | 0.01 | 3.24 | 0 | 1.98 | 0.04 | 2.81 | 0.38 | 0.01 | 2.70 | 0 |
| 2.75 | 0.04 | 2.31 | 0.01 | 1.95 | 0.07 | 1.61 | 0.40 | 0.07 | 1.73 | 0.16 |
| 2.85 | 0.08 | 1.62 | 0.03 | 1.45 | 0.18 | 0.91 | 0.61 | 0.16 | 0.83 | 0.30 |
| 2.95 | 0.15 | 1.13 | 0.11 | 1.24 | 0.34 | 0.48 | 0.63 | 0.31 | 0.47 | 1.38 |
| 3.05 | 0.35 | 0.85 | 0.21 | 1.06 | 0.67 | 0.23 | 0.91 | 0.76 | 0.24 | 0.13 |
| 3.15 | 0.66 | 0.58 | 0.48 | 0.86 | 1.09 | 0.18 | 1.19 | 1.15 | 0.15 | 0 |
| 3.25 | 0.93 | 0.47 | 0.89 | 0.77 | 1.68 | 0.13 | 1.42 | 2.03 | 0.21 | 0.34 |
| 3.35 | 1.29 | 0.39 | 1.28 | 0.79 | 2.29 | 0.09 | 1.53 | 2.47 | 0.27 | 0.43 |
| 3.45 | 1.71 | 0.31 | 1.95 | 0.95 | 2.68 | 0.08 | 1.76 | 2.60 | 0.38 | 0.20 |
| 3.55 | 2.03 | 0.29 | 2.54 | 1.05 | 2.78 | 0.10 | 1.85 | 2.97 | 0.67 | 0.19 |
| 3.65 | 2.07 | 0.29 | 2.99 | 0.96 | 2.67 | 0.14 | 1.88 | 3.11 | 0.85 | 0.45 |
| 3.75 | 2.00 | 0.31 | 3.21 | 1.00 | 2.28 | 0.22 | 1.51 | 3.12 | 1.18 | 0.26 |
| 3.85 | 1.94 | 0.36 | 2.83 | 0.83 | 1.90 | 0.30 | 1.50 | 2.71 | 1.07 | 0.16 |
| 3.95 | 1.54 | 0.47 | 2.52 | 0.95 | 1.51 | 0.44 | 1.35 | 1.91 | 1.50 | 0.31 |
| 4.05 | 1.33 | 0.61 | 2.21 | 1.03 | 1.21 | 0.63 | 1.11 | 1.20 | 1.02 | 0.80 |
| 4.15 | 1.13 | 0.72 | 1.74 | 1.05 | 0.98 | 0.87 | 1.03 | 0.73 | 1.00 | 0.35 |
| 4.25 | 0.85 | 0.89 | 1.32 | 1.06 | 0.79 | 1.00 | 0.90 | 0.45 | 1.04 | 0.53 |
| 4.35 | 0.77 | 1.00 | 0.98 | 1.01 | 0.64 | 1.19 | 0.89 | 0.34 | 0.87 | 0.57 |
| 4.45 | 0.72 | 1.12 | 0.70 | 1.00 | 0.52 | 1.16 | 0.75 | 0.19 | 0.86 | 0.67 |
| 4.55 | 0.67 | 1.14 | 0.55 | 1.10 | 0.48 | 1.10 | 0.75 | 0.10 | 0.86 | 0.52 |
| 4.65 | 0.74 | 1.14 | 0.48 | 1.04 | 0.52 | 1.07 | 0.76 | 0.09 | 0.88 | 0.22 |
| 4.75 | 0.69 | 0.99 | 0.44 | 1.14 | 0.58 | 0.89 | 0.74 | 0.04 | 0.92 | 0.48 |
| 4.85 | 0.86 | 0.87 | 0.47 | 0.97 | 0.69 | 0.81 | 0.83 | 0.02 | 0.87 | 0.76 |
| 4.95 | 0.97 | 0.78 | 0.58 | 1.03 | 0.71 | 0.69 | 0.90 | 0.01 | 0.83 | 1.03 |
| 5.05 | 0.95 | 0.73 | 0.62 | 0.96 | 0.71 | 0.66 | 0.94 | 0.01 | 1.02 | 0.89 |
| 5.15 | 0.93 | 0.73 | 0.66 | 0.92 | 0.65 | 0.65 | 0.88 | 0.01 | 1.10 | 0.77 |
| 5.25 | 0.84 | 0.87 | 0.71 | 1.01 | 0.59 | 0.81 | 0.93 | 0.01 | 1.16 | 0.78 |
| 5.35 | 0.80 | 1.08 | 0.66 | 0.89 | 0.57 | 0.94 | 0.98 | 0.02 | 1.37 | 0.92 |
| 5.45 | 0.71 | 1.37 | 0.65 | 0.97 | 0.55 | 1.21 | 0.92 | 0.04 | 1.48 | 1.05 |
| 5.55 | 0.67 | 1.63 | 0.64 | 0.97 | 0.54 | 1.49 | 0.90 | 0.06 | 1.56 | 0.86 |
| 5.65 | 0.65 | 1.84 | 0.65 | 1.09 | 0.59 | 1.67 | 0.96 | 0.12 | 1.63 | 0.75 |
| 5.75 | 0.69 | 1.99 | 0.74 | 1.16 | 0.71 | 1.83 | 0.94 | 0.20 | 1.54 | 0.87 |
| 5.85 | 0.73 | 1.96 | 0.88 | 1.22 | 0.86 | 1.87 | 1.01 | 0.33 | 1.59 | 1.19 |
| 5.95 | 0.72 | 1.81 | 1.07 | 1.20 | 1.03 | 1.82 | 1.03 | 0.53 | 1.38 | 0.64 |

At 1675 K:

| r (Å) | Mg–Mg | Mg–S | Mg–V | Mg–Se | S–S | S–V | S–Se | V–V | V–Se | Se–Se |
| --- | --- | --- | --- | --- | --- | --- | --- | --- | --- | --- |
| 1.85 | 0 | 0 | 0 | 0 | 0.03 | 0 | 0 | 0 | 0 | 0 |
| 1.95 | 0 | 0 | 0 | 0 | 0.16 | 0.12 | 0 | 0 | 0 | 0 |
| 2.05 | 0 | 0.04 | 0 | 0 | 0.34 | 0.77 | 0.16 | 0 | 0.07 | 0 |
| 2.15 | 0 | 0.44 | 0 | 0.03 | 0.26 | 2.34 | 0.53 | 0 | 0.64 | 0 |
| 2.25 | 0 | 1.51 | 0 | 0.22 | 0.14 | 4.14 | 0.71 | 0 | 1.67 | 0 |
| 2.35 | 0 | 3.01 | 0 | 0.88 | 0.07 | 5.09 | 0.36 | 0.03 | 2.87 | 0.22 |
| 2.45 | 0 | 3.65 | 0 | 2.13 | 0.04 | 4.85 | 0.22 | 0.09 | 3.37 | 0.41 |
| 2.55 | 0.02 | 3.66 | 0 | 2.54 | 0.07 | 3.67 | 0.07 | 0.25 | 3.41 | 0.39 |
| 2.65 | 0.03 | 2.89 | 0.01 | 2.73 | 0.09 | 2.36 | 0.13 | 0.36 | 3.01 | 0.18 |
| 2.75 | 0.05 | 2.21 | 0.05 | 2.33 | 0.16 | 1.45 | 0.18 | 0.59 | 2.25 | 0.17 |
| 2.85 | 0.20 | 1.56 | 0.15 | 2.06 | 0.30 | 0.87 | 0.29 | 0.84 | 1.33 | 0.15 |
| 2.95 | 0.30 | 1.23 | 0.22 | 1.39 | 0.52 | 0.54 | 0.42 | 1.02 | 0.99 | 0.44 |
| 3.05 | 0.52 | 0.86 | 0.40 | 1.04 | 0.74 | 0.36 | 0.64 | 1.24 | 0.54 | 0.80 |
| 3.15 | 0.83 | 0.71 | 0.70 | 1.14 | 1.14 | 0.29 | 0.88 | 1.56 | 0.41 | 0.89 |
| 3.25 | 1.14 | 0.54 | 1.02 | 0.74 | 1.50 | 0.23 | 1.24 | 1.75 | 0.28 | 1.31 |
| 3.35 | 1.66 | 0.48 | 1.42 | 0.72 | 1.93 | 0.21 | 1.71 | 1.86 | 0.29 | 1.13 |
| 3.45 | 1.96 | 0.44 | 1.67 | 0.62 | 2.23 | 0.21 | 1.80 | 1.86 | 0.32 | 1.69 |
| 3.55 | 2.33 | 0.40 | 1.99 | 0.51 | 2.35 | 0.24 | 2.10 | 2.12 | 0.24 | 1.99 |
| 3.65 | 2.31 | 0.39 | 2.21 | 0.65 | 2.39 | 0.30 | 2.09 | 2.02 | 0.43 | 1.32 |
| 3.75 | 2.20 | 0.42 | 2.22 | 0.65 | 2.20 | 0.37 | 2.05 | 1.91 | 0.39 | 1.53 |
| 3.85 | 2.26 | 0.46 | 2.10 | 0.68 | 1.86 | 0.45 | 2.12 | 1.68 | 0.38 | 1.44 |
| 3.95 | 2.18 | 0.50 | 2.03 | 0.57 | 1.60 | 0.53 | 1.53 | 1.45 | 0.42 | 2.10 |
| 4.05 | 1.84 | 0.60 | 1.75 | 0.74 | 1.32 | 0.67 | 1.39 | 1.27 | 0.46 | 1.46 |
| 4.15 | 1.51 | 0.68 | 1.49 | 0.69 | 1.10 | 0.74 | 1.18 | 0.93 | 0.64 | 0.88 |
| 4.25 | 1.34 | 0.75 | 1.28 | 0.92 | 0.87 | 0.88 | 1.08 | 0.84 | 0.82 | 0.84 |
| 4.35 | 1.13 | 0.89 | 1.07 | 0.79 | 0.78 | 1.00 | 0.93 | 0.70 | 0.97 | 0.79 |
| 4.45 | 0.99 | 0.94 | 0.93 | 0.89 | 0.68 | 1.04 | 0.78 | 0.60 | 0.95 | 0.51 |
| 4.55 | 0.89 | 0.98 | 0.90 | 0.89 | 0.68 | 1.03 | 0.81 | 0.51 | 0.97 | 0.97 |
| 4.65 | 0.80 | 1.02 | 0.76 | 1.04 | 0.63 | 1.06 | 0.67 | 0.45 | 0.85 | 0.47 |
| 4.75 | 0.77 | 1.02 | 0.74 | 0.99 | 0.65 | 1.05 | 0.72 | 0.40 | 1.10 | 0.61 |
| 4.85 | 0.77 | 0.97 | 0.78 | 0.93 | 0.70 | 1.00 | 0.74 | 0.32 | 1.19 | 0.69 |
| 4.95 | 0.84 | 0.87 | 0.70 | 0.82 | 0.71 | 0.97 | 0.76 | 0.30 | 1.01 | 0.41 |
| 5.05 | 0.79 | 0.91 | 0.67 | 0.77 | 0.69 | 0.94 | 0.76 | 0.26 | 1.24 | 0.54 |
| 5.15 | 0.83 | 0.95 | 0.79 | 0.80 | 0.69 | 0.99 | 0.76 | 0.31 | 1.07 | 0.52 |
| 5.25 | 0.82 | 1.01 | 0.71 | 0.81 | 0.65 | 1.02 | 0.81 | 0.35 | 1.24 | 0.46 |
| 5.35 | 0.70 | 1.13 | 0.69 | 0.92 | 0.64 | 1.12 | 0.69 | 0.37 | 1.24 | 0.79 |
| 5.45 | 0.70 | 1.25 | 0.66 | 0.88 | 0.68 | 1.25 | 0.77 | 0.35 | 1.48 | 0.72 |
| 5.55 | 0.71 | 1.39 | 0.66 | 1.05 | 0.67 | 1.31 | 0.75 | 0.43 | 1.47 | 0.86 |
| 5.65 | 0.76 | 1.54 | 0.69 | 1.23 | 0.69 | 1.41 | 0.81 | 0.48 | 1.46 | 1.18 |
| 5.75 | 0.73 | 1.61 | 0.76 | 1.36 | 0.77 | 1.47 | 0.81 | 0.56 | 1.65 | 1.06 |
| 5.85 | 0.81 | 1.66 | 0.82 | 1.24 | 0.86 | 1.47 | 0.93 | 0.70 | 1.49 | 0.95 |
| 5.95 | 0.90 | 1.56 | 0.95 | 1.30 | 0.96 | 1.42 | 0.96 | 0.76 | 1.58 | 1.00 |

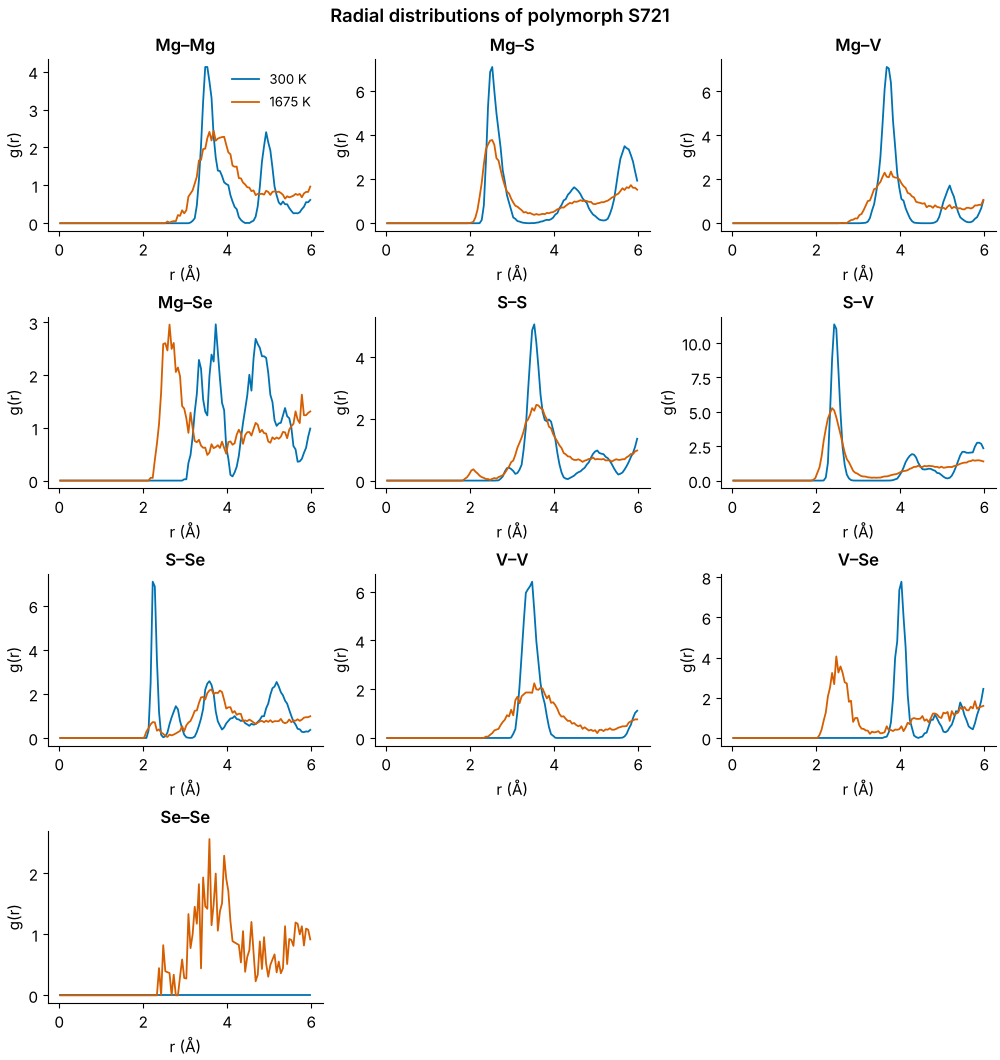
The radial distribution of each pair of elements in polymorph S721, at 300 and 1675 K.

The number of neighbours is the integral of 4πr²ρ g(r) out to the minimum after the first peak, on the finer steps. A peak under 0.8 doesn't count, and a pair is left out unless g(r), smoothed, then falls to under 1 and under 0.6 of the peak within the range gathered.

| T (K) | Pair | Peak (Å) | Height | Minimum (Å) | Of the second round the first | Of the first round the second |
| --- | --- | --- | --- | --- | --- | --- |
| 300 | Mg–Mg | 3.53 | 4.1 | 4.50 | 3.60 | 3.60 |
| 650 | Mg–Mg | 3.58 | 3.0 | 4.50 | 3.61 | 3.61 |
| 1000 | Mg–Mg | 3.53 | 2.5 | 4.45 | 3.52 | 3.52 |
| 1325 | Mg–Mg | 3.62 | 2.1 | 5.70 | 7.42 | 7.42 |
| 1675 | Mg–Mg | 3.68 | 2.4 | 5.45 | 7.28 | 7.28 |
| 300 | Mg–S | 2.53 | 7.1 | 3.45 | 6.00 | 2.50 |
| 650 | Mg–S | 2.53 | 5.8 | 3.50 | 5.99 | 2.50 |
| 1000 | Mg–S | 2.53 | 4.9 | 3.60 | 6.00 | 2.50 |
| 1325 | Mg–S | 2.48 | 4.3 | 3.65 | 5.80 | 2.42 |
| 1675 | Mg–S | 2.53 | 3.8 | 3.65 | 5.56 | 2.32 |
| 300 | Mg–V | 3.68 | 7.1 | 4.65 | 4.60 | 5.75 |
| 650 | Mg–V | 3.73 | 5.4 | 4.65 | 4.59 | 5.74 |
| 1000 | Mg–V | 3.73 | 4.3 | 4.65 | 4.58 | 5.73 |
| 1325 | Mg–V | 3.78 | 3.3 | 4.75 | 4.56 | 5.70 |
| 1675 | Mg–V | 3.78 | 2.3 | 5.50 | 5.51 | 6.89 |
| 650 | Mg–Se | 3.62 | 2.4 | 4.20 | 0.63 | 3.14 |
| 1325 | Mg–Se | 2.62 | 2.0 | 3.35 | 0.30 | 1.48 |
| 1675 | Mg–Se | 2.62 | 3.0 | 3.55 | 0.40 | 2.01 |
| 300 | S–S | 3.53 | 5.0 | 4.35 | 11.35 | 11.35 |
| 650 | S–S | 3.53 | 4.0 | 4.45 | 11.45 | 11.45 |
| 1000 | S–S | 3.53 | 3.4 | 4.55 | 11.54 | 11.54 |
| 1325 | S–S | 3.58 | 2.8 | 4.55 | 11.31 | 11.31 |
| 1675 | S–S | 3.58 | 2.4 | 4.70 | 11.46 | 11.46 |
| 300 | S–V | 2.43 | 11.4 | 3.15 | 2.00 | 6.00 |
| 650 | S–V | 2.43 | 9.5 | 3.50 | 2.00 | 6.00 |
| 1000 | S–V | 2.43 | 7.6 | 3.45 | 2.00 | 6.00 |
| 1325 | S–V | 2.38 | 6.2 | 3.45 | 1.95 | 5.84 |
| 1675 | S–V | 2.38 | 5.3 | 3.45 | 1.82 | 5.46 |
| 300 | S–Se | 2.23 | 7.1 | 2.55 | 0.17 | 2.01 |
| 650 | S–Se | 2.27 | 5.4 | 3.15 | 0.25 | 3.02 |
| 1000 | S–Se | 2.27 | 4.3 | 3.10 | 0.25 | 2.98 |
| 1325 | S–Se | 2.23 | 1.7 | 2.60 | 0.07 | 0.84 |
| 1675 | S–Se | 3.62 | 2.2 | 4.70 | 0.95 | 11.43 |
| 300 | V–V | 3.48 | 6.4 | 4.20 | 4.00 | 4.00 |
| 650 | V–V | 3.43 | 5.5 | 4.50 | 4.00 | 4.00 |
| 1000 | V–V | 3.48 | 4.5 | 4.65 | 4.00 | 4.00 |
| 1325 | V–V | 3.68 | 3.1 | 5.25 | 4.00 | 4.00 |
| 1675 | V–V | 3.53 | 2.2 | 5.05 | 3.95 | 3.95 |
| 300 | V–Se | 4.03 | 7.8 | 4.45 | 1.00 | 4.00 |
| 650 | V–Se | 4.03 | 5.2 | 4.60 | 1.03 | 4.12 |
| 1000 | V–Se | 4.03 | 4.2 | 4.70 | 1.03 | 4.12 |
| 1325 | V–Se | 2.53 | 3.3 | 3.20 | 0.26 | 1.03 |
| 1675 | V–Se | 2.48 | 4.1 | 3.55 | 0.40 | 1.60 |
| 1325 | Se–Se | 2.27 | 3.7 | 2.75 | 0.15 | 0.15 |

### Vibrational spectra

Each element's spectrum is the power of the Fourier transform of its velocities, in overlapping windows of 4 ps, with the frequencies corrected for the time step. For comparison the 792 harmonic modes of the same box were found at 0 K by finite displacements, up to 12.2 THz, and none is imaginary beyond 0.3i THz. The difference between the two is from expansion and anharmonic motion.

The spectrum of Mg in 1/THz, smoothed by a Gaussian of σ = 0.15 THz, up to 13.9 THz and without the empty rows:

| THz | Harmonic | 300 K | 650 K | 1000 K | 1325 K | 1675 K |
| --- | --- | --- | --- | --- | --- | --- |
| 0.12 | 0.005 | 0.000 | 0.000 | 0.001 | 0.005 | 0.014 |
| 0.38 | 0.000 | 0.000 | 0.001 | 0.002 | 0.009 | 0.020 |
| 0.62 | 0.000 | 0.001 | 0.002 | 0.004 | 0.015 | 0.031 |
| 0.88 | 0.002 | 0.004 | 0.004 | 0.007 | 0.023 | 0.040 |
| 1.12 | 0.004 | 0.006 | 0.007 | 0.011 | 0.033 | 0.048 |
| 1.38 | 0.004 | 0.007 | 0.011 | 0.019 | 0.045 | 0.058 |
| 1.62 | 0.011 | 0.011 | 0.020 | 0.030 | 0.061 | 0.068 |
| 1.88 | 0.017 | 0.019 | 0.033 | 0.043 | 0.074 | 0.079 |
| 2.12 | 0.031 | 0.033 | 0.045 | 0.056 | 0.081 | 0.090 |
| 2.38 | 0.039 | 0.054 | 0.054 | 0.068 | 0.091 | 0.096 |
| 2.62 | 0.051 | 0.069 | 0.070 | 0.084 | 0.105 | 0.103 |
| 2.88 | 0.074 | 0.077 | 0.086 | 0.099 | 0.115 | 0.113 |
| 3.12 | 0.089 | 0.080 | 0.092 | 0.109 | 0.123 | 0.122 |
| 3.38 | 0.080 | 0.089 | 0.098 | 0.114 | 0.132 | 0.127 |
| 3.62 | 0.097 | 0.101 | 0.109 | 0.120 | 0.135 | 0.135 |
| 3.88 | 0.090 | 0.104 | 0.124 | 0.126 | 0.133 | 0.139 |
| 4.12 | 0.107 | 0.121 | 0.141 | 0.139 | 0.133 | 0.131 |
| 4.38 | 0.154 | 0.155 | 0.158 | 0.158 | 0.132 | 0.122 |
| 4.62 | 0.187 | 0.180 | 0.169 | 0.165 | 0.126 | 0.119 |
| 4.88 | 0.193 | 0.169 | 0.161 | 0.156 | 0.119 | 0.117 |
| 5.12 | 0.168 | 0.142 | 0.146 | 0.142 | 0.115 | 0.114 |
| 5.38 | 0.142 | 0.140 | 0.139 | 0.136 | 0.114 | 0.111 |
| 5.62 | 0.138 | 0.138 | 0.137 | 0.132 | 0.109 | 0.109 |
| 5.88 | 0.101 | 0.125 | 0.132 | 0.125 | 0.105 | 0.105 |
| 6.12 | 0.096 | 0.125 | 0.131 | 0.121 | 0.103 | 0.100 |
| 6.38 | 0.148 | 0.135 | 0.132 | 0.116 | 0.102 | 0.096 |
| 6.62 | 0.156 | 0.136 | 0.126 | 0.110 | 0.100 | 0.093 |
| 6.88 | 0.150 | 0.125 | 0.118 | 0.105 | 0.095 | 0.091 |
| 7.12 | 0.109 | 0.117 | 0.111 | 0.100 | 0.092 | 0.089 |
| 7.38 | 0.136 | 0.109 | 0.102 | 0.095 | 0.091 | 0.084 |
| 7.62 | 0.121 | 0.094 | 0.092 | 0.091 | 0.089 | 0.080 |
| 7.88 | 0.089 | 0.086 | 0.091 | 0.092 | 0.084 | 0.081 |
| 8.12 | 0.076 | 0.093 | 0.096 | 0.092 | 0.083 | 0.082 |
| 8.38 | 0.094 | 0.107 | 0.096 | 0.090 | 0.084 | 0.078 |
| 8.62 | 0.096 | 0.108 | 0.091 | 0.087 | 0.083 | 0.074 |
| 8.88 | 0.099 | 0.095 | 0.086 | 0.082 | 0.077 | 0.070 |
| 9.12 | 0.084 | 0.091 | 0.084 | 0.077 | 0.071 | 0.066 |
| 9.38 | 0.073 | 0.098 | 0.078 | 0.071 | 0.066 | 0.063 |
| 9.62 | 0.099 | 0.096 | 0.070 | 0.065 | 0.062 | 0.059 |
| 9.88 | 0.110 | 0.077 | 0.066 | 0.059 | 0.059 | 0.054 |
| 10.12 | 0.075 | 0.061 | 0.063 | 0.055 | 0.054 | 0.050 |
| 10.38 | 0.045 | 0.058 | 0.058 | 0.051 | 0.049 | 0.046 |
| 10.62 | 0.059 | 0.061 | 0.050 | 0.048 | 0.044 | 0.042 |
| 10.88 | 0.062 | 0.054 | 0.042 | 0.044 | 0.041 | 0.038 |
| 11.12 | 0.074 | 0.036 | 0.039 | 0.039 | 0.036 | 0.033 |
| 11.38 | 0.026 | 0.030 | 0.042 | 0.033 | 0.031 | 0.029 |
| 11.62 | 0.005 | 0.047 | 0.038 | 0.028 | 0.028 | 0.026 |
| 11.88 | 0.023 | 0.047 | 0.026 | 0.023 | 0.024 | 0.024 |
| 12.12 | 0.081 | 0.024 | 0.017 | 0.019 | 0.021 | 0.022 |
| 12.38 | 0.022 | 0.010 | 0.014 | 0.016 | 0.018 | 0.019 |
| 12.62 | 0.001 | 0.006 | 0.012 | 0.014 | 0.017 | 0.017 |
| 12.88 | 0.000 | 0.005 | 0.009 | 0.012 | 0.015 | 0.015 |
| 13.12 | 0.000 | 0.004 | 0.008 | 0.011 | 0.013 | 0.013 |
| 13.38 | 0.000 | 0.003 | 0.007 | 0.009 | 0.012 | 0.012 |
| 13.62 | 0.000 | 0.003 | 0.006 | 0.008 | 0.010 | 0.011 |
| 13.88 | 0.000 | 0.003 | 0.005 | 0.007 | 0.009 | 0.010 |

The spectrum of S in 1/THz, smoothed by a Gaussian of σ = 0.15 THz, up to 13.9 THz and without the empty rows:

| THz | Harmonic | 300 K | 650 K | 1000 K | 1325 K | 1675 K |
| --- | --- | --- | --- | --- | --- | --- |
| 0.12 | 0.007 | 0.000 | 0.000 | 0.000 | 0.002 | 0.007 |
| 0.38 | 0.000 | 0.000 | 0.000 | 0.001 | 0.004 | 0.012 |
| 0.62 | 0.000 | 0.002 | 0.002 | 0.004 | 0.008 | 0.020 |
| 0.88 | 0.003 | 0.007 | 0.007 | 0.008 | 0.015 | 0.031 |
| 1.12 | 0.009 | 0.010 | 0.011 | 0.012 | 0.022 | 0.041 |
| 1.38 | 0.009 | 0.012 | 0.015 | 0.019 | 0.029 | 0.050 |
| 1.62 | 0.017 | 0.016 | 0.023 | 0.027 | 0.039 | 0.059 |
| 1.88 | 0.025 | 0.021 | 0.032 | 0.034 | 0.047 | 0.067 |
| 2.12 | 0.032 | 0.031 | 0.038 | 0.040 | 0.053 | 0.073 |
| 2.38 | 0.034 | 0.044 | 0.041 | 0.048 | 0.061 | 0.080 |
| 2.62 | 0.038 | 0.052 | 0.051 | 0.059 | 0.070 | 0.088 |
| 2.88 | 0.059 | 0.058 | 0.060 | 0.068 | 0.080 | 0.095 |
| 3.12 | 0.069 | 0.062 | 0.066 | 0.078 | 0.087 | 0.099 |
| 3.38 | 0.070 | 0.069 | 0.074 | 0.083 | 0.092 | 0.101 |
| 3.62 | 0.075 | 0.078 | 0.081 | 0.082 | 0.097 | 0.106 |
| 3.88 | 0.074 | 0.076 | 0.081 | 0.078 | 0.100 | 0.112 |
| 4.12 | 0.072 | 0.071 | 0.078 | 0.076 | 0.102 | 0.114 |
| 4.38 | 0.069 | 0.068 | 0.074 | 0.078 | 0.104 | 0.112 |
| 4.62 | 0.068 | 0.069 | 0.071 | 0.080 | 0.104 | 0.111 |
| 4.88 | 0.065 | 0.063 | 0.066 | 0.078 | 0.103 | 0.112 |
| 5.12 | 0.057 | 0.053 | 0.060 | 0.077 | 0.106 | 0.112 |
| 5.38 | 0.047 | 0.048 | 0.063 | 0.084 | 0.111 | 0.112 |
| 5.62 | 0.044 | 0.049 | 0.076 | 0.100 | 0.117 | 0.110 |
| 5.88 | 0.028 | 0.064 | 0.100 | 0.120 | 0.122 | 0.109 |
| 6.12 | 0.058 | 0.097 | 0.127 | 0.132 | 0.129 | 0.110 |
| 6.38 | 0.123 | 0.137 | 0.143 | 0.139 | 0.134 | 0.110 |
| 6.62 | 0.167 | 0.160 | 0.143 | 0.145 | 0.136 | 0.112 |
| 6.88 | 0.181 | 0.156 | 0.142 | 0.152 | 0.135 | 0.114 |
| 7.12 | 0.139 | 0.149 | 0.151 | 0.158 | 0.136 | 0.113 |
| 7.38 | 0.151 | 0.161 | 0.163 | 0.162 | 0.138 | 0.111 |
| 7.62 | 0.169 | 0.169 | 0.168 | 0.162 | 0.136 | 0.106 |
| 7.88 | 0.180 | 0.159 | 0.169 | 0.163 | 0.131 | 0.101 |
| 8.12 | 0.145 | 0.159 | 0.169 | 0.159 | 0.125 | 0.097 |
| 8.38 | 0.155 | 0.167 | 0.165 | 0.147 | 0.117 | 0.092 |
| 8.62 | 0.162 | 0.169 | 0.153 | 0.136 | 0.107 | 0.086 |
| 8.88 | 0.177 | 0.162 | 0.143 | 0.125 | 0.097 | 0.080 |
| 9.12 | 0.164 | 0.157 | 0.131 | 0.115 | 0.088 | 0.074 |
| 9.38 | 0.141 | 0.146 | 0.113 | 0.105 | 0.078 | 0.067 |
| 9.62 | 0.149 | 0.122 | 0.106 | 0.094 | 0.068 | 0.062 |
| 9.88 | 0.124 | 0.101 | 0.107 | 0.083 | 0.060 | 0.056 |
| 10.12 | 0.094 | 0.103 | 0.102 | 0.072 | 0.053 | 0.051 |
| 10.38 | 0.082 | 0.110 | 0.086 | 0.060 | 0.047 | 0.047 |
| 10.62 | 0.123 | 0.107 | 0.068 | 0.050 | 0.042 | 0.043 |
| 10.88 | 0.120 | 0.084 | 0.050 | 0.041 | 0.038 | 0.038 |
| 11.12 | 0.112 | 0.048 | 0.037 | 0.034 | 0.034 | 0.034 |
| 11.38 | 0.039 | 0.027 | 0.031 | 0.028 | 0.030 | 0.031 |
| 11.62 | 0.009 | 0.027 | 0.026 | 0.023 | 0.026 | 0.028 |
| 11.88 | 0.010 | 0.025 | 0.019 | 0.019 | 0.023 | 0.026 |
| 12.12 | 0.035 | 0.014 | 0.014 | 0.016 | 0.020 | 0.024 |
| 12.38 | 0.009 | 0.007 | 0.011 | 0.014 | 0.018 | 0.022 |
| 12.62 | 0.000 | 0.005 | 0.010 | 0.012 | 0.015 | 0.021 |
| 12.88 | 0.000 | 0.004 | 0.008 | 0.011 | 0.013 | 0.018 |
| 13.12 | 0.000 | 0.004 | 0.007 | 0.010 | 0.012 | 0.017 |
| 13.38 | 0.000 | 0.003 | 0.006 | 0.009 | 0.011 | 0.015 |
| 13.62 | 0.000 | 0.003 | 0.006 | 0.008 | 0.010 | 0.015 |
| 13.88 | 0.000 | 0.003 | 0.005 | 0.007 | 0.010 | 0.014 |

The spectrum of V in 1/THz, smoothed by a Gaussian of σ = 0.15 THz, up to 13.9 THz and without the empty rows:

| THz | Harmonic | 300 K | 650 K | 1000 K | 1325 K | 1675 K |
| --- | --- | --- | --- | --- | --- | --- |
| 0.12 | 0.011 | 0.000 | 0.000 | 0.000 | 0.002 | 0.011 |
| 0.38 | 0.001 | 0.000 | 0.001 | 0.001 | 0.005 | 0.018 |
| 0.62 | 0.000 | 0.003 | 0.004 | 0.007 | 0.011 | 0.030 |
| 0.88 | 0.005 | 0.012 | 0.012 | 0.013 | 0.023 | 0.045 |
| 1.12 | 0.015 | 0.018 | 0.019 | 0.019 | 0.036 | 0.057 |
| 1.38 | 0.015 | 0.020 | 0.023 | 0.028 | 0.049 | 0.069 |
| 1.62 | 0.027 | 0.025 | 0.033 | 0.038 | 0.066 | 0.085 |
| 1.88 | 0.036 | 0.031 | 0.045 | 0.049 | 0.083 | 0.099 |
| 2.12 | 0.048 | 0.047 | 0.057 | 0.064 | 0.099 | 0.110 |
| 2.38 | 0.057 | 0.075 | 0.071 | 0.089 | 0.120 | 0.125 |
| 2.62 | 0.071 | 0.102 | 0.099 | 0.120 | 0.143 | 0.141 |
| 2.88 | 0.126 | 0.127 | 0.130 | 0.155 | 0.167 | 0.153 |
| 3.12 | 0.167 | 0.156 | 0.164 | 0.196 | 0.188 | 0.159 |
| 3.38 | 0.208 | 0.200 | 0.209 | 0.228 | 0.201 | 0.162 |
| 3.62 | 0.232 | 0.240 | 0.245 | 0.234 | 0.200 | 0.165 |
| 3.88 | 0.247 | 0.238 | 0.253 | 0.217 | 0.186 | 0.165 |
| 4.12 | 0.215 | 0.205 | 0.224 | 0.191 | 0.168 | 0.150 |
| 4.38 | 0.178 | 0.176 | 0.183 | 0.167 | 0.143 | 0.128 |
| 4.62 | 0.158 | 0.157 | 0.150 | 0.138 | 0.117 | 0.115 |
| 4.88 | 0.138 | 0.124 | 0.110 | 0.103 | 0.096 | 0.104 |
| 5.12 | 0.103 | 0.081 | 0.070 | 0.071 | 0.080 | 0.093 |
| 5.38 | 0.060 | 0.051 | 0.049 | 0.054 | 0.070 | 0.082 |
| 5.62 | 0.040 | 0.036 | 0.039 | 0.046 | 0.066 | 0.071 |
| 5.88 | 0.020 | 0.028 | 0.036 | 0.045 | 0.063 | 0.067 |
| 6.12 | 0.019 | 0.029 | 0.036 | 0.050 | 0.063 | 0.069 |
| 6.38 | 0.036 | 0.035 | 0.043 | 0.058 | 0.069 | 0.070 |
| 6.62 | 0.039 | 0.049 | 0.056 | 0.071 | 0.074 | 0.070 |
| 6.88 | 0.060 | 0.070 | 0.073 | 0.084 | 0.077 | 0.070 |
| 7.12 | 0.064 | 0.078 | 0.088 | 0.092 | 0.080 | 0.069 |
| 7.38 | 0.069 | 0.083 | 0.099 | 0.099 | 0.085 | 0.069 |
| 7.62 | 0.086 | 0.090 | 0.101 | 0.103 | 0.088 | 0.069 |
| 7.88 | 0.096 | 0.089 | 0.101 | 0.107 | 0.088 | 0.069 |
| 8.12 | 0.084 | 0.094 | 0.111 | 0.112 | 0.090 | 0.069 |
| 8.38 | 0.087 | 0.113 | 0.120 | 0.111 | 0.090 | 0.068 |
| 8.62 | 0.119 | 0.128 | 0.120 | 0.111 | 0.086 | 0.067 |
| 8.88 | 0.138 | 0.132 | 0.126 | 0.106 | 0.081 | 0.066 |
| 9.12 | 0.124 | 0.142 | 0.125 | 0.095 | 0.075 | 0.063 |
| 9.38 | 0.134 | 0.148 | 0.103 | 0.080 | 0.066 | 0.058 |
| 9.62 | 0.157 | 0.127 | 0.081 | 0.067 | 0.058 | 0.055 |
| 9.88 | 0.127 | 0.092 | 0.068 | 0.055 | 0.051 | 0.051 |
| 10.12 | 0.092 | 0.069 | 0.059 | 0.046 | 0.045 | 0.047 |
| 10.38 | 0.060 | 0.061 | 0.050 | 0.037 | 0.039 | 0.045 |
| 10.62 | 0.061 | 0.055 | 0.039 | 0.030 | 0.035 | 0.043 |
| 10.88 | 0.059 | 0.044 | 0.028 | 0.024 | 0.031 | 0.039 |
| 11.12 | 0.055 | 0.028 | 0.020 | 0.021 | 0.026 | 0.033 |
| 11.38 | 0.025 | 0.016 | 0.016 | 0.018 | 0.023 | 0.031 |
| 11.62 | 0.010 | 0.012 | 0.012 | 0.015 | 0.019 | 0.028 |
| 11.88 | 0.003 | 0.009 | 0.010 | 0.012 | 0.016 | 0.025 |
| 12.12 | 0.006 | 0.007 | 0.008 | 0.011 | 0.015 | 0.022 |
| 12.38 | 0.002 | 0.004 | 0.007 | 0.010 | 0.013 | 0.021 |
| 12.62 | 0.000 | 0.003 | 0.007 | 0.009 | 0.012 | 0.020 |
| 12.88 | 0.000 | 0.003 | 0.006 | 0.008 | 0.011 | 0.018 |
| 13.12 | 0.000 | 0.003 | 0.005 | 0.007 | 0.009 | 0.015 |
| 13.38 | 0.000 | 0.003 | 0.005 | 0.007 | 0.008 | 0.014 |
| 13.62 | 0.000 | 0.002 | 0.004 | 0.006 | 0.008 | 0.013 |
| 13.88 | 0.000 | 0.002 | 0.004 | 0.005 | 0.007 | 0.012 |

The spectrum of Se in 1/THz, smoothed by a Gaussian of σ = 0.15 THz, up to 13.9 THz and without the empty rows:

| THz | Harmonic | 300 K | 650 K | 1000 K | 1325 K | 1675 K |
| --- | --- | --- | --- | --- | --- | --- |
| 0.12 | 0.017 | 0.000 | 0.000 | 0.002 | 0.026 | 0.039 |
| 0.38 | 0.001 | 0.001 | 0.002 | 0.006 | 0.042 | 0.058 |
| 0.62 | 0.000 | 0.006 | 0.009 | 0.020 | 0.076 | 0.089 |
| 0.88 | 0.011 | 0.027 | 0.032 | 0.038 | 0.122 | 0.128 |
| 1.12 | 0.051 | 0.045 | 0.056 | 0.065 | 0.156 | 0.162 |
| 1.38 | 0.057 | 0.058 | 0.083 | 0.133 | 0.184 | 0.185 |
| 1.62 | 0.093 | 0.097 | 0.167 | 0.254 | 0.224 | 0.205 |
| 1.88 | 0.223 | 0.188 | 0.319 | 0.374 | 0.254 | 0.217 |
| 2.12 | 0.356 | 0.332 | 0.417 | 0.405 | 0.257 | 0.229 |
| 2.38 | 0.389 | 0.459 | 0.390 | 0.346 | 0.245 | 0.245 |
| 2.62 | 0.366 | 0.416 | 0.300 | 0.270 | 0.223 | 0.242 |
| 2.88 | 0.286 | 0.271 | 0.219 | 0.220 | 0.199 | 0.223 |
| 3.12 | 0.197 | 0.180 | 0.185 | 0.203 | 0.184 | 0.196 |
| 3.38 | 0.150 | 0.174 | 0.184 | 0.190 | 0.169 | 0.169 |
| 3.62 | 0.170 | 0.191 | 0.172 | 0.165 | 0.144 | 0.155 |
| 3.88 | 0.171 | 0.162 | 0.144 | 0.132 | 0.118 | 0.141 |
| 4.12 | 0.153 | 0.125 | 0.120 | 0.102 | 0.106 | 0.118 |
| 4.38 | 0.104 | 0.099 | 0.102 | 0.086 | 0.098 | 0.105 |
| 4.62 | 0.084 | 0.088 | 0.087 | 0.074 | 0.093 | 0.099 |
| 4.88 | 0.079 | 0.080 | 0.070 | 0.062 | 0.085 | 0.088 |
| 5.12 | 0.081 | 0.061 | 0.054 | 0.051 | 0.082 | 0.079 |
| 5.38 | 0.052 | 0.039 | 0.046 | 0.043 | 0.082 | 0.075 |
| 5.62 | 0.031 | 0.034 | 0.045 | 0.037 | 0.072 | 0.072 |
| 5.88 | 0.021 | 0.042 | 0.042 | 0.031 | 0.059 | 0.065 |
| 6.12 | 0.040 | 0.039 | 0.032 | 0.028 | 0.052 | 0.056 |
| 6.38 | 0.036 | 0.027 | 0.026 | 0.029 | 0.048 | 0.050 |
| 6.62 | 0.024 | 0.023 | 0.024 | 0.028 | 0.047 | 0.047 |
| 6.88 | 0.027 | 0.021 | 0.023 | 0.025 | 0.041 | 0.040 |
| 7.12 | 0.017 | 0.020 | 0.022 | 0.024 | 0.034 | 0.035 |
| 7.38 | 0.022 | 0.019 | 0.021 | 0.026 | 0.033 | 0.032 |
| 7.62 | 0.017 | 0.019 | 0.022 | 0.027 | 0.033 | 0.030 |
| 7.88 | 0.018 | 0.022 | 0.024 | 0.027 | 0.030 | 0.027 |
| 8.12 | 0.019 | 0.024 | 0.025 | 0.028 | 0.026 | 0.024 |
| 8.38 | 0.028 | 0.024 | 0.025 | 0.028 | 0.025 | 0.022 |
| 8.62 | 0.023 | 0.024 | 0.024 | 0.030 | 0.025 | 0.020 |
| 8.88 | 0.020 | 0.026 | 0.024 | 0.035 | 0.026 | 0.019 |
| 9.12 | 0.021 | 0.029 | 0.025 | 0.044 | 0.024 | 0.016 |
| 9.38 | 0.025 | 0.027 | 0.030 | 0.050 | 0.021 | 0.014 |
| 9.62 | 0.023 | 0.022 | 0.052 | 0.050 | 0.019 | 0.014 |
| 9.88 | 0.014 | 0.036 | 0.081 | 0.044 | 0.018 | 0.013 |
| 10.12 | 0.013 | 0.087 | 0.087 | 0.035 | 0.017 | 0.012 |
| 10.38 | 0.070 | 0.118 | 0.062 | 0.027 | 0.016 | 0.012 |
| 10.62 | 0.162 | 0.096 | 0.039 | 0.019 | 0.015 | 0.012 |
| 10.88 | 0.125 | 0.056 | 0.024 | 0.013 | 0.014 | 0.012 |
| 11.12 | 0.070 | 0.025 | 0.013 | 0.010 | 0.015 | 0.011 |
| 11.38 | 0.018 | 0.009 | 0.007 | 0.007 | 0.015 | 0.011 |
| 11.62 | 0.007 | 0.005 | 0.005 | 0.006 | 0.013 | 0.010 |
| 11.88 | 0.001 | 0.003 | 0.004 | 0.005 | 0.011 | 0.008 |
| 12.12 | 0.001 | 0.002 | 0.003 | 0.004 | 0.010 | 0.007 |
| 12.38 | 0.000 | 0.001 | 0.003 | 0.003 | 0.009 | 0.006 |
| 12.62 | 0.000 | 0.001 | 0.002 | 0.003 | 0.007 | 0.004 |
| 12.88 | 0.000 | 0.001 | 0.002 | 0.002 | 0.005 | 0.003 |
| 13.12 | 0.000 | 0.001 | 0.001 | 0.002 | 0.004 | 0.003 |
| 13.38 | 0.000 | 0.001 | 0.001 | 0.002 | 0.003 | 0.002 |
| 13.62 | 0.000 | 0.000 | 0.001 | 0.002 | 0.003 | 0.002 |
| 13.88 | 0.000 | 0.000 | 0.001 | 0.002 | 0.002 | 0.002 |

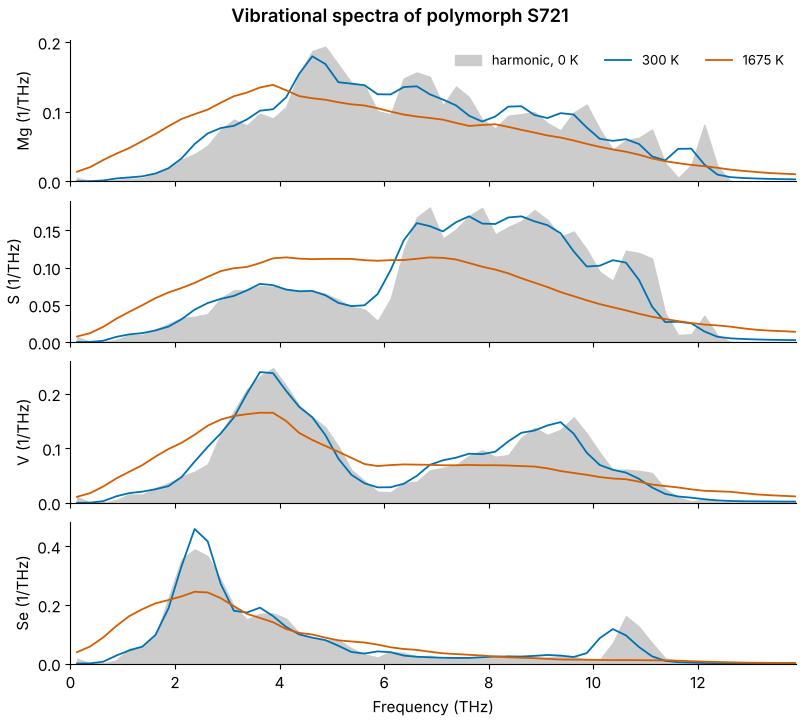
Each element's vibrational spectrum in polymorph S721, from its velocities at 300 and 1675 K, over the harmonic spectrum of the same box at 0 K (grey). Each curve has an area of 1.

Each element's mean frequency is the first moment of its spectrum before smoothing, from 0.2 THz to a quarter above the highest harmonic mode. Broad tails count in it, so it can rise while the peaks fall. The table has it in THz, with the error from the scatter between parts of the run, and its change from the harmonic one.

| Element | Harmonic | 300 K | 650 K | 1000 K | 1325 K | 1675 K |
| --- | --- | --- | --- | --- | --- | --- |
| Mg | 6.65 | 6.61 ± 0.01 (−0.6%) | 6.44 ± 0.02 (−3.1%) | 6.28 ± 0.05 (−5.5%) | 6.04 ± 0.02 (−9.2%) | 5.87 ± 0.03 (−11.6%) |
| S | 7.46 | 7.37 ± 0.03 (−1.3%) | 7.17 ± 0.03 (−3.9%) | 6.95 ± 0.04 (−6.8%) | 6.57 ± 0.03 (−11.9%) | 6.29 ± 0.04 (−15.7%) |
| V | 6.11 | 6.08 ± 0.04 (−0.5%) | 5.91 ± 0.04 (−3.3%) | 5.76 ± 0.03 (−5.6%) | 5.58 ± 0.03 (−8.5%) | 5.61 ± 0.06 (−8.2%) |
| Se | 4.35 | 4.29 ± 0.08 (−1.4%) | 4.05 ± 0.08 (−6.7%) | 3.79 ± 0.06 (−12.8%) | 3.77 ± 0.05 (−13.2%) | 3.62 ± 0.02 (−16.8%) |

In the heating the potential warned, for 19% of the configurations, that its answers are less reliable.

In the runs beside the melt the potential warned, for 48% of the configurations, that its answers are less reliable.

In the runs at fixed temperatures the potential warned, for 16% of the configurations, that its answers are less reliable.

## The melt of Mg5V4SeS12

Classical molecular dynamics of the melt in a learned interatomic potential, with diffusion from mean squared displacements and viscosity from the Green–Kubo relation. A melt has no memory of a polymorph, so this holds for the composition. The box holds 264 atoms for 82 ps, so the melt cannot part into two liquids or lose a gas as a real one might, and diffusion in so small a box is somewhat too slow. The nuclei are classical, and the potential has no explicit electrons.

A box of 264 atoms was melted at 2149 K and drawn out into a cube. Copies were run at 1.05, 1.2 and 1.35 times 1810 K, from which a slab of polymorph S721 showed signs of melting beside its melt in the runs on the crystal. The melting point may lie well below that. Each settled for 12 ps and was measured for 20 ps at zero pressure, and then ran for 50 ps at its mean volume with a weak thermostat. The time step was 3 fs.

A run is left out if it swelled to over 2.5 times the volume of the crystal at rest, as when something boils off, or if its volume drifted steadily by over 6% from the first three tenths of the measured stretch to the last three. So is any run hotter than one that swelled.

| T (K) | Volume over the crystal's | Drift (%) | Kept |
| --- | --- | --- | --- |
| 1900 | 1.26 ± 0.02 | -1.0 | yes |
| 2170 | 1.29 ± 0.01 | -0.5 | yes |
| 2440 | 1.35 ± 0.02 | 2.7 | yes |

### Density and heat capacity

The enthalpy is measured from the crystal at rest, whose volume is 18.74 Å³ per atom. Errors are from five blocks, and are doubled, since a melt's blocks are correlated. The density is 1.66054 × 35.863/V, where 35.863 is the mean atomic mass.

| T set (K) | T found (K) | Enthalpy (meV/atom) | V (Å³/atom) | Density (g/cm³) |
| --- | --- | --- | --- | --- |
| 1900 | 1888 | 738.2 ± 13.7 | 23.66 ± 0.31 | 2.517 ± 0.033 |
| 2170 | 2197 | 853.5 ± 8.7 | 24.26 ± 0.21 | 2.455 ± 0.021 |
| 2440 | 2445 | 942.8 ± 13.0 | 25.21 ± 0.41 | 2.362 ± 0.039 |

A melt that is still settling, or boiling, shows a drift. These are successive tenths of each measured stretch, as the enthalpy and V.

| Tenth | 1900 K | 2170 K | 2440 K |
| --- | --- | --- | --- |
| 1 | 733.0, 23.89 | 842.6, 24.67 | 942.0, 24.97 |
| 2 | 728.6, 23.81 | 841.1, 24.20 | 940.2, 25.35 |
| 3 | 745.6, 23.70 | 841.8, 23.83 | 916.5, 25.27 |
| 4 | 754.7, 23.87 | 878.6, 24.27 | 945.1, 24.90 |
| 5 | 728.7, 23.03 | 858.8, 24.12 | 944.7, 24.90 |
| 6 | 753.5, 23.65 | 832.9, 24.88 | 923.9, 24.16 |
| 7 | 747.3, 23.99 | 859.8, 24.24 | 941.0, 24.96 |
| 8 | 759.6, 24.15 | 870.6, 24.40 | 939.6, 26.34 |
| 9 | 715.6, 23.26 | 858.6, 24.23 | 961.6, 25.57 |
| 10 | 715.8, 23.26 | 850.0, 23.74 | 973.6, 25.71 |

A straight line's slope is Σ (T − T̄) y / Σ (T − T̄)², with the temperatures found, and its error is from the points' errors or their scatter, whichever is larger. With y = ln V the expansion is 17.55/155745 = 113 ± 37 × 10⁻⁶/K, and with y the enthalpy the heat capacity is 57243/155745 = 0.3675 meV/K per atom, or 4.27 ± 0.39 k.

### Structure

g(r) is the density of one element's atoms at a distance r from another's, over their mean density. It was gathered in steps of 0.05 Å, and is printed in steps of 0.1 Å from the first that isn't empty.

At 1900 K:

| r (Å) | Mg–Mg | Mg–S | Mg–V | Mg–Se | S–S | S–V | S–Se | V–V | V–Se | Se–Se |
| --- | --- | --- | --- | --- | --- | --- | --- | --- | --- | --- |
| 1.85 | 0 | 0 | 0 | 0 | 0.01 | 0.02 | 0 | 0 | 0 | 0 |
| 1.95 | 0 | 0.01 | 0 | 0 | 0.12 | 0.35 | 0.02 | 0 | 0.02 | 0 |
| 2.05 | 0 | 0.10 | 0 | 0.01 | 0.23 | 1.73 | 0.09 | 0 | 0.16 | 0 |
| 2.15 | 0 | 0.72 | 0 | 0.07 | 0.21 | 3.75 | 0.47 | 0.01 | 0.92 | 0.23 |
| 2.25 | 0 | 2.09 | 0 | 0.55 | 0.13 | 5.20 | 0.51 | 0.03 | 1.73 | 0.85 |
| 2.35 | 0 | 3.18 | 0 | 1.29 | 0.08 | 5.17 | 0.38 | 0.09 | 3.10 | 1.78 |
| 2.45 | 0 | 3.53 | 0 | 2.50 | 0.06 | 4.14 | 0.30 | 0.23 | 3.38 | 1.17 |
| 2.55 | 0.03 | 3.21 | 0.03 | 2.84 | 0.08 | 2.82 | 0.23 | 0.44 | 3.01 | 0.67 |
| 2.65 | 0.06 | 2.48 | 0.07 | 3.05 | 0.13 | 1.76 | 0.18 | 0.84 | 2.54 | 0.38 |
| 2.75 | 0.17 | 1.89 | 0.20 | 2.68 | 0.24 | 1.09 | 0.20 | 1.06 | 1.66 | 0.65 |
| 2.85 | 0.29 | 1.42 | 0.35 | 1.83 | 0.41 | 0.71 | 0.38 | 1.51 | 1.10 | 0.74 |
| 2.95 | 0.46 | 1.08 | 0.54 | 1.60 | 0.68 | 0.50 | 0.60 | 1.63 | 0.81 | 0.75 |
| 3.05 | 0.67 | 0.85 | 0.73 | 1.32 | 0.95 | 0.39 | 0.76 | 1.65 | 0.53 | 0.64 |
| 3.15 | 0.89 | 0.75 | 0.96 | 0.98 | 1.25 | 0.33 | 0.90 | 1.68 | 0.42 | 1.10 |
| 3.25 | 1.16 | 0.63 | 1.08 | 0.89 | 1.56 | 0.28 | 1.22 | 1.63 | 0.47 | 1.49 |
| 3.35 | 1.23 | 0.61 | 1.17 | 0.94 | 1.74 | 0.31 | 1.33 | 1.43 | 0.39 | 0.82 |
| 3.45 | 1.45 | 0.57 | 1.33 | 0.67 | 1.87 | 0.32 | 1.65 | 1.41 | 0.44 | 1.41 |
| 3.55 | 1.42 | 0.55 | 1.35 | 0.73 | 1.92 | 0.33 | 1.63 | 1.25 | 0.48 | 1.86 |
| 3.65 | 1.56 | 0.55 | 1.43 | 0.74 | 1.91 | 0.39 | 1.58 | 1.38 | 0.41 | 1.14 |
| 3.75 | 1.61 | 0.58 | 1.36 | 0.71 | 1.74 | 0.45 | 1.59 | 1.21 | 0.48 | 2.28 |
| 3.85 | 1.66 | 0.59 | 1.36 | 0.62 | 1.58 | 0.48 | 1.58 | 1.05 | 0.55 | 1.57 |
| 3.95 | 1.62 | 0.60 | 1.37 | 0.68 | 1.46 | 0.56 | 1.50 | 1.03 | 0.65 | 1.50 |
| 4.05 | 1.57 | 0.64 | 1.35 | 0.77 | 1.31 | 0.67 | 1.32 | 1.07 | 0.67 | 1.52 |
| 4.15 | 1.59 | 0.70 | 1.37 | 0.81 | 1.19 | 0.71 | 1.17 | 1.07 | 0.72 | 1.20 |
| 4.25 | 1.51 | 0.72 | 1.28 | 0.71 | 1.07 | 0.79 | 1.18 | 1.04 | 0.85 | 1.03 |
| 4.35 | 1.51 | 0.76 | 1.21 | 0.74 | 1.01 | 0.87 | 1.15 | 0.96 | 0.91 | 1.10 |
| 4.45 | 1.35 | 0.79 | 1.19 | 0.75 | 0.97 | 0.93 | 1.06 | 0.98 | 0.88 | 1.23 |
| 4.55 | 1.32 | 0.83 | 1.17 | 0.79 | 0.93 | 1.03 | 0.99 | 0.92 | 0.90 | 0.89 |
| 4.65 | 1.25 | 0.89 | 1.11 | 0.85 | 0.89 | 1.09 | 0.97 | 0.86 | 1.04 | 0.96 |
| 4.75 | 1.11 | 0.92 | 1.02 | 0.86 | 0.87 | 1.18 | 0.87 | 0.78 | 0.96 | 1.16 |
| 4.85 | 1.06 | 0.99 | 0.94 | 0.86 | 0.82 | 1.19 | 0.92 | 0.70 | 1.12 | 1.04 |
| 4.95 | 1.01 | 1.04 | 0.91 | 0.96 | 0.81 | 1.24 | 0.85 | 0.71 | 1.16 | 0.73 |
| 5.05 | 0.98 | 1.10 | 0.82 | 0.96 | 0.74 | 1.30 | 0.84 | 0.66 | 1.13 | 0.88 |
| 5.15 | 0.89 | 1.13 | 0.84 | 0.96 | 0.75 | 1.29 | 0.81 | 0.59 | 1.31 | 0.74 |
| 5.25 | 0.81 | 1.17 | 0.75 | 1.14 | 0.72 | 1.30 | 0.83 | 0.61 | 1.16 | 0.93 |
| 5.35 | 0.82 | 1.22 | 0.74 | 1.03 | 0.74 | 1.28 | 0.83 | 0.66 | 1.15 | 0.69 |
| 5.45 | 0.79 | 1.25 | 0.73 | 1.09 | 0.75 | 1.29 | 0.87 | 0.76 | 1.30 | 0.82 |
| 5.55 | 0.75 | 1.26 | 0.73 | 1.13 | 0.75 | 1.20 | 0.79 | 0.78 | 1.25 | 0.81 |
| 5.65 | 0.72 | 1.25 | 0.77 | 1.21 | 0.78 | 1.18 | 0.82 | 0.84 | 1.21 | 0.87 |
| 5.75 | 0.75 | 1.22 | 0.84 | 1.20 | 0.83 | 1.16 | 0.82 | 0.86 | 1.22 | 0.76 |
| 5.85 | 0.77 | 1.21 | 0.84 | 1.14 | 0.87 | 1.12 | 0.90 | 0.95 | 1.18 | 0.75 |
| 5.95 | 0.80 | 1.17 | 0.89 | 1.14 | 0.92 | 1.06 | 0.86 | 1.03 | 1.07 | 0.87 |

At 2170 K:

| r (Å) | Mg–Mg | Mg–S | Mg–V | Mg–Se | S–S | S–V | S–Se | V–V | V–Se | Se–Se |
| --- | --- | --- | --- | --- | --- | --- | --- | --- | --- | --- |
| 1.75 | 0 | 0 | 0 | 0 | 0 | 0 | 0 | 0 | 0 | 0 |
| 1.85 | 0 | 0 | 0 | 0 | 0.03 | 0.02 | 0 | 0 | 0 | 0 |
| 1.95 | 0 | 0.01 | 0 | 0 | 0.13 | 0.42 | 0.01 | 0 | 0 | 0 |
| 2.05 | 0 | 0.19 | 0 | 0.01 | 0.29 | 1.89 | 0.13 | 0.02 | 0.25 | 0 |
| 2.15 | 0 | 0.92 | 0 | 0.17 | 0.28 | 3.72 | 0.40 | 0.03 | 1.02 | 0.24 |
| 2.25 | 0 | 2.14 | 0 | 0.62 | 0.15 | 4.99 | 0.50 | 0.06 | 2.21 | 0.44 |
| 2.35 | 0 | 3.11 | 0 | 1.71 | 0.11 | 4.82 | 0.34 | 0.15 | 3.16 | 0.50 |
| 2.45 | 0.01 | 3.34 | 0.01 | 2.60 | 0.09 | 3.90 | 0.29 | 0.35 | 3.40 | 0.73 |
| 2.55 | 0.02 | 3.06 | 0.07 | 2.74 | 0.09 | 2.76 | 0.22 | 0.45 | 3.26 | 0.86 |
| 2.65 | 0.06 | 2.42 | 0.13 | 2.73 | 0.18 | 1.77 | 0.21 | 0.67 | 2.48 | 0.47 |
| 2.75 | 0.18 | 1.88 | 0.27 | 2.39 | 0.26 | 1.22 | 0.27 | 1.11 | 1.71 | 0.44 |
| 2.85 | 0.29 | 1.44 | 0.45 | 1.75 | 0.44 | 0.79 | 0.36 | 1.22 | 1.21 | 0.14 |
| 2.95 | 0.47 | 1.10 | 0.62 | 1.39 | 0.66 | 0.57 | 0.47 | 1.41 | 0.91 | 0.38 |
| 3.05 | 0.65 | 0.87 | 0.77 | 1.07 | 0.97 | 0.44 | 0.76 | 1.57 | 0.55 | 0.65 |
| 3.15 | 0.92 | 0.76 | 1.01 | 0.97 | 1.21 | 0.38 | 0.99 | 1.55 | 0.54 | 0.61 |
| 3.25 | 1.08 | 0.69 | 1.09 | 0.90 | 1.44 | 0.32 | 1.16 | 1.38 | 0.44 | 0.90 |
| 3.35 | 1.22 | 0.63 | 1.22 | 0.73 | 1.66 | 0.34 | 1.37 | 1.47 | 0.29 | 1.19 |
| 3.45 | 1.29 | 0.61 | 1.39 | 0.70 | 1.78 | 0.33 | 1.55 | 1.30 | 0.45 | 0.94 |
| 3.55 | 1.53 | 0.59 | 1.35 | 0.64 | 1.77 | 0.38 | 1.63 | 1.24 | 0.44 | 1.50 |
| 3.65 | 1.58 | 0.61 | 1.33 | 0.70 | 1.77 | 0.45 | 1.76 | 1.16 | 0.51 | 1.42 |
| 3.75 | 1.51 | 0.60 | 1.41 | 0.67 | 1.67 | 0.47 | 1.56 | 1.14 | 0.48 | 1.35 |
| 3.85 | 1.56 | 0.62 | 1.35 | 0.73 | 1.55 | 0.52 | 1.50 | 1.11 | 0.44 | 1.84 |
| 3.95 | 1.48 | 0.66 | 1.41 | 0.63 | 1.45 | 0.59 | 1.49 | 1.03 | 0.63 | 1.50 |
| 4.05 | 1.54 | 0.67 | 1.34 | 0.70 | 1.33 | 0.66 | 1.32 | 1.01 | 0.63 | 1.25 |
| 4.15 | 1.42 | 0.70 | 1.29 | 0.83 | 1.26 | 0.72 | 1.29 | 1.01 | 0.76 | 1.20 |
| 4.25 | 1.47 | 0.72 | 1.35 | 0.77 | 1.16 | 0.78 | 1.20 | 1.05 | 0.82 | 0.93 |
| 4.35 | 1.37 | 0.76 | 1.19 | 0.82 | 1.07 | 0.86 | 1.12 | 0.96 | 0.81 | 0.94 |
| 4.45 | 1.34 | 0.78 | 1.19 | 0.90 | 1.00 | 0.90 | 1.02 | 0.94 | 0.82 | 1.33 |
| 4.55 | 1.24 | 0.82 | 1.13 | 0.85 | 0.95 | 0.97 | 1.03 | 0.93 | 0.95 | 0.94 |
| 4.65 | 1.25 | 0.86 | 1.07 | 0.81 | 0.93 | 1.05 | 0.97 | 0.84 | 1.02 | 0.87 |
| 4.75 | 1.12 | 0.90 | 1.11 | 0.87 | 0.88 | 1.09 | 0.98 | 0.77 | 0.98 | 0.82 |
| 4.85 | 1.10 | 0.99 | 0.98 | 0.91 | 0.83 | 1.13 | 0.91 | 0.75 | 1.03 | 0.90 |
| 4.95 | 0.98 | 1.04 | 0.90 | 0.88 | 0.81 | 1.21 | 0.87 | 0.70 | 1.09 | 0.68 |
| 5.05 | 0.95 | 1.06 | 0.88 | 1.02 | 0.78 | 1.24 | 0.87 | 0.68 | 1.22 | 0.72 |
| 5.15 | 0.89 | 1.14 | 0.84 | 1.04 | 0.76 | 1.27 | 0.86 | 0.72 | 1.26 | 0.78 |
| 5.25 | 0.85 | 1.18 | 0.76 | 1.17 | 0.77 | 1.25 | 0.85 | 0.75 | 1.30 | 0.83 |
| 5.35 | 0.79 | 1.20 | 0.79 | 1.22 | 0.76 | 1.27 | 0.82 | 0.67 | 1.23 | 0.58 |
| 5.45 | 0.80 | 1.23 | 0.81 | 1.09 | 0.76 | 1.26 | 0.81 | 0.74 | 1.24 | 0.73 |
| 5.55 | 0.74 | 1.23 | 0.81 | 1.22 | 0.77 | 1.22 | 0.79 | 0.75 | 1.28 | 0.52 |
| 5.65 | 0.76 | 1.24 | 0.81 | 1.21 | 0.81 | 1.17 | 0.82 | 0.85 | 1.25 | 0.84 |
| 5.75 | 0.78 | 1.22 | 0.83 | 1.20 | 0.83 | 1.13 | 0.89 | 0.89 | 1.24 | 0.64 |
| 5.85 | 0.80 | 1.22 | 0.85 | 1.17 | 0.87 | 1.11 | 0.86 | 0.97 | 1.15 | 0.84 |
| 5.95 | 0.82 | 1.18 | 0.89 | 1.08 | 0.90 | 1.06 | 0.88 | 0.95 | 1.09 | 1.01 |

At 2440 K:

| r (Å) | Mg–Mg | Mg–S | Mg–V | Mg–Se | S–S | S–V | S–Se | V–V | V–Se | Se–Se |
| --- | --- | --- | --- | --- | --- | --- | --- | --- | --- | --- |
| 1.75 | 0 | 0 | 0 | 0 | 0.01 | 0 | 0 | 0 | 0 | 0 |
| 1.85 | 0 | 0 | 0 | 0 | 0.03 | 0.05 | 0 | 0.01 | 0 | 0 |
| 1.95 | 0 | 0.02 | 0 | 0 | 0.16 | 0.61 | 0.01 | 0.01 | 0.04 | 0 |
| 2.05 | 0 | 0.24 | 0 | 0.01 | 0.27 | 1.90 | 0.18 | 0.03 | 0.34 | 0 |
| 2.15 | 0 | 1.06 | 0 | 0.22 | 0.29 | 3.70 | 0.41 | 0.08 | 1.07 | 0 |
| 2.25 | 0 | 2.20 | 0 | 0.72 | 0.18 | 4.84 | 0.45 | 0.15 | 2.09 | 0.23 |
| 2.35 | 0 | 3.16 | 0.01 | 1.48 | 0.14 | 4.56 | 0.40 | 0.21 | 3.23 | 1.25 |
| 2.45 | 0 | 3.39 | 0.02 | 2.53 | 0.11 | 3.76 | 0.35 | 0.46 | 3.50 | 0.97 |
| 2.55 | 0.05 | 2.89 | 0.06 | 2.54 | 0.15 | 2.86 | 0.22 | 0.55 | 2.96 | 0.71 |
| 2.65 | 0.14 | 2.46 | 0.15 | 2.35 | 0.21 | 1.88 | 0.31 | 0.89 | 2.37 | 0.74 |
| 2.75 | 0.25 | 1.82 | 0.30 | 2.28 | 0.32 | 1.31 | 0.35 | 1.00 | 1.65 | 0.54 |
| 2.85 | 0.39 | 1.39 | 0.46 | 1.90 | 0.47 | 0.82 | 0.42 | 1.18 | 1.32 | 0.50 |
| 2.95 | 0.51 | 1.14 | 0.66 | 1.40 | 0.66 | 0.61 | 0.57 | 1.20 | 0.87 | 0.33 |
| 3.05 | 0.77 | 0.94 | 0.89 | 1.10 | 0.90 | 0.52 | 0.78 | 1.45 | 0.61 | 0.74 |
| 3.15 | 0.89 | 0.79 | 0.97 | 1.04 | 1.16 | 0.44 | 0.90 | 1.61 | 0.51 | 1.22 |
| 3.25 | 1.10 | 0.70 | 1.11 | 0.88 | 1.36 | 0.39 | 1.00 | 1.32 | 0.44 | 0.71 |
| 3.35 | 1.21 | 0.63 | 1.25 | 0.78 | 1.59 | 0.38 | 1.32 | 1.47 | 0.54 | 1.08 |
| 3.45 | 1.34 | 0.63 | 1.31 | 0.77 | 1.65 | 0.37 | 1.43 | 1.21 | 0.47 | 1.02 |
| 3.55 | 1.38 | 0.61 | 1.28 | 0.74 | 1.70 | 0.42 | 1.55 | 1.22 | 0.52 | 1.29 |
| 3.65 | 1.53 | 0.62 | 1.35 | 0.61 | 1.73 | 0.44 | 1.50 | 1.22 | 0.48 | 0.95 |
| 3.75 | 1.57 | 0.62 | 1.36 | 0.71 | 1.62 | 0.50 | 1.63 | 1.20 | 0.60 | 1.40 |
| 3.85 | 1.59 | 0.63 | 1.33 | 0.62 | 1.52 | 0.55 | 1.40 | 1.07 | 0.56 | 1.01 |
| 3.95 | 1.47 | 0.64 | 1.37 | 0.73 | 1.42 | 0.59 | 1.43 | 0.99 | 0.68 | 1.44 |
| 4.05 | 1.46 | 0.67 | 1.29 | 0.73 | 1.35 | 0.66 | 1.41 | 1.06 | 0.70 | 1.39 |
| 4.15 | 1.49 | 0.67 | 1.24 | 0.74 | 1.24 | 0.73 | 1.26 | 1.01 | 0.76 | 1.01 |
| 4.25 | 1.34 | 0.73 | 1.17 | 0.78 | 1.19 | 0.75 | 1.26 | 1.09 | 0.74 | 1.06 |
| 4.35 | 1.33 | 0.77 | 1.24 | 0.83 | 1.11 | 0.83 | 1.11 | 1.01 | 0.83 | 1.07 |
| 4.45 | 1.31 | 0.79 | 1.19 | 0.76 | 1.04 | 0.90 | 1.13 | 1.02 | 0.92 | 1.35 |
| 4.55 | 1.31 | 0.83 | 1.18 | 0.76 | 1.00 | 0.98 | 0.98 | 0.90 | 0.92 | 1.01 |
| 4.65 | 1.17 | 0.88 | 1.07 | 0.92 | 0.96 | 1.00 | 1.04 | 0.86 | 1.06 | 0.94 |
| 4.75 | 1.14 | 0.92 | 1.01 | 0.93 | 0.91 | 1.07 | 1.03 | 0.85 | 1.17 | 0.69 |
| 4.85 | 1.09 | 0.97 | 1.01 | 0.96 | 0.87 | 1.11 | 0.95 | 0.78 | 1.06 | 0.81 |
| 4.95 | 1.04 | 1.01 | 0.95 | 0.93 | 0.83 | 1.13 | 0.91 | 0.69 | 0.99 | 0.92 |
| 5.05 | 0.94 | 1.08 | 0.84 | 0.98 | 0.82 | 1.19 | 0.90 | 0.70 | 1.11 | 0.84 |
| 5.15 | 0.87 | 1.13 | 0.85 | 1.03 | 0.81 | 1.22 | 0.91 | 0.63 | 1.25 | 0.96 |
| 5.25 | 0.85 | 1.14 | 0.82 | 1.10 | 0.77 | 1.25 | 0.87 | 0.67 | 1.22 | 0.74 |
| 5.35 | 0.83 | 1.21 | 0.81 | 1.04 | 0.78 | 1.21 | 0.87 | 0.79 | 1.34 | 0.59 |
| 5.45 | 0.83 | 1.20 | 0.78 | 1.15 | 0.79 | 1.22 | 0.86 | 0.77 | 1.26 | 0.72 |
| 5.55 | 0.81 | 1.24 | 0.83 | 1.18 | 0.80 | 1.21 | 0.81 | 0.78 | 1.24 | 0.92 |
| 5.65 | 0.86 | 1.21 | 0.83 | 1.15 | 0.82 | 1.19 | 0.86 | 0.81 | 1.28 | 0.73 |
| 5.75 | 0.81 | 1.20 | 0.85 | 1.14 | 0.82 | 1.15 | 0.82 | 0.85 | 1.15 | 0.75 |
| 5.85 | 0.85 | 1.18 | 0.84 | 1.16 | 0.87 | 1.12 | 0.88 | 0.84 | 1.22 | 0.90 |
| 5.95 | 0.83 | 1.15 | 0.89 | 1.11 | 0.89 | 1.06 | 0.89 | 0.95 | 1.07 | 1.13 |

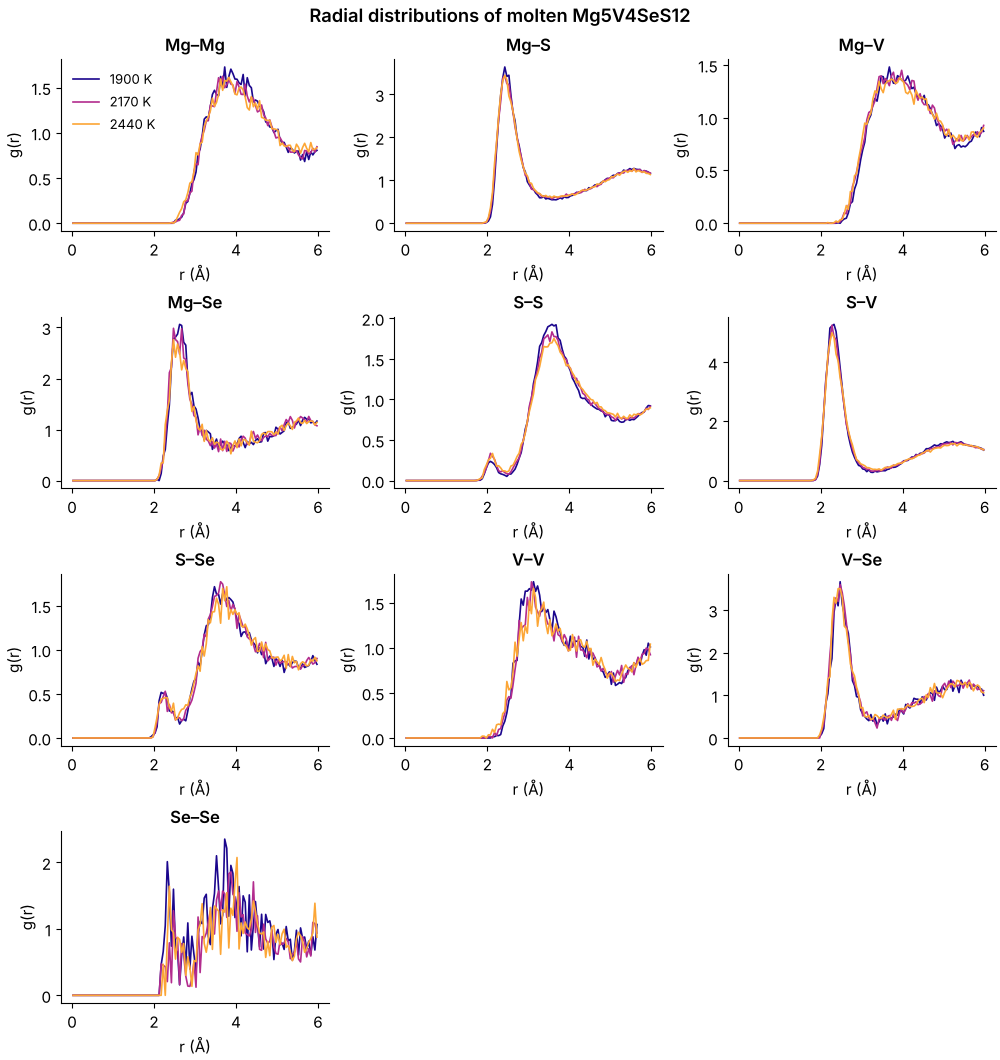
The radial distribution of each pair of elements in molten Mg5V4SeS12, at 1900, 2170 and 2440 K.

The number of neighbours is the integral of 4πr²ρ g(r) out to the minimum after the first peak, on the finer steps. A peak under 0.8 doesn't count, and a pair is left out unless g(r), smoothed, then falls to under 1 and under 0.6 of the peak within the range gathered.

| T (K) | Pair | Peak (Å) | Height | Minimum (Å) | Of the second round the first | Of the first round the second |
| --- | --- | --- | --- | --- | --- | --- |
| 1900 | Mg–Mg | 3.88 | 1.7 | 5.70 | 7.33 | 7.33 |
| 2170 | Mg–Mg | 3.68 | 1.6 | 5.60 | 6.69 | 6.69 |
| 2440 | Mg–Mg | 3.83 | 1.6 | 5.45 | 6.05 | 6.05 |
| 1900 | Mg–S | 2.43 | 3.6 | 3.65 | 5.01 | 2.09 |
| 2170 | Mg–S | 2.43 | 3.4 | 3.60 | 4.81 | 2.00 |
| 2440 | Mg–S | 2.43 | 3.4 | 3.60 | 4.68 | 1.95 |
| 1900 | Mg–V | 3.68 | 1.5 | 5.50 | 4.83 | 6.04 |
| 2170 | Mg–V | 3.98 | 1.4 | 5.30 | 4.38 | 5.47 |
| 2440 | Mg–V | 3.93 | 1.4 | 5.45 | 4.50 | 5.62 |
| 1900 | Mg–Se | 2.62 | 3.1 | 3.85 | 0.48 | 2.38 |
| 2170 | Mg–Se | 2.48 | 3.0 | 3.60 | 0.39 | 1.93 |
| 2440 | Mg–Se | 2.48 | 2.8 | 3.70 | 0.39 | 1.94 |
| 1900 | S–S | 3.58 | 1.9 | 5.30 | 13.66 | 13.66 |
| 2170 | S–S | 3.58 | 1.8 | 5.40 | 14.02 | 14.02 |
| 2440 | S–S | 3.62 | 1.8 | 5.35 | 13.26 | 13.26 |
| 1900 | S–V | 2.33 | 5.3 | 3.30 | 1.59 | 4.77 |
| 2170 | S–V | 2.27 | 5.3 | 3.35 | 1.57 | 4.70 |
| 2440 | S–V | 2.27 | 5.0 | 3.40 | 1.55 | 4.65 |
| 1900 | S–Se | 3.48 | 1.7 | 5.20 | 1.08 | 12.99 |
| 2170 | S–Se | 3.62 | 1.8 | 5.55 | 1.26 | 15.17 |
| 2440 | S–Se | 3.78 | 1.7 | 5.55 | 1.23 | 14.75 |
| 1900 | V–V | 3.12 | 1.7 | 5.25 | 4.18 | 4.18 |
| 2170 | V–V | 3.08 | 1.7 | 5.10 | 3.71 | 3.71 |
| 2440 | V–V | 3.12 | 1.7 | 5.20 | 3.78 | 3.78 |
| 1900 | V–Se | 2.48 | 3.7 | 3.40 | 0.33 | 1.31 |
| 2170 | V–Se | 2.48 | 3.6 | 3.40 | 0.34 | 1.34 |
| 2440 | V–Se | 2.48 | 3.5 | 3.25 | 0.31 | 1.23 |
| 1900 | Se–Se | 2.33 | 2.0 | 2.65 | 0.07 | 0.07 |
| 2170 | Se–Se | 2.48 | 1.3 | 2.90 | 0.06 | 0.06 |
| 2440 | Se–Se | 2.38 | 1.6 | 2.95 | 0.07 | 0.07 |

The same integral, out to about a covalent bond's length, shows bonds between elements that were given negative nominal charges, which those charges don't allow for. The crystal's are counted for as many atoms. All runs began from one melt, so any beyond the crystal's may have formed while that was made.

| T (K) | Pair | Within (Å) | Bonds in the box |
| --- | --- | --- | --- |
| crystal at rest | S–S | 2.40 | 0.0 |
| crystal at rest | S–Se | 2.55 | 24.0 |
| 1900 | S–S | 2.40 | 7.4 |
| 1900 | S–Se | 2.55 | 3.4 |
| 2170 | S–S | 2.40 | 9.2 |
| 2170 | S–Se | 2.55 | 3.1 |
| 2440 | S–S | 2.40 | 9.6 |
| 2440 | S–Se | 2.55 | 3.2 |

### Diffusion

The mean squared displacement of Mg, in Å²:

| Time (ps) | 1900 K | 2170 K | 2440 K |
| --- | --- | --- | --- |
| 0.1 | 0.85 | 1.00 | 1.16 |
| 0.2 | 1.70 | 2.07 | 2.48 |
| 0.3 | 2.38 | 2.99 | 3.66 |
| 0.4 | 3.02 | 3.85 | 4.81 |
| 0.7 | 4.80 | 6.25 | 8.15 |
| 1.2 | 7.67 | 10.00 | 13.65 |
| 1.9 | 11.63 | 15.28 | 21.47 |
| 3.1 | 18.36 | 24.05 | 34.79 |
| 5.0 | 29.05 | 38.08 | 55.96 |
| 7.5 | 43.52 | 57.95 | 85.45 |
| 10.0 | 58.42 | 76.52 | 115.02 |
| 12.5 | 74.51 | 95.19 | 144.57 |
| 15.0 | 90.19 | 113.87 | 173.56 |
| 17.5 | 105.48 | 132.47 | 199.70 |
| 20.0 | 119.29 | 151.19 | 225.91 |

The mean squared displacement of S, in Å²:

| Time (ps) | 1900 K | 2170 K | 2440 K |
| --- | --- | --- | --- |
| 0.1 | 0.60 | 0.72 | 0.85 |
| 0.2 | 1.11 | 1.40 | 1.73 |
| 0.3 | 1.51 | 1.98 | 2.52 |
| 0.4 | 1.89 | 2.53 | 3.29 |
| 0.7 | 2.90 | 4.09 | 5.54 |
| 1.2 | 4.47 | 6.52 | 9.25 |
| 1.9 | 6.62 | 9.86 | 14.34 |
| 3.1 | 10.25 | 15.45 | 22.83 |
| 5.0 | 16.03 | 24.18 | 36.07 |
| 7.5 | 23.97 | 36.12 | 54.55 |
| 10.0 | 31.53 | 48.02 | 72.14 |
| 12.5 | 38.89 | 60.55 | 89.81 |
| 15.0 | 46.69 | 73.32 | 107.11 |
| 17.5 | 54.36 | 83.76 | 124.63 |
| 20.0 | 62.43 | 96.18 | 142.05 |

The mean squared displacement of V, in Å²:

| Time (ps) | 1900 K | 2170 K | 2440 K |
| --- | --- | --- | --- |
| 0.1 | 0.41 | 0.50 | 0.57 |
| 0.2 | 0.82 | 1.05 | 1.27 |
| 0.3 | 1.14 | 1.53 | 1.89 |
| 0.4 | 1.45 | 1.99 | 2.51 |
| 0.7 | 2.28 | 3.28 | 4.33 |
| 1.2 | 3.52 | 5.31 | 7.35 |
| 1.9 | 5.21 | 8.16 | 11.64 |
| 3.1 | 7.99 | 13.07 | 18.85 |
| 5.0 | 12.33 | 20.80 | 30.19 |
| 7.5 | 18.38 | 31.50 | 46.17 |
| 10.0 | 24.16 | 41.88 | 61.65 |
| 12.5 | 30.04 | 53.54 | 76.76 |
| 15.0 | 36.09 | 64.47 | 90.88 |
| 17.5 | 41.60 | 73.45 | 105.09 |
| 20.0 | 48.42 | 84.77 | 118.69 |

The mean squared displacement of Se, in Å²:

| Time (ps) | 1900 K | 2170 K | 2440 K |
| --- | --- | --- | --- |
| 0.1 | 0.42 | 0.47 | 0.55 |
| 0.2 | 1.05 | 1.21 | 1.47 |
| 0.3 | 1.60 | 1.88 | 2.38 |
| 0.4 | 2.08 | 2.48 | 3.26 |
| 0.7 | 3.32 | 4.12 | 5.71 |
| 1.2 | 5.31 | 6.78 | 9.75 |
| 1.9 | 8.13 | 10.55 | 15.32 |
| 3.1 | 13.26 | 17.24 | 25.25 |
| 5.0 | 21.63 | 28.03 | 41.56 |
| 7.5 | 33.47 | 43.18 | 65.61 |
| 10.0 | 44.49 | 58.64 | 89.95 |
| 12.5 | 54.21 | 74.25 | 119.18 |
| 15.0 | 62.61 | 89.30 | 148.42 |
| 17.5 | 71.49 | 101.99 | 176.04 |
| 20.0 | 78.90 | 115.34 | 205.86 |

D is a sixth of the slope between a tenth and four tenths of the run, with an error from resampling the atoms. The table has it in 10⁻⁵ cm²/s, which is a tenth of an Å²/ps.

| Element | 1900 K | 2170 K | 2440 K |
| --- | --- | --- | --- |
| Mg | 10.12 ± 0.82 | 12.48 ± 1.01 | 18.92 ± 1.59 |
| S | 5.11 ± 0.29 | 7.99 ± 0.47 | 11.71 ± 0.58 |
| V | 3.96 ± 0.39 | 7.09 ± 0.64 | 9.80 ± 0.88 |
| Se | 6.32 ± 0.90 | 9.74 ± 1.67 | 18.33 ± 3.04 |

### Viscosity

The viscosity is V/kT times the integral of a shear stress's correlation with itself. Five independent shear stresses were followed, each in two halves of the run, and the error is the standard error of those ten. The table has the integral in mPa s against its upper limit.

| Limit (ps) | 1900 K | 2170 K | 2440 K |
| --- | --- | --- | --- |
| 0.2 | 1.39 ± 0.07 | 1.28 ± 0.05 | 1.23 ± 0.09 |
| 0.4 | 1.72 ± 0.13 | 1.57 ± 0.08 | 1.53 ± 0.12 |
| 0.6 | 1.87 ± 0.20 | 1.72 ± 0.14 | 1.67 ± 0.18 |
| 0.8 | 1.97 ± 0.24 | 1.72 ± 0.13 | 1.79 ± 0.20 |
| 1.0 | 2.07 ± 0.28 | 1.73 ± 0.15 | 1.89 ± 0.24 |
| 1.2 | 2.07 ± 0.30 | 1.68 ± 0.16 | 1.89 ± 0.26 |
| 1.4 | 2.08 ± 0.33 | 1.62 ± 0.18 | 1.86 ± 0.28 |
| 1.6 | 2.12 ± 0.34 | 1.58 ± 0.23 | 1.82 ± 0.27 |
| 1.8 | 2.21 ± 0.38 | 1.52 ± 0.27 | 1.85 ± 0.27 |
| 2.0 | 2.25 ± 0.44 | 1.52 ± 0.31 | 1.90 ± 0.25 |
| 2.2 | 2.28 ± 0.50 | 1.62 ± 0.31 | 1.88 ± 0.28 |
| 2.4 | 2.36 ± 0.53 | 1.75 ± 0.29 | 1.80 ± 0.29 |
| 2.6 | 2.44 ± 0.56 | 1.90 ± 0.30 | 1.76 ± 0.33 |
| 2.8 | 2.48 ± 0.58 | 1.98 ± 0.31 | 1.72 ± 0.35 |
| 3.0 | 2.58 ± 0.59 | 2.02 ± 0.30 | 1.75 ± 0.37 |
| 3.2 | 2.70 ± 0.60 | 2.10 ± 0.30 | 1.71 ± 0.38 |
| 3.4 | 2.75 ± 0.61 | 2.13 ± 0.29 | 1.64 ± 0.39 |
| 3.6 | 2.81 ± 0.61 | 2.09 ± 0.31 | 1.64 ± 0.35 |
| 3.8 | 2.78 ± 0.65 | 2.07 ± 0.35 | 1.64 ± 0.35 |
| 4.0 | 2.76 ± 0.66 | 2.06 ± 0.39 | 1.65 ± 0.37 |

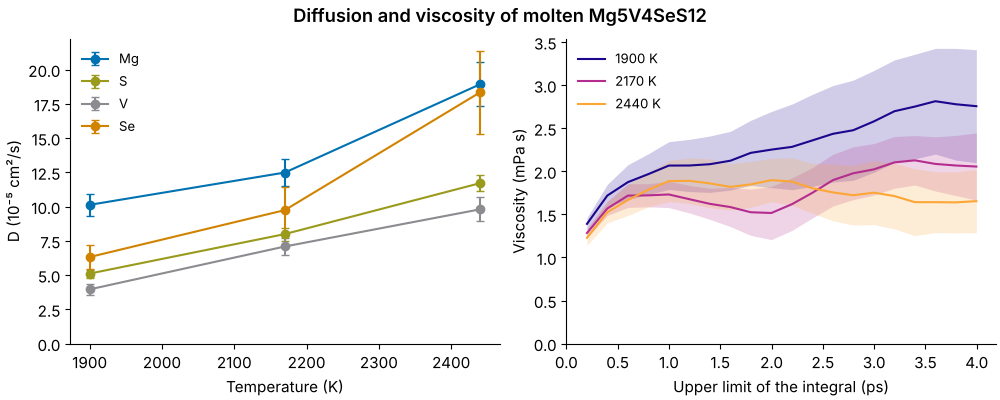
Each element's diffusion coefficient in molten Mg5V4SeS12 against temperature (left), and the Green–Kubo integral of its shear stress with its standard error (right). Its noise grows with the limit, so a viscosity is read from the first stretch that rises by under 15%, if there is one, and leaves out any later drift.

Noise grows with the limit, so the value taken is the mean over the first stretch, from 0.6, 1, 1.4 or 2 ps to twice that, in which the integral rises by under 15%. Half that stretch's change is added to its error in quadrature. Failing such a stretch the last is used, and gives only a lower limit if the rise is larger than the error. At 1900 K it is 1.99 ± 0.27 mPa s, from 0.6 to 1.2 ps. At 2170 K it is 1.71 ± 0.15 mPa s, from 0.6 to 1.2 ps. At 2440 K it is 1.81 ± 0.25 mPa s, from 0.6 to 1.2 ps.

In the runs of the melt the potential warned, for 9% of the configurations, that its answers are less reliable.

